# Simulated properties of Cs3MgZnNiF9, polymorph F1 (part 1 of 4)

The nominal charges in Cs3MgZnNiF9 are Cs +1, Mg +2, Zn +2, Ni +2 and F -1. A structure search gave the polymorphs and their orderings their names. “The learned potential” is the interatomic potential of that search. PET-MAD and PET-OMat are open learned potentials, and are named wherever they're used. Our DFT code, like VASP, is a plane-wave DFT code. These logs supplement a report on the compound, whose other calculations supply the inputs that aren't derived here.

F1-8, an ordering of polymorph F1, as relaxed in r²SCAN+rVV10 with no U, in fractional coordinates:
C2/m; a 15.168, b 6.105, c 10.572, α 90.0, β 103.4, γ 90.0
Cs 2d 0.000 0.500 0.500
Cs 4i 0.819 0.500 0.105
Cs 4i 0.817 0.000 0.607
Cs 2a 0.000 0.000 0.000
Mg 4i 0.567 0.500 0.687
Zn 4i 0.934 0.500 0.809
Ni 4i 0.750 0.000 0.250
F 8j 0.500 0.745 0.747
F 2b 0.000 0.500 0.000
F 8j 0.659 0.287 0.648
F 4i 0.662 0.000 0.365
F 8j 0.838 0.716 0.851
F 2c 0.000 0.000 0.500
F 4i 0.659 0.500 0.861
Cs has 12 F at 3.04–3.23 Å; Mg has 6 F at 2.00–2.03 Å; Zn has 6 F at 2.03–2.08 Å; Ni has 6 F at 2.00–2.01 Å.
By those neighbours, the Cs polyhedra share corners and faces with one another and form a three-dimensional network; the Mg polyhedra share corners with one another and form isolated groups; the Zn polyhedra share corners with one another and form isolated groups; no two Ni share an anion. All the bonds between cations and anions together form a three-dimensional network.

S5, one ordering of polymorph F1, as relaxed in r²SCAN+rVV10 with no U, in fractional coordinates:
P21/m; a 8.177, b 6.107, c 10.205, α 90.0, β 110.8, γ 90.0
Cs 2e 0.749 0.750 0.248
Cs 2e 0.174 0.750 0.038
Cs 2e 0.674 0.250 0.538
Mg 2e 0.008 0.250 0.375
Zn 2e 0.503 0.750 0.869
Ni 2e 0.250 0.250 0.252
F 2e 0.754 0.250 0.255
F 2b 0.500 0.500 0.000
F 2e 0.775 0.750 0.951
F 4f 0.058 0.462 0.241
F 4f 0.440 0.034 0.264
F 2c 0.000 0.000 0.500
F 2e 0.271 0.250 0.454
Cs has 12 F at 3.04–3.25 Å; Mg has 6 F at 2.00–2.03 Å; Zn has 6 F at 2.03–2.09 Å; Ni has 6 F at 2.00–2.01 Å.
By those neighbours, the Cs polyhedra share corners and faces with one another and form a three-dimensional network; the Mg polyhedra share corners with one another and form chains; the Zn polyhedra share corners with one another and form chains; no two Ni share an anion. All the bonds between cations and anions together form a three-dimensional network.

A calculation below may use another cell or other axes, or relax the structure again.

## Magnetism of Cs3MgZnNiF9, polymorph F1

The report has this polymorph's magnetic study, which fixed its Hubbard U as follows.

Our DFT code, linear response in r²SCAN+U, polymorph F1, in a first state, with U in = Ni 4.0 eV, cell repeated 2×1×1
Crystal: 60 atoms, lattice volume = 952.059 Å³
Ni (atom 20 and its equivalents): n₀ = 8.1931, χ₀ = -0.0422 eV⁻¹, χ = -0.0361 eV⁻¹, U = 3.973 eV
Ni (atom 21 and its equivalents): n₀ = 8.1931, χ₀ = -0.0422 eV⁻¹, χ = -0.0361 eV⁻¹, U = 3.973 eV

Our DFT code, linear response in r²SCAN+U, polymorph F1, in the lowest state of that study, with U in = Ni 3.97 eV, cell repeated 2×1×1
Crystal: 60 atoms, lattice volume = 952.059 Å³
Ni (atom 20 and its equivalents): n₀ = 8.1935, χ₀ = -0.0423 eV⁻¹, χ = -0.0362 eV⁻¹, U = 3.975 eV

U by element, polymorph F1. The U used comes from the state before the last search, as the mean over that element's sites, and the last column is how far it moves when recalculated in that search's lowest state
element  U used (eV)  from             change (eV)
Ni       3.97         linear response  0.01

## The Hubbard U of Cs3MgZnNiF9, polymorph F1

Semilocal functionals spread the electrons of a partly filled d or f shell too far, because each electron partly repels itself. DFT+U adds a penalty on fractional occupations of that shell, and its strength U has to come from somewhere. Here it is calculated in two ways, in VASP 6.6.1 with r²SCAN.

The structure is state F1-8 of polymorph F1. These are its lattice vectors in Å, and its atoms with their fractional coordinates:

```
   0.0000   -6.1046    0.0000
  -7.5842    3.0523    0.0037
   2.4536    0.0000  -10.2830
1 F 0.7545 0.9998 0.2528
2 F 0.5000 1.0000 0.0000
3 F 0.2453 0.9998 0.2528
4 F 0.0533 0.6811 0.3518
5 F 0.3381 0.6761 0.6346
6 F 0.6279 0.6811 0.3518
7 F 0.4460 0.3232 0.1493
8 F 0.6619 0.3239 0.3654
9 F 0.3721 0.3189 0.6482
10 F 0.2455 0.0002 0.7472
11 F 1.0000 1.0000 0.5000
12 F 0.7547 0.0002 0.7472
13 F 0.5540 0.6768 0.8507
14 F 0.9467 0.3189 0.6482
15 F 0.8409 0.6819 0.1395
16 F 0.1229 0.6768 0.8507
17 F 0.1591 0.3181 0.8605
18 F 0.8771 0.3232 0.1493
19 Mg 0.9327 0.8654 0.3133
20 Mg 0.0673 0.1346 0.6867
21 Ni 0.2497 0.4994 0.7496
22 Ni 0.7503 0.5006 0.2504
23 Zn 0.5657 0.1314 0.1912
24 Zn 0.4343 0.8686 0.8088
25 Cs 0.5000 1.0000 0.5000
26 Cs 0.6813 0.3626 0.8945
27 Cs 0.3187 0.6374 0.1055
28 Cs 0.1828 0.3657 0.3934
29 Cs 0.8172 0.6343 0.6066
30 Cs 1.0000 1.0000 0.0000
```

### The U that matches a hybrid functional

A hybrid functional removes part of the same self-interaction error as a U does, with no parameter for each element. So one way to fix U is to ask at which value r²SCAN+U leaves the same moment on the open shell as HSE06 does. That moment measures how far the shell's electrons are shared with its neighbours. All these runs have the cell of 30 atoms, a 3×2×2 k-mesh and a cutoff of 500 eV, so that they can be compared directly. The U has Dudarev's form, in which it stands for U − J. Every run starts from the orbitals at U = 4 eV, directly or through its neighbours in U, and is restarted if it doesn't settle, sometimes from free atoms. The inputs shown are excerpts, and the cycles shown are the last start's last. HSE06 has PRECFOCK = Fast. In the tables of moments, ion 21 is Ni, ion 22 is Ni.

#### r²SCAN+U at U = 0 eV

```
DAV:  14    -0.357145732038E+03   -0.81207E-04   -0.23294E-04  6507   0.114E-01    0.130E-02
DAV:  15    -0.357145711543E+03    0.20495E-04   -0.17068E-05  3105   0.731E-02
   1 F= -.35714571E+03 E0= -.35714571E+03  d E =-.511983E-18  mag=     4.0000

 magnetization (x)
# of ion       s       p       d       f       tot
   21        0.003   0.002   1.739  -0.000   1.744
   22        0.003   0.002   1.739  -0.000   1.744
```

| Spin | Highest filled level (eV) | Lowest empty level (eV) |
| --- | --- | --- |
| 1 | 1.2567 | 6.3883 |
| 2 | 1.7171 | 5.3829 |

The gap is 5.3829 − (1.7171) = 3.6658 eV.

#### r²SCAN+U at U = 2 eV

```
DAV:  13    -0.355931331903E+03    0.11166E-03   -0.29417E-04  6129   0.137E-01    0.633E-02
DAV:  14    -0.355931319784E+03    0.12119E-04   -0.20191E-04  5103   0.987E-02
   1 F= -.35593132E+03 E0= -.35593132E+03  d E =-.893743E-16  mag=     4.0000

 magnetization (x)
# of ion       s       p       d       f       tot
   21        0.004   0.003   1.777   0.000   1.784
   22        0.004   0.003   1.777   0.000   1.784
```

| Spin | Highest filled level (eV) | Lowest empty level (eV) |
| --- | --- | --- |
| 1 | 0.7628 | 6.3922 |
| 2 | 1.0053 | 6.1295 |

The gap is 6.1295 − (1.0053) = 5.1242 eV.

#### r²SCAN+U at U = 4 eV

```
ENCUT = 500
LASPH = True
LMAXMIX = 6
EDIFF = 2.9999999999999997e-05
ISMEAR = 0
SIGMA = 0.03
ISPIN = 2
LDAU = True
LDAUTYPE = 2
LDAUL = -1 -1 2 -1 -1
LDAUU = 0 0 4 0 0
LDAUJ = 0 0 0 0 0
METAGGA = R2SCAN
ISTART = 0
ICHARG = 2
```

```
DAV:  16    -0.354818471595E+03    0.80528E-04   -0.12120E-03  9081   0.721E-01    0.776E-02
DAV:  17    -0.354818469654E+03    0.19416E-05   -0.17487E-04  5022   0.313E-01
   1 F= -.35481847E+03 E0= -.35481847E+03  d E =-.753146E-73  mag=     4.0000

 magnetization (x)
# of ion       s       p       d       f       tot
   21        0.005   0.004   1.809   0.000   1.817
   22        0.005   0.004   1.809   0.000   1.817
```

| Spin | Highest filled level (eV) | Lowest empty level (eV) |
| --- | --- | --- |
| 1 | 0.3948 | 6.3978 |
| 2 | 0.4159 | 6.4263 |

The gap is 6.3978 − (0.4159) = 5.9819 eV.

#### r²SCAN+U at U = 6 eV

```
DAV:  12    -0.353793594988E+03    0.67635E-04   -0.12473E-04  4896   0.125E-01    0.681E-02
DAV:  13    -0.353793593023E+03    0.19648E-05   -0.18467E-04  5067   0.121E-01
   1 F= -.35379359E+03 E0= -.35379359E+03  d E =-.220660E-20  mag=     4.0000

 magnetization (x)
# of ion       s       p       d       f       tot
   21        0.005   0.005   1.835   0.000   1.844
   22        0.005   0.005   1.835   0.000   1.844
```

| Spin | Highest filled level (eV) | Lowest empty level (eV) |
| --- | --- | --- |
| 1 | 0.1229 | 6.3988 |
| 2 | 0.0863 | 6.4270 |

The gap is 6.3988 − (0.1229) = 6.2759 eV.

#### r²SCAN+U at U = 8 eV

```
DAV:  12    -0.352844552526E+03    0.22939E-03   -0.71563E-04  8235   0.215E-01    0.583E-02
DAV:  13    -0.352844579861E+03   -0.27335E-04   -0.44945E-05  4329   0.656E-02
   1 F= -.35284458E+03 E0= -.35284458E+03  d E =-.206186E-15  mag=     4.0000

 magnetization (x)
# of ion       s       p       d       f       tot
   21        0.006   0.005   1.856   0.000   1.867
   22        0.006   0.005   1.856   0.000   1.867
```

| Spin | Highest filled level (eV) | Lowest empty level (eV) |
| --- | --- | --- |
| 1 | -0.0186 | 6.4012 |
| 2 | 0.0152 | 6.4291 |

The gap is 6.4012 − (0.0152) = 6.3860 eV.

#### r²SCAN+U at U = 10 eV

```
DAV:  13    -0.351960821633E+03   -0.54422E-04   -0.55372E-05  4482   0.906E-02    0.526E-02
DAV:  14    -0.351960822398E+03   -0.76471E-06   -0.14923E-05  3582   0.636E-02
   1 F= -.35196082E+03 E0= -.35196082E+03  d E =-.738028E-18  mag=     4.0000

 magnetization (x)
# of ion       s       p       d       f       tot
   21        0.006   0.006   1.873   0.000   1.885
   22        0.006   0.006   1.873   0.000   1.885
```

| Spin | Highest filled level (eV) | Lowest empty level (eV) |
| --- | --- | --- |
| 1 | -0.0206 | 6.4036 |
| 2 | -0.0012 | 6.4311 |

The gap is 6.4036 − (-0.0012) = 6.4048 eV.

#### HSE06

```
ENCUT = 500
LASPH = True
LMAXMIX = 6
EDIFF = 0.00011999999999999999
ISMEAR = 0
SIGMA = 0.03
ISPIN = 2
GGA = PE
LHFCALC = True
HFSCREEN = 0.20787
PRECFOCK = Fast
ISTART = 1
ICHARG = 0
```

```
DAV:   4    -0.178339187360E+03    0.19483E-04   -0.24550E-05  3520   0.112E-01    0.195E-01
DAV:   5    -0.178339176581E+03    0.10779E-04   -0.27870E-05  3520   0.782E-02
   1 F= -.17833918E+03 E0= -.17833918E+03  d E =-.222195E-45  mag=     4.0000

 magnetization (x)
# of ion       s       p       d       f       tot
   21        0.002   0.001   1.786   0.000   1.788
   22        0.002   0.001   1.786   0.000   1.788
```

| Spin | Highest filled level (eV) | Lowest empty level (eV) |
| --- | --- | --- |
| 1 | -0.2584 | 6.7094 |
| 2 | -0.0007 | 6.6117 |

The gap is 6.6117 − (-0.0007) = 6.6124 eV.

#### Matching

HSE06's gap is 6.6124 eV, and the scan's gaps run from 3.6658 to 6.4048 eV. No two neighbouring runs with a gap and HSE06's spin state lie on either side of it, so the gap fixes no U.

Ni's mean moment is 1.7860 μB in HSE06, and 1.7770 and 1.8090 at U = 2 and 4 eV. So U = 2 + 2 × (1.7860 − 1.7770) / (1.8090 − 1.7770) = 2.56 eV. Atom by atom the same working gives 2.56, 2.56, and those that match have a standard deviation of 0.00 eV. The moment changes by 0.0160 μB per eV there, so its last printed digit is worth 0.06 eV. In quadrature these give ± 0.06 eV, which is numerical only.

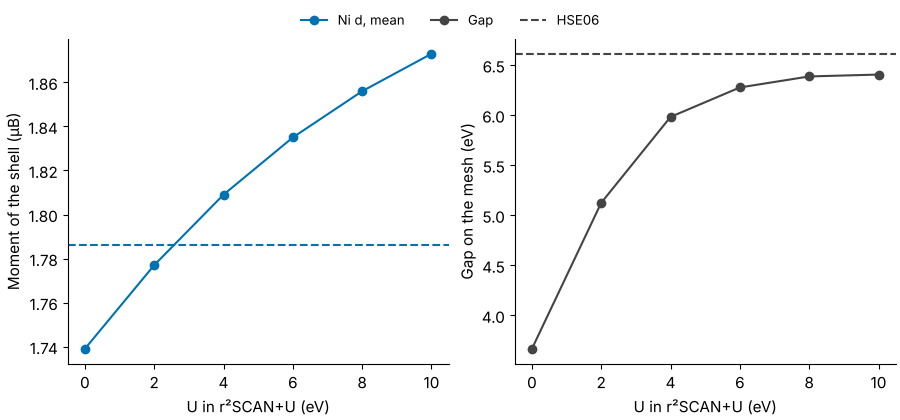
The open shell's moment (left) and the gap (right) in r²SCAN+U against U. The dashed lines are HSE06's values on the same cell and k-mesh.

### Linear response

The exact energy is straight between whole numbers of electrons, and a semilocal functional's is curved. DFT+U assumes that the same should hold for one shell. Linear response measures that curvature. The levels of one atom's shell are lowered by a small amount α, and the shell's electrons N are counted. With the density held the answer is χ₀ = dN/dα, which comes from the orbitals mixing anew, and in a metal also from their refilling. Once the density is self-consistent it is χ, which the electrons' repulsion has made smaller. Then U = 1/χ − 1/χ₀. In VASP the shift is LDAUTYPE = 3, whose LDAUU and LDAUJ lower the two spins' levels. It can't be joined with a U, so the state that answers is plain r²SCAN's. A meta-GGA's potential depends on the kinetic-energy density too, so that is held along with the density. The occupation matrices are held with them, which is why the bare count is read from the table of charges. Only the shifted atom's own answer is inverted, and not the matrix over all sites.

#### Ni (atom 21), in a cell of 30 atoms

The cell is the primitive one, which puts the shifted atom's nearest image 6.1 Å away, and the k-mesh is 3×2×2. The shifted atom is made a species of its own, so these outputs number the ions anew, with it as ion 1. Of the other Ni, ion 30 lies 6.1 Å from it.

The main lines of the ground state's input and its cycles, both from its last start if it needed several, the shell's occupation matrix for each spin, and the charges and moments:

```
ENCUT = 500
LASPH = True
LMAXMIX = 6
EDIFF = 6e-07
ISMEAR = 0
SIGMA = 0.03
ISPIN = 2
METAGGA = R2SCAN
LDAU = True
LDAUTYPE = 3
LDAUL = 2 -1 -1 -1 -1 2
LDAUU = 0 0 0 0 0 0
LDAUJ = 0 0 0 0 0 0
ISTART = 0
ICHARG = 2
```

```
       N       E                     dE             d eps       ncg     rms          rms(c)
DAV:   1     0.487618208423E+04    0.48762E+04   -0.10036E+05  7375   0.239E+03
DAV:   2     0.984010809090E+03   -0.38922E+04   -0.36526E+04  8230   0.916E+02
DAV:   3    -0.275344706699E+03   -0.12594E+04   -0.12035E+04  9910   0.540E+02
DAV:   4    -0.446544618378E+03   -0.17120E+03   -0.16681E+03  9920   0.220E+02
DAV:   5    -0.456502112392E+03   -0.99575E+01   -0.93056E+01  9850   0.452E+01
DAV:   6    -0.457721509328E+03   -0.12194E+01   -0.11344E+01  9380   0.114E+01    0.548E+01
DAV:   7    -0.362141607933E+03    0.95580E+02   -0.27829E+02  9300   0.167E+02    0.265E+01
DAV:   8    -0.358945933121E+03    0.31957E+01   -0.17371E+01  9530   0.106E+02    0.157E+01
DAV:   9    -0.356465285514E+03    0.24806E+01   -0.14923E+01  8940   0.117E+02    0.686E+00
DAV:  10    -0.357060331919E+03   -0.59505E+00   -0.71127E+00  9900   0.184E+01    0.555E+00
DAV:  11    -0.357063344776E+03   -0.30129E-02   -0.93409E-01  9400   0.165E+01    0.364E+00
DAV:  12    -0.357138335836E+03   -0.74991E-01   -0.37217E-01  9750   0.933E+00    0.935E-01
DAV:  13    -0.357142458159E+03   -0.41223E-02   -0.11181E-01  9550   0.705E+00    0.731E-01
DAV:  14    -0.357145549235E+03   -0.30911E-02   -0.14936E-02  9560   0.149E+00    0.594E-01
DAV:  15    -0.357145955695E+03   -0.40646E-03   -0.42726E-03  9400   0.106E+00    0.404E-01
DAV:  16    -0.357145774395E+03    0.18130E-03   -0.47131E-03  9170   0.187E+00    0.175E-01
DAV:  17    -0.357145891793E+03   -0.11740E-03   -0.17354E-03  9450   0.418E-01    0.894E-02
DAV:  18    -0.357145813143E+03    0.78650E-04   -0.29468E-04  9800   0.289E-01    0.438E-02
DAV:  19    -0.357145760535E+03    0.52608E-04   -0.50935E-05  9340   0.934E-02    0.242E-02
DAV:  20    -0.357145727120E+03    0.33416E-04   -0.27409E-05  9550   0.519E-02    0.117E-02
DAV:  21    -0.357145724422E+03    0.26977E-05   -0.40705E-06  6720   0.194E-02    0.100E-02
DAV:  22    -0.357145726097E+03   -0.16744E-05   -0.21265E-06  5200   0.194E-02    0.602E-03
DAV:  23    -0.357145722967E+03    0.31292E-05   -0.12058E-06  4630   0.425E-02    0.443E-03
DAV:  24    -0.357145726375E+03   -0.34076E-05   -0.16576E-06  4830   0.102E-02    0.229E-03
DAV:  25    -0.357145728484E+03   -0.21092E-05   -0.54107E-07  4050   0.147E-02    0.163E-03
DAV:  26    -0.357145728754E+03   -0.26979E-06   -0.34794E-07  3670   0.848E-03
   1 F= -.35714573E+03 E0= -.35714573E+03  d E =-.453938E-34  mag=     4.0000
```

```
spin component  1
  0.9553  0.0178  0.0000 -0.0000  0.0000
  0.0178  0.9530 -0.0000 -0.0000  0.0000
  0.0000 -0.0000  0.9360 -0.0016  0.0019
 -0.0000 -0.0000 -0.0016  0.9640 -0.0152
  0.0000  0.0000  0.0019 -0.0152  0.9422
spin component  2
  0.5471 -0.4075  0.0000 -0.0000 -0.0000
 -0.4075  0.4946 -0.0000 -0.0000 -0.0000
  0.0000 -0.0000  0.9173  0.0842 -0.0454
 -0.0000 -0.0000  0.0842  0.3120  0.3403
 -0.0000 -0.0000 -0.0454  0.3403  0.7386
```

```
 total charge
# of ion       s       p       d       f       tot
    1        2.137   6.225   7.734   0.010  16.105
   30        2.137   6.225   7.734   0.010  16.105

 magnetization (x)
# of ion       s       p       d       f       tot
    1        0.003   0.002   1.739  -0.000   1.744
   30        0.003   0.002   1.739  -0.000   1.744
```

The two traces add to 4.7505 + 3.0096 = 7.7601 d electrons. The table of charges is a slightly different projection, and has 7.734. A run with the density held has this input, and a self-consistent one ICHARG = 1 in place of 11:

```
ENCUT = 500
LASPH = True
LMAXMIX = 6
EDIFF = 6e-07
ISMEAR = 0
SIGMA = 0.03
ISPIN = 2
METAGGA = R2SCAN
LDAU = True
LDAUTYPE = 3
LDAUL = 2 -1 -1 -1 -1 2
LDAUU = 0.4 0.0 0.0 0.0 0.0 0.0
LDAUJ = 0.4 0.0 0.0 0.0 0.0 0.0
ISTART = 1
ICHARG = 11
```

With the density held, and LDAUU = 0 and LDAUJ = 0, which should give back the ground state:

```
DAV:   5    -0.357145729186E+03   -0.13453E-07   -0.13473E-07  3210   0.678E-03
DAV:   6    -0.357145729198E+03   -0.11638E-07   -0.11532E-07  3190   0.513E-03
   1 F= -.35714573E+03 E0= -.35714573E+03  d E =-.412818E-16  mag=     4.0000

 total charge
# of ion       s       p       d       f       tot
    1        2.137   6.225   7.734   0.010  16.105
   30        2.137   6.225   7.734   0.010  16.105

 magnetization (x)
# of ion       s       p       d       f       tot
    1        0.003   0.002   1.739  -0.000   1.744
   30        0.003   0.002   1.739  -0.000   1.744
```

With the density held, and LDAUU = 0.4 and LDAUJ = 0.4:

```
DAV:   5    -0.360256370353E+03   -0.19453E-06   -0.19424E-06  3410   0.112E-02
DAV:   6    -0.360256370397E+03   -0.44212E-07   -0.44421E-07  3190   0.842E-03
   1 F= -.36025637E+03 E0= -.36025637E+03  d E =-.109946E-13  mag=     4.0000

 total charge
# of ion       s       p       d       f       tot
    1        2.137   6.225   7.767   0.010  16.138
   30        2.137   6.225   7.734   0.010  16.105

 magnetization (x)
# of ion       s       p       d       f       tot
    1        0.003   0.002   1.720  -0.000   1.725
   30        0.003   0.002   1.739  -0.000   1.744
```

With the density held, and LDAUU = -0.4 and LDAUJ = -0.4:

```
DAV:   5    -0.354048149430E+03   -0.22081E-06   -0.22099E-06  3570   0.119E-02
DAV:   6    -0.354048149481E+03   -0.51434E-07   -0.51304E-07  3210   0.947E-03
   1 F= -.35404815E+03 E0= -.35404815E+03  d E =-.375370E-15  mag=     4.0000

 total charge
# of ion       s       p       d       f       tot
    1        2.137   6.225   7.702   0.010  16.073
   30        2.137   6.225   7.734   0.010  16.105

 magnetization (x)
# of ion       s       p       d       f       tot
    1        0.003   0.002   1.756  -0.000   1.761
   30        0.003   0.002   1.739  -0.000   1.744
```

Self-consistent, with LDAUU = 0.4 and LDAUJ = 0.4:

```
DAV:  12    -0.360253192221E+03   -0.99404E-06   -0.40804E-07  3250   0.164E-02    0.185E-03
DAV:  13    -0.360253192307E+03   -0.85423E-07   -0.22603E-07  3200   0.904E-03
   1 F= -.36025319E+03 E0= -.36025319E+03  d E =-.121778E-90  mag=     4.0000

spin component  1
  0.9558  0.0176  0.0000 -0.0000  0.0000
  0.0176  0.9535 -0.0000 -0.0000  0.0000
  0.0000 -0.0000  0.9368 -0.0016  0.0018
 -0.0000 -0.0000 -0.0016  0.9644 -0.0150
  0.0000  0.0000  0.0018 -0.0150  0.9429
spin component  2
  0.5499 -0.4052  0.0000 -0.0000 -0.0000
 -0.4052  0.4984 -0.0000 -0.0000 -0.0000
  0.0000 -0.0000  0.9184  0.0835 -0.0451
 -0.0000 -0.0000  0.0835  0.3164  0.3383
 -0.0000 -0.0000 -0.0451  0.3383  0.7409
```

The traces are 4.7534 + 3.0240 = 7.7774.

Self-consistent, with LDAUU = -0.4 and LDAUJ = -0.4:

```
DAV:   9    -0.354045179997E+03   -0.24250E-05   -0.78847E-07  4330   0.131E-02    0.519E-03
DAV:  10    -0.354045179997E+03    0.83674E-09   -0.22907E-06  5620   0.335E-02
   1 F= -.35404518E+03 E0= -.35404518E+03  d E =-.792615E-40  mag=     4.0000

spin component  1
  0.9548  0.0181  0.0000 -0.0000  0.0000
  0.0181  0.9524 -0.0000 -0.0000  0.0000
  0.0000 -0.0000  0.9352 -0.0016  0.0019
 -0.0000 -0.0000 -0.0016  0.9636 -0.0155
  0.0000  0.0000  0.0019 -0.0155  0.9414
spin component  2
  0.5443 -0.4097  0.0000 -0.0000 -0.0000
 -0.4097  0.4909 -0.0000 -0.0000 -0.0000
  0.0000 -0.0000  0.9162  0.0849 -0.0457
 -0.0000 -0.0000  0.0849  0.3078  0.3422
 -0.0000 -0.0000 -0.0457  0.3422  0.7363
```

The traces are 4.7474 + 2.9955 = 7.7429.

With the density held, and LDAUU = 0.2 and LDAUJ = 0.2:

```
DAV:   5    -0.358699379373E+03   -0.79650E-07   -0.79783E-07  3210   0.131E-02
DAV:   6    -0.358699379424E+03   -0.50532E-07   -0.50557E-07  3190   0.101E-02
   1 F= -.35869938E+03 E0= -.35869938E+03  d E =-.116594E-13  mag=     4.0000

 total charge
# of ion       s       p       d       f       tot
    1        2.137   6.225   7.750   0.010  16.121
   30        2.137   6.225   7.734   0.010  16.105

 magnetization (x)
# of ion       s       p       d       f       tot
    1        0.003   0.002   1.730  -0.000   1.735
   30        0.003   0.002   1.739  -0.000   1.744
```

With the density held, and LDAUU = -0.2 and LDAUJ = -0.2:

```
DAV:   5    -0.355595341585E+03   -0.77322E-07   -0.77308E-07  3230   0.125E-02
DAV:   6    -0.355595341634E+03   -0.49353E-07   -0.49240E-07  3200   0.991E-03
   1 F= -.35559534E+03 E0= -.35559534E+03  d E =-.592046E-56  mag=     4.0000

 total charge
# of ion       s       p       d       f       tot
    1        2.137   6.225   7.718   0.010  16.089
   30        2.137   6.225   7.734   0.010  16.105

 magnetization (x)
# of ion       s       p       d       f       tot
    1        0.003   0.002   1.748  -0.000   1.753
   30        0.003   0.002   1.739  -0.000   1.744
```

Self-consistent, with LDAUU = 0.2 and LDAUJ = 0.2:

```
DAV:   9    -0.358698586866E+03    0.13854E-05   -0.39591E-07  3340   0.129E-02    0.259E-03
DAV:  10    -0.358698586564E+03    0.30197E-06   -0.50934E-07  3620   0.226E-02
   1 F= -.35869859E+03 E0= -.35869859E+03  d E =-.198088E-92  mag=     4.0000

spin component  1
  0.9556  0.0177  0.0000 -0.0000  0.0000
  0.0177  0.9532 -0.0000 -0.0000  0.0000
  0.0000 -0.0000  0.9364 -0.0017  0.0018
 -0.0000 -0.0000 -0.0017  0.9642 -0.0151
  0.0000  0.0000  0.0018 -0.0151  0.9426
spin component  2
  0.5485 -0.4064  0.0000 -0.0000 -0.0000
 -0.4064  0.4965 -0.0000 -0.0000 -0.0000
  0.0000 -0.0000  0.9179  0.0839 -0.0452
 -0.0000 -0.0000  0.0839  0.3142  0.3393
 -0.0000 -0.0000 -0.0452  0.3393  0.7397
```

The traces are 4.7520 + 3.0168 = 7.7688.

Self-consistent, with LDAUU = -0.2 and LDAUJ = -0.2:

```
DAV:   9    -0.355594599490E+03   -0.10459E-05   -0.44364E-07  3270   0.109E-02    0.233E-03
DAV:  10    -0.355594599441E+03    0.49204E-07   -0.28799E-07  3330   0.172E-02
   1 F= -.35559460E+03 E0= -.35559460E+03  d E =-.775293E-70  mag=     4.0000

spin component  1
  0.9551  0.0179  0.0000 -0.0000  0.0000
  0.0179  0.9527 -0.0000 -0.0000  0.0000
  0.0000 -0.0000  0.9356 -0.0016  0.0019
 -0.0000 -0.0000 -0.0016  0.9638 -0.0154
  0.0000  0.0000  0.0019 -0.0154  0.9418
spin component  2
  0.5457 -0.4087  0.0000 -0.0000 -0.0000
 -0.4087  0.4927 -0.0000 -0.0000 -0.0000
  0.0000 -0.0000  0.9168  0.0846 -0.0456
 -0.0000 -0.0000  0.0846  0.3099  0.3413
 -0.0000 -0.0000 -0.0456  0.3413  0.7375
```

The traces are 4.7490 + 3.0026 = 7.7516.

With the density held, and LDAUU = 0.4 and LDAUJ = -0.4:

```
DAV:   5    -0.357848488224E+03   -0.22312E-06   -0.22320E-06  3550   0.116E-02
DAV:   6    -0.357848488272E+03   -0.48018E-07   -0.47871E-07  3210   0.888E-03
   1 F= -.35784849E+03 E0= -.35784849E+03  d E =-.375376E-15  mag=     4.0000

 total charge
# of ion       s       p       d       f       tot
    1        2.137   6.225   7.717   0.010  16.088
   30        2.137   6.225   7.734   0.010  16.105

 magnetization (x)
# of ion       s       p       d       f       tot
    1        0.003   0.002   1.771  -0.000   1.775
   30        0.003   0.002   1.739  -0.000   1.744
```

With the density held, and LDAUU = -0.4 and LDAUJ = 0.4:

```
DAV:   5    -0.356456031558E+03   -0.19215E-06   -0.19203E-06  3430   0.115E-02
DAV:   6    -0.356456031606E+03   -0.47679E-07   -0.47855E-07  3190   0.901E-03
   1 F= -.35645603E+03 E0= -.35645603E+03  d E =-.125804E-13  mag=     4.0000

 total charge
# of ion       s       p       d       f       tot
    1        2.137   6.225   7.752   0.010  16.124
   30        2.137   6.225   7.734   0.010  16.105

 magnetization (x)
# of ion       s       p       d       f       tot
    1        0.003   0.002   1.705  -0.000   1.710
   30        0.003   0.002   1.739  -0.000   1.744
```

Self-consistent, with LDAUU = 0.4 and LDAUJ = -0.4:

```
DAV:  11    -0.357848221598E+03    0.66421E-06   -0.33328E-07  3390   0.713E-03    0.160E-03
DAV:  12    -0.357848221371E+03    0.22661E-06   -0.16700E-07  3220   0.875E-03
   1 F= -.35784822E+03 E0= -.35784822E+03  d E =-.120545E-18  mag=     4.0000

spin component  1
  0.9571  0.0172  0.0000 -0.0000  0.0000
  0.0172  0.9548 -0.0000 -0.0000  0.0000
  0.0000 -0.0000  0.9385 -0.0016  0.0017
 -0.0000 -0.0000 -0.0016  0.9655 -0.0146
  0.0000  0.0000  0.0017 -0.0146  0.9446
spin component  2
  0.5429 -0.4104  0.0000 -0.0000 -0.0000
 -0.4104  0.4893 -0.0000 -0.0000 -0.0000
  0.0000 -0.0000  0.9152  0.0851 -0.0458
 -0.0000 -0.0000  0.0851  0.3060  0.3426
 -0.0000 -0.0000 -0.0458  0.3426  0.7351
```

The traces are 4.7605 + 2.9885 = 7.7490.

Self-consistent, with LDAUU = -0.4 and LDAUJ = 0.4:

```
DAV:  11    -0.356456147952E+03   -0.83226E-06   -0.35307E-07  3400   0.770E-03    0.172E-03
DAV:  12    -0.356456148163E+03   -0.21060E-06   -0.19453E-07  3230   0.917E-03
   1 F= -.35645615E+03 E0= -.35645615E+03  d E =-.123580E-90  mag=     4.0000

spin component  1
  0.9535  0.0186  0.0000 -0.0000  0.0000
  0.0186  0.9509 -0.0000 -0.0000  0.0000
  0.0000 -0.0000  0.9332 -0.0016  0.0020
 -0.0000 -0.0000 -0.0016  0.9624 -0.0159
  0.0000  0.0000  0.0020 -0.0159  0.9395
spin component  2
  0.5515 -0.4043  0.0000 -0.0000 -0.0000
 -0.4043  0.5003 -0.0000 -0.0000 -0.0000
  0.0000 -0.0000  0.9193  0.0832 -0.0449
 -0.0000 -0.0000  0.0832  0.3186  0.3376
 -0.0000 -0.0000 -0.0449  0.3376  0.7422
```

The traces are 4.7395 + 3.0319 = 7.7714.

For shifts of ±0.4 eV, χ₀ = (7.767 − 7.702) / 0.8 = 0.08125 and χ = (7.7774 − 7.7429) / 0.8 = 0.04313 electrons per eV. So U = 1/χ − 1/χ₀ = 23.19 − 12.31 = 10.88 eV, which the rounding of the printed numbers leaves uncertain by 0.12.

The energy falls by Nα + χα²/2, so the last cycles' energies give the same quantities by another road: χ₀ = (2 × (-357.1457292) − (-360.2563704) − (-354.0481495)) / 0.4² = 0.08163, and χ = (2 × (-357.1457288) − (-360.2531923) − (-354.0451800)) / 0.4² = 0.04322. From these U = 10.89 eV.

For shifts of ±0.2 eV, χ₀ = (7.750 − 7.718) / 0.4 = 0.08000 and χ = (7.7688 − 7.7516) / 0.4 = 0.04300 electrons per eV. So U = 1/χ − 1/χ₀ = 23.26 − 12.50 = 10.76 eV, which the rounding of the printed numbers leaves uncertain by 0.24.

The energy falls by Nα + χα²/2, so the last cycles' energies give the same quantities by another road: χ₀ = (2 × (-357.1457292) − (-358.6993794) − (-355.5953416)) / 0.2² = 0.08157, and χ = (2 × (-357.1457288) − (-358.6985866) − (-355.5945994)) / 0.2² = 0.04321. From these U = 10.88 eV.

For Hund's J the two spins are counted apart. With the density held they are half the sum and half the difference of the charge and the moment.

| Run | Lowering of ↑ (eV) | Of ↓ (eV) | ↑ electrons | ↓ electrons |
| --- | --- | --- | --- | --- |
| bare | 0.4 | 0.4 | 4.7435 | 3.0235 |
| bare | -0.4 | -0.4 | 4.7290 | 2.9730 |
| bare | 0.4 | -0.4 | 4.7440 | 2.9730 |
| bare | -0.4 | 0.4 | 4.7285 | 3.0235 |
| screened | 0.4 | 0.4 | 4.7534 | 3.0240 |
| screened | -0.4 | -0.4 | 4.7474 | 2.9955 |
| screened | 0.4 | -0.4 | 4.7605 | 2.9885 |
| screened | -0.4 | 0.4 | 4.7395 | 3.0319 |

Half the sum of the two kinds of shift's slopes is the answer to ↑ alone, and half their difference that to ↓ alone. With a row for each spin that answers and a column for each that is shifted, χ₀ = [[0.0187, -0.0006], [0.0000, 0.0631]] and χ = [[0.0169, -0.0094], [-0.0093, 0.0449]]. Then f = χ⁻¹ − χ₀⁻¹ = [[13.64, 13.44], [13.88, 9.31]] eV, and J = (f↑↓ + f↓↑ − f↑↑ − f↓↓) / 4 = 1.09 eV. With no numerical error f↑↓ and f↓↑ would be equal. That formula weighs the two spins equally. Under opposite shifts they really change by a = 0.0263 and b = -0.0542 per eV, and with those weights J = −((f↑↑ − f↓↑)a + (f↑↓ − f↓↓)b) / (2(a − b)) = 1.43 eV. The latter is the one quoted, and moving the printed numbers at random by their rounding moves it by 0.146 eV.

#### Ni (atom 21), in a cell of 60 atoms

The cell is the primitive one repeated 2×1×1, which puts the shifted atom's nearest image 8.18 Å away, and the k-mesh is 2×2×2. The shifted atom is made a species of its own, so these outputs number the ions anew, with it as ion 1. Of the other Ni, ion 58 lies 6.1 Å from it, ion 59 lies 6.1 Å from it, ion 60 lies 6.1 Å from it.

The main lines of the ground state's input and its cycles, both from its last start if it needed several, the shell's occupation matrix for each spin, and the charges and moments:

```
ENCUT = 500
LASPH = True
LMAXMIX = 6
EDIFF = 1.2e-06
ISMEAR = 0
SIGMA = 0.03
ISPIN = 2
METAGGA = R2SCAN
LDAU = True
LDAUTYPE = 3
LDAUL = 2 -1 -1 -1 -1 2
LDAUU = 0 0 0 0 0 0
LDAUJ = 0 0 0 0 0 0
ISTART = 0
ICHARG = 2
```

```
       N       E                     dE             d eps       ncg     rms          rms(c)
DAV:   1     0.107201099701E+05    0.10720E+05   -0.18669E+05 13980   0.236E+03
DAV:   2     0.264988319735E+04   -0.80702E+04   -0.74341E+04 16290   0.921E+02
DAV:   3    -0.259432859769E+03   -0.29093E+04   -0.27445E+04 19590   0.590E+02
DAV:   4    -0.853929853908E+03   -0.59450E+03   -0.57673E+03 20160   0.284E+02
DAV:   5    -0.908109947723E+03   -0.54180E+02   -0.51893E+02 20040   0.102E+02
DAV:   6    -0.914586517768E+03   -0.64766E+01   -0.61208E+01 20160   0.398E+01    0.767E+01
DAV:   7    -0.723852226161E+03    0.19073E+03   -0.53822E+02 18840   0.164E+02    0.370E+01
DAV:   8    -0.717867674589E+03    0.59846E+01   -0.36539E+01 19350   0.102E+02    0.223E+01
DAV:   9    -0.712645850121E+03    0.52218E+01   -0.29099E+01 17805   0.115E+02    0.970E+00
DAV:  10    -0.714135134777E+03   -0.14893E+01   -0.18601E+01 20160   0.225E+01    0.813E+00
DAV:  11    -0.714114574060E+03    0.20561E-01   -0.26343E+00 19515   0.180E+01    0.548E+00
DAV:  12    -0.714268408673E+03   -0.15383E+00   -0.83847E-01 20085   0.800E+00    0.133E+00
DAV:  13    -0.714291359176E+03   -0.22951E-01   -0.19896E-01 19545   0.647E+00    0.108E+00
DAV:  14    -0.714298033720E+03   -0.66745E-02   -0.36512E-02 19335   0.144E+00    0.796E-01
DAV:  15    -0.714298617206E+03   -0.58349E-03   -0.11279E-02 19875   0.109E+00    0.572E-01
DAV:  16    -0.714298562242E+03    0.54965E-04   -0.46586E-03 19230   0.943E-01    0.306E-01
DAV:  17    -0.714298491649E+03    0.70593E-04   -0.18303E-03 19335   0.408E-01    0.110E-01
DAV:  18    -0.714298379420E+03    0.11223E-03   -0.71081E-04 19275   0.290E-01    0.481E-02
DAV:  19    -0.714298336209E+03    0.43211E-04   -0.11027E-04 19410   0.861E-02    0.325E-02
DAV:  20    -0.714298301428E+03    0.34781E-04   -0.36882E-05 19005   0.880E-02    0.168E-02
DAV:  21    -0.714298283267E+03    0.18161E-04   -0.17914E-05 17850   0.229E-02    0.132E-02
DAV:  22    -0.714298272691E+03    0.10576E-04   -0.35187E-06  9990   0.421E-02    0.805E-03
DAV:  23    -0.714298279076E+03   -0.63853E-05   -0.29265E-06 10155   0.174E-02    0.462E-03
DAV:  24    -0.714298285155E+03   -0.60786E-05   -0.16650E-06  9075   0.142E-02    0.209E-03
DAV:  25    -0.714298285050E+03    0.10449E-06   -0.85154E-07  8205   0.137E-02
   1 F= -.71429829E+03 E0= -.71429829E+03  d E =-.534551E-68  mag=     8.0001
```

```
spin component  1
  0.9553  0.0178  0.0000 -0.0000  0.0000
  0.0178  0.9530  0.0000  0.0000  0.0000
  0.0000  0.0000  0.9360 -0.0016  0.0019
 -0.0000  0.0000 -0.0016  0.9640 -0.0152
  0.0000  0.0000  0.0019 -0.0152  0.9422
spin component  2
  0.5470 -0.4075 -0.0003  0.0001 -0.0003
 -0.4075  0.4946 -0.0003 -0.0004 -0.0001
 -0.0003 -0.0003  0.9173  0.0842 -0.0454
  0.0001 -0.0004  0.0842  0.3120  0.3403
 -0.0003 -0.0001 -0.0454  0.3403  0.7386
```

```
 total charge
# of ion       s       p       d       f       tot
    1        2.137   6.225   7.734   0.010  16.105
   58        2.137   6.225   7.734   0.010  16.105
   59        2.137   6.225   7.734   0.010  16.105
   60        2.137   6.225   7.734   0.010  16.105

 magnetization (x)
# of ion       s       p       d       f       tot
    1        0.003   0.002   1.739  -0.000   1.744
   58        0.003   0.002   1.739  -0.000   1.744
   59        0.003   0.002   1.739  -0.000   1.744
   60        0.003   0.002   1.739  -0.000   1.744
```

The two traces add to 4.7505 + 3.0095 = 7.7600 d electrons. The table of charges is a slightly different projection, and has 7.734. A run with the density held has this input, and a self-consistent one ICHARG = 1 in place of 11:

```
ENCUT = 500
LASPH = True
LMAXMIX = 6
EDIFF = 1.2e-06
ISMEAR = 0
SIGMA = 0.03
ISPIN = 2
METAGGA = R2SCAN
LDAU = True
LDAUTYPE = 3
LDAUL = 2 -1 -1 -1 -1 2
LDAUU = 0.4 0.0 0.0 0.0 0.0 0.0
LDAUJ = 0.4 0.0 0.0 0.0 0.0 0.0
ISTART = 1
ICHARG = 11
```

With the density held, and LDAUU = 0 and LDAUJ = 0, which should give back the ground state:

```
DAV:   5    -0.714298287735E+03   -0.45722E-07   -0.45798E-07  7200   0.770E-03
DAV:   6    -0.714298287774E+03   -0.39021E-07   -0.38920E-07  7200   0.766E-03
   1 F= -.71429829E+03 E0= -.71429829E+03  d E =-.516785E-55  mag=     8.0001

 total charge
# of ion       s       p       d       f       tot
    1        2.137   6.225   7.734   0.010  16.105
   58        2.137   6.225   7.734   0.010  16.105
   59        2.137   6.225   7.734   0.010  16.105
   60        2.137   6.225   7.734   0.010  16.105

 magnetization (x)
# of ion       s       p       d       f       tot
    1        0.003   0.002   1.739  -0.000   1.744
   58        0.003   0.002   1.739  -0.000   1.744
   59        0.003   0.002   1.739  -0.000   1.744
   60        0.003   0.002   1.739  -0.000   1.744
```

With the density held, and LDAUU = 0.4 and LDAUJ = 0.4:

```
DAV:   5    -0.717408926811E+03   -0.23206E-06   -0.23179E-06  7545   0.131E-02
DAV:   6    -0.717408926906E+03   -0.95002E-07   -0.95026E-07  7095   0.871E-03
   1 F= -.71740893E+03 E0= -.71740893E+03  d E =-.205677E-55  mag=     8.0001

 total charge
# of ion       s       p       d       f       tot
    1        2.137   6.225   7.767   0.010  16.138
   58        2.137   6.225   7.734   0.010  16.105
   59        2.137   6.225   7.734   0.010  16.105
   60        2.137   6.225   7.734   0.010  16.105

 magnetization (x)
# of ion       s       p       d       f       tot
    1        0.003   0.002   1.720  -0.000   1.725
   58        0.003   0.002   1.739  -0.000   1.744
   59        0.003   0.002   1.739  -0.000   1.744
   60        0.003   0.002   1.739  -0.000   1.744
```

With the density held, and LDAUU = -0.4 and LDAUJ = -0.4:

```
DAV:   5    -0.711200709985E+03   -0.33317E-06   -0.33360E-06  8010   0.138E-02
DAV:   6    -0.711200710090E+03   -0.10531E-06   -0.10545E-06  7140   0.927E-03
   1 F= -.71120071E+03 E0= -.71120071E+03  d E =-.361936E-95  mag=     8.0001

 total charge
# of ion       s       p       d       f       tot
    1        2.137   6.225   7.702   0.010  16.073
   58        2.137   6.225   7.734   0.010  16.105
   59        2.137   6.225   7.734   0.010  16.105
   60        2.137   6.225   7.734   0.010  16.105

 magnetization (x)
# of ion       s       p       d       f       tot
    1        0.003   0.002   1.756  -0.000   1.761
   58        0.003   0.002   1.739  -0.000   1.744
   59        0.003   0.002   1.739  -0.000   1.744
   60        0.003   0.002   1.739  -0.000   1.744
```

Self-consistent, with LDAUU = 0.4 and LDAUJ = 0.4:

```
DAV:  11    -0.717405750301E+03   -0.20995E-05   -0.84083E-07  7620   0.107E-02    0.185E-03
DAV:  12    -0.717405750979E+03   -0.67875E-06   -0.66893E-07  7125   0.906E-03
   1 F= -.71740575E+03 E0= -.71740575E+03  d E =-.379609E-49  mag=     8.0000

spin component  1
  0.9558  0.0176  0.0000 -0.0000  0.0000
  0.0176  0.9535  0.0000  0.0000  0.0000
  0.0000  0.0000  0.9368 -0.0016  0.0018
 -0.0000  0.0000 -0.0016  0.9644 -0.0150
  0.0000  0.0000  0.0018 -0.0150  0.9429
spin component  2
  0.5499 -0.4052 -0.0003  0.0001 -0.0003
 -0.4052  0.4984 -0.0002 -0.0004 -0.0001
 -0.0003 -0.0002  0.9184  0.0835 -0.0451
  0.0001 -0.0004  0.0835  0.3164  0.3383
 -0.0003 -0.0001 -0.0451  0.3383  0.7409
```

The traces are 4.7534 + 3.0240 = 7.7774.

Self-consistent, with LDAUU = -0.4 and LDAUJ = -0.4:

```
DAV:   9    -0.711197738417E+03   -0.16853E-05   -0.90421E-07  8280   0.109E-02    0.352E-03
DAV:  10    -0.711197738594E+03   -0.17634E-06   -0.19803E-06  9405   0.284E-02
   1 F= -.71119774E+03 E0= -.71119774E+03  d E =-.190854E-31  mag=     8.0000

spin component  1
  0.9548  0.0181  0.0000 -0.0000  0.0000
  0.0181  0.9524  0.0000  0.0000  0.0000
  0.0000  0.0000  0.9352 -0.0016  0.0019
 -0.0000  0.0000 -0.0016  0.9636 -0.0155
  0.0000  0.0000  0.0019 -0.0155  0.9414
spin component  2
  0.5443 -0.4097 -0.0003  0.0001 -0.0004
 -0.4097  0.4909 -0.0003 -0.0004 -0.0001
 -0.0003 -0.0003  0.9162  0.0849 -0.0457
  0.0001 -0.0004  0.0849  0.3078  0.3422
 -0.0004 -0.0001 -0.0457  0.3422  0.7363
```

The traces are 4.7474 + 2.9955 = 7.7429.

With the density held, and LDAUU = 0.4 and LDAUJ = -0.4:

```
DAV:   5    -0.715001049259E+03   -0.28176E-06   -0.28163E-06  7845   0.135E-02
DAV:   6    -0.715001049360E+03   -0.10109E-06   -0.10085E-06  7125   0.907E-03
   1 F= -.71500105E+03 E0= -.71500105E+03  d E =-.165208E-94  mag=     8.0001

 total charge
# of ion       s       p       d       f       tot
    1        2.137   6.225   7.717   0.010  16.088
   58        2.137   6.225   7.734   0.010  16.105
   59        2.137   6.225   7.734   0.010  16.105
   60        2.137   6.225   7.734   0.010  16.105

 magnetization (x)
# of ion       s       p       d       f       tot
    1        0.003   0.002   1.770  -0.000   1.775
   58        0.003   0.002   1.739  -0.000   1.744
   59        0.003   0.002   1.739  -0.000   1.744
   60        0.003   0.002   1.739  -0.000   1.744
```

With the density held, and LDAUU = -0.4 and LDAUJ = 0.4:

```
DAV:   5    -0.713608587537E+03   -0.28391E-06   -0.28375E-06  7710   0.134E-02
DAV:   6    -0.713608587636E+03   -0.99441E-07   -0.99618E-07  7110   0.892E-03
   1 F= -.71360859E+03 E0= -.71360859E+03  d E =-.651719E-56  mag=     8.0001

 total charge
# of ion       s       p       d       f       tot
    1        2.137   6.225   7.752   0.010  16.124
   58        2.137   6.225   7.734   0.010  16.105
   59        2.137   6.225   7.734   0.010  16.105
   60        2.137   6.225   7.734   0.010  16.105

 magnetization (x)
# of ion       s       p       d       f       tot
    1        0.003   0.002   1.705  -0.000   1.710
   58        0.003   0.002   1.739  -0.000   1.744
   59        0.003   0.002   1.739  -0.000   1.744
   60        0.003   0.002   1.739  -0.000   1.744
```

Self-consistent, with LDAUU = 0.4 and LDAUJ = -0.4:

```
DAV:   9    -0.715000782897E+03   -0.72879E-06   -0.14241E-06  8700   0.931E-03    0.186E-03
DAV:  10    -0.715000782358E+03    0.53873E-06   -0.38947E-07  7260   0.985E-03
   1 F= -.71500078E+03 E0= -.71500078E+03  d E =-.185424E-14  mag=     8.0000

spin component  1
  0.9571  0.0172  0.0000 -0.0000  0.0000
  0.0172  0.9548  0.0000  0.0000  0.0000
  0.0000  0.0000  0.9385 -0.0016  0.0017
 -0.0000  0.0000 -0.0016  0.9655 -0.0146
  0.0000  0.0000  0.0017 -0.0146  0.9446
spin component  2
  0.5429 -0.4104 -0.0003  0.0001 -0.0004
 -0.4104  0.4893 -0.0003 -0.0004 -0.0001
 -0.0003 -0.0003  0.9152  0.0851 -0.0458
  0.0001 -0.0004  0.0851  0.3060  0.3426
 -0.0004 -0.0001 -0.0458  0.3426  0.7351
```

The traces are 4.7605 + 2.9885 = 7.7490.

Self-consistent, with LDAUU = -0.4 and LDAUJ = 0.4:

```
DAV:   9    -0.713608705015E+03    0.61780E-07   -0.12821E-06  8460   0.935E-03    0.185E-03
DAV:  10    -0.713608705736E+03   -0.72100E-06   -0.41554E-07  7320   0.938E-03
   1 F= -.71360871E+03 E0= -.71360871E+03  d E =-.160920E-51  mag=     8.0000

spin component  1
  0.9535  0.0186  0.0000 -0.0000  0.0000
  0.0186  0.9509  0.0000  0.0000  0.0000
  0.0000  0.0000  0.9332 -0.0016  0.0020
 -0.0000  0.0000 -0.0016  0.9625 -0.0159
  0.0000  0.0000  0.0020 -0.0159  0.9395
spin component  2
  0.5515 -0.4043 -0.0003  0.0001 -0.0003
 -0.4043  0.5003 -0.0002 -0.0004 -0.0001
 -0.0003 -0.0002  0.9193  0.0832 -0.0449
  0.0001 -0.0004  0.0832  0.3186  0.3376
 -0.0003 -0.0001 -0.0449  0.3376  0.7423
```

The traces are 4.7396 + 3.0320 = 7.7716.

For shifts of ±0.4 eV, χ₀ = (7.767 − 7.702) / 0.8 = 0.08125 and χ = (7.7774 − 7.7429) / 0.8 = 0.04313 electrons per eV. So U = 1/χ − 1/χ₀ = 23.19 − 12.31 = 10.88 eV, which the rounding of the printed numbers leaves uncertain by 0.12.

The energy falls by Nα + χα²/2, so the last cycles' energies give the same quantities by another road: χ₀ = (2 × (-714.2982878) − (-717.4089269) − (-711.2007101)) / 0.4² = 0.08163, and χ = (2 × (-714.2982851) − (-717.4057510) − (-711.1977386)) / 0.4² = 0.04325. From these U = 10.87 eV.

For Hund's J the two spins are counted apart. With the density held they are half the sum and half the difference of the charge and the moment.

| Run | Lowering of ↑ (eV) | Of ↓ (eV) | ↑ electrons | ↓ electrons |
| --- | --- | --- | --- | --- |
| bare | 0.4 | 0.4 | 4.7435 | 3.0235 |
| bare | -0.4 | -0.4 | 4.7290 | 2.9730 |
| bare | 0.4 | -0.4 | 4.7435 | 2.9735 |
| bare | -0.4 | 0.4 | 4.7285 | 3.0235 |
| screened | 0.4 | 0.4 | 4.7534 | 3.0240 |
| screened | -0.4 | -0.4 | 4.7474 | 2.9955 |
| screened | 0.4 | -0.4 | 4.7605 | 2.9885 |
| screened | -0.4 | 0.4 | 4.7396 | 3.0320 |

Half the sum of the two kinds of shift's slopes is the answer to ↑ alone, and half their difference that to ↓ alone. With a row for each spin that answers and a column for each that is shifted, χ₀ = [[0.0184, -0.0003], [0.0003, 0.0628]] and χ = [[0.0168, -0.0093], [-0.0094, 0.0450]]. Then f = χ⁻¹ − χ₀⁻¹ = [[13.01, 13.64], [14.28, 9.20]] eV, and J = (f↑↓ + f↓↑ − f↑↑ − f↓↓) / 4 = 1.43 eV. With no numerical error f↑↓ and f↓↑ would be equal. That formula weighs the two spins equally. Under opposite shifts they really change by a = 0.0261 and b = -0.0544 per eV, and with those weights J = −((f↑↑ − f↓↑)a + (f↑↓ − f↓↓)b) / (2(a − b)) = 1.71 eV. The latter is the one quoted, and moving the printed numbers at random by their rounding moves it by 0.152 eV.

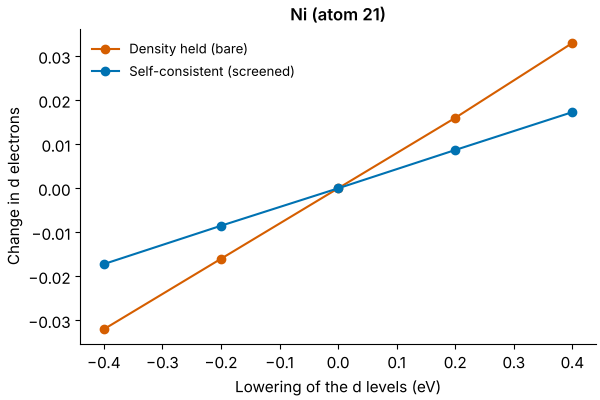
The electrons that one atom's shell gains as its levels are lowered, in the cell of 30 atoms. U is the inverse slope of the screened line less that of the bare one.

#### Results of the linear response

Ni (atom 21) has U = 10.88 eV in the cell of 60 atoms, from the counts. Its errors are 0.12 eV from the printed digits, 0.01 eV from the difference between counts and energies, 0.01 eV from halving the shift (by the energies), 0.00 eV from the change from the smaller cell, or 0.12 eV in quadrature. Its J is 1.71 ± 0.42 eV, with 0.15 from the printed digits, 0.28 from the weighting of the spins, 0.27 from the cell.

### The U that is adopted

All of this crystal's polymorphs share one U for each element, so that their results can be compared. It was fixed on polymorph F1, and is rounded to 0.1 eV. Ni takes the U that matches HSE06's moment, since a d shell's sharing of electrons with its neighbours sets bond lengths and magnetic couplings.

| Element | U (eV) | Fixed by |
| --- | --- | --- |
| Ni | 2.6 | HSE06's moment |

### Wall times of this state's scan and responses

```
VASP, r²SCAN+U at U = 4 eV, begun from free atoms: 30 atoms, 3×2×2 k-mesh, 162 s with any restarts, on 60 CPU cores (Intel(R) Xeon(R) Processor)
VASP, r²SCAN+U at U = 2 eV, begun from another U's orbitals: 30 atoms, 3×2×2 k-mesh, 144 s with any restarts, on 60 CPU cores (Intel(R) Xeon(R) Processor)
VASP, r²SCAN+U at U = 0 eV, begun from another U's orbitals: 30 atoms, 3×2×2 k-mesh, 129 s with any restarts, on 60 CPU cores (Intel(R) Xeon(R) Processor)
VASP, r²SCAN+U at U = 6 eV, begun from another U's orbitals: 30 atoms, 3×2×2 k-mesh, 118 s with any restarts, on 60 CPU cores (Intel(R) Xeon(R) Processor)
VASP, r²SCAN+U at U = 8 eV, begun from another U's orbitals: 30 atoms, 3×2×2 k-mesh, 107 s with any restarts, on 60 CPU cores (Intel(R) Xeon(R) Processor)
VASP, r²SCAN+U at U = 10 eV, begun from another U's orbitals: 30 atoms, 3×2×2 k-mesh, 108 s with any restarts, on 60 CPU cores (Intel(R) Xeon(R) Processor)
VASP, HSE06, begun from r²SCAN+U's orbitals: 30 atoms, 3×2×2 k-mesh, 3106 s with any restarts, on 60 CPU cores (Intel(R) Xeon(R) Processor)
VASP, r²SCAN's ground state, from free atoms: 30 atoms, 3×2×2 k-mesh, 370 s with any restarts, on 60 CPU cores (AMD EPYC)
VASP, r²SCAN, with the density held, after a shift of 0 eV on atom 21: 30 atoms, 3×2×2 k-mesh, 57 s with any restarts, on 60 CPU cores (AMD EPYC)
VASP, r²SCAN, with the density held, after a shift of 0.4 eV on atom 21: 30 atoms, 3×2×2 k-mesh, 68 s with any restarts, on 60 CPU cores (AMD EPYC)
VASP, r²SCAN, with the density held, after a shift of -0.4 eV on atom 21: 30 atoms, 3×2×2 k-mesh, 77 s with any restarts, on 60 CPU cores (AMD EPYC)
VASP, r²SCAN, self-consistent, after a shift of 0.4 eV on atom 21: 30 atoms, 3×2×2 k-mesh, 152 s with any restarts, on 60 CPU cores (AMD EPYC)
VASP, r²SCAN, self-consistent, after a shift of -0.4 eV on atom 21: 30 atoms, 3×2×2 k-mesh, 130 s with any restarts, on 60 CPU cores (AMD EPYC)
VASP, r²SCAN, with the density held, after a shift of 0.2 eV on atom 21: 30 atoms, 3×2×2 k-mesh, 58 s with any restarts, on 60 CPU cores (AMD EPYC)
VASP, r²SCAN, with the density held, after a shift of -0.2 eV on atom 21: 30 atoms, 3×2×2 k-mesh, 60 s with any restarts, on 60 CPU cores (AMD EPYC)
VASP, r²SCAN, self-consistent, after a shift of 0.2 eV on atom 21: 30 atoms, 3×2×2 k-mesh, 121 s with any restarts, on 60 CPU cores (AMD EPYC)
VASP, r²SCAN, self-consistent, after a shift of -0.2 eV on atom 21: 30 atoms, 3×2×2 k-mesh, 118 s with any restarts, on 60 CPU cores (AMD EPYC)
VASP, r²SCAN, with the density held, after opposite shifts of 0.4 eV on atom 21: 30 atoms, 3×2×2 k-mesh, 59 s with any restarts, on 60 CPU cores (AMD EPYC)
VASP, r²SCAN, with the density held, after opposite shifts of -0.4 eV on atom 21: 30 atoms, 3×2×2 k-mesh, 59 s with any restarts, on 60 CPU cores (AMD EPYC)
VASP, r²SCAN, self-consistent, after opposite shifts of 0.4 eV on atom 21: 30 atoms, 3×2×2 k-mesh, 138 s with any restarts, on 60 CPU cores (AMD EPYC)
VASP, r²SCAN, self-consistent, after opposite shifts of -0.4 eV on atom 21: 30 atoms, 3×2×2 k-mesh, 138 s with any restarts, on 60 CPU cores (AMD EPYC)
VASP, r²SCAN's ground state, from free atoms: 60 atoms, 2×2×2 k-mesh, 1245 s with any restarts, on 60 CPU cores (Intel(R) Xeon(R) Processor)
VASP, r²SCAN, with the density held, after a shift of 0 eV on atom 21: 60 atoms, 2×2×2 k-mesh, 247 s with any restarts, on 60 CPU cores (Intel(R) Xeon(R) Processor)
VASP, r²SCAN, with the density held, after a shift of 0.4 eV on atom 21: 60 atoms, 2×2×2 k-mesh, 433 s with any restarts, on 60 CPU cores (Intel(R) Xeon(R) Processor)
VASP, r²SCAN, with the density held, after a shift of -0.4 eV on atom 21: 60 atoms, 2×2×2 k-mesh, 413 s with any restarts, on 60 CPU cores (Intel(R) Xeon(R) Processor)
VASP, r²SCAN, self-consistent, after a shift of 0.4 eV on atom 21: 60 atoms, 2×2×2 k-mesh, 737 s with any restarts, on 60 CPU cores (Intel(R) Xeon(R) Processor)
VASP, r²SCAN, self-consistent, after a shift of -0.4 eV on atom 21: 60 atoms, 2×2×2 k-mesh, 648 s with any restarts, on 60 CPU cores (Intel(R) Xeon(R) Processor)
VASP, r²SCAN, with the density held, after opposite shifts of 0.4 eV on atom 21: 60 atoms, 2×2×2 k-mesh, 290 s with any restarts, on 60 CPU cores (Intel(R) Xeon(R) Processor)
VASP, r²SCAN, with the density held, after opposite shifts of -0.4 eV on atom 21: 60 atoms, 2×2×2 k-mesh, 302 s with any restarts, on 60 CPU cores (Intel(R) Xeon(R) Processor)
VASP, r²SCAN, self-consistent, after opposite shifts of 0.4 eV on atom 21: 60 atoms, 2×2×2 k-mesh, 555 s with any restarts, on 60 CPU cores (Intel(R) Xeon(R) Processor)
VASP, r²SCAN, self-consistent, after opposite shifts of -0.4 eV on atom 21: 60 atoms, 2×2×2 k-mesh, 536 s with any restarts, on 60 CPU cores (Intel(R) Xeon(R) Processor)
```

### Limits

The open shells' moments start parallel. That need not be the lowest spin order, so gaps in another order or on another k-mesh will differ. There is no spin–orbit coupling, and the atoms are held where r²SCAN+rVV10 put them. The runs leave out rVV10. A U belongs to the projectors on which it acts, here those of VASP's Ni_sv_GW, and doesn't carry over to another code or another PAW file. Only the atoms named were shifted. Any other kind of site may answer differently, which the errors leave out. A matched U is a fit to HSE06, and the linear response's is a curvature of r²SCAN's energy, so the two need not agree, and neither's error covers their difference.

## Charges and bonding of Cs3MgZnNiF9 in polymorph F1

Values are weighted means over 3 orderings of this polymorph, ordering F1-8 (C2/m) (67%), ordering S5 (P21/m) (17%) and ordering F1-200 (P1) (12%), which together stand for 96% of its weight at 300 K. Each one's share includes the orderings that it stands for, which have no DFT of their own. Their spin orders differ, so the means and the spread mix the effect of that with the effect of the atoms' order.

Bader's analysis divides space at the surfaces across which the electron density has no gradient, so that each nucleus has a basin. The basins were found in the density of all electrons, rebuilt from the projector-augmented waves, with the weights of Yu and Trinkle in critic2. The smooth valence density was then added up in them, since a grid can't resolve the cusps at the nuclei.

### Ordering F1-8 (C2/m)

The cell has 30 atoms, and these vectors in Å, which fix the axes x, y and z and all fractional coordinates: a₁ = (0.0000, -6.1046, 0.0000); a₂ = (-7.5842, 3.0523, 0.0037); a₃ = (2.4536, 0.0000, -10.2830). The density is that of r²SCAN+rVV10 in VASP at 600 eV, on a 4×3×3 mesh of k-points, and is tabulated on a grid of 108×144×180 points. A Hubbard U − J of 2.6 eV on the d shell of Ni is added, as calculated in VASP for this composition, chosen within the range tried to match HSE06's moment, and the structure is kept as it was relaxed, without a U and with the relaxation's own spins. The spins are in the lowest collinear order that was found for a cell of 30 atoms, with opposed sublattices.

```
       N       E                     dE             d eps       ncg     rms          rms(c)
DAV:   1     0.550799896054E+04    0.55080E+04   -0.10896E+05 16730   0.310E+03
DAV:   2     0.137916903980E+04   -0.41288E+04   -0.38682E+04 19150   0.116E+03
DAV:   3    -0.120371460561E+03   -0.14995E+04   -0.14294E+04 22610   0.685E+02
DAV:   4    -0.417371828188E+03   -0.29700E+03   -0.29111E+03 22800   0.319E+02
DAV:   5    -0.437833151150E+03   -0.20461E+02   -0.19982E+02 22080   0.881E+01
DAV:   6    -0.440645574937E+03   -0.28124E+01   -0.27256E+01 19770   0.292E+01    0.452E+01
DAV:   7    -0.349549549242E+03    0.91096E+02   -0.16249E+02 22150   0.168E+02    0.208E+01
DAV:   8    -0.347517208626E+03    0.20323E+01   -0.14221E+01 22290   0.778E+01    0.131E+01
DAV:   9    -0.345984941943E+03    0.15323E+01   -0.11728E+01 20570   0.861E+01    0.672E+00
DAV:  10    -0.346755206016E+03   -0.77026E+00   -0.70372E+00 22800   0.235E+01    0.496E+00
DAV:  11    -0.346772253650E+03   -0.17048E-01   -0.10301E+00 21950   0.162E+01    0.224E+00
DAV:  12    -0.346829632346E+03   -0.57379E-01   -0.17782E-01 22390   0.117E+01    0.863E-01
DAV:  13    -0.346831150419E+03   -0.15181E-02   -0.50437E-02 22330   0.515E+00    0.719E-01
DAV:  14    -0.346832398210E+03   -0.12478E-02   -0.24619E-02 21260   0.361E+00    0.393E-01
DAV:  15    -0.346832549783E+03   -0.15157E-03   -0.92161E-03 21820   0.859E-01    0.244E-01
DAV:  16    -0.346832430156E+03    0.11963E-03   -0.18658E-03 21990   0.611E-01    0.142E-01
DAV:  17    -0.346832268993E+03    0.16116E-03   -0.63831E-04 22210   0.501E-01    0.563E-02
DAV:  18    -0.346832249850E+03    0.19143E-04   -0.12853E-04 16730   0.327E-01    0.253E-02
DAV:  19    -0.346832239411E+03    0.10439E-04   -0.24139E-05 10130   0.105E-01    0.124E-02
DAV:  20    -0.346832257094E+03   -0.17683E-04   -0.11051E-04 16960   0.130E-01    0.177E-02
DAV:  21    -0.346832257048E+03    0.45948E-07   -0.57477E-06  9100   0.681E-02
   1 F= -.34683226E+03 E0= -.34683226E+03  d E =-.923166E-93  mag=    -0.0000
```

This is critic2's table, with the atoms in order of atomic number. Volumes are in bohr³, each of 0.14818 Å³. The last column has the valence electrons in each basin, and the columns cp, ncp and mult, which label the sites, aren't used. Nor are Pop and Lap, the sums of the whole density and its Laplacian, which the cusps spoil.

```
* Integrated atomic properties
# Integrable properties 1 to 4
# Id   cp   ncp   Name  Z   mult     Volume            Pop             Lap          electrons
  1    1    1      F    9   --   9.60472358E+01  9.81464017E+00  5.56219360E+00  7.83757403E+00
  2    2    2      F    9   --   9.17617874E+01  1.00498646E+01  6.16388055E+02  7.79716617E+00
  3    3    1      F    9   --   9.58155057E+01  9.81333705E+00  3.26340801E+01  7.83624907E+00
  4    4    3      F    9   --   9.33757329E+01  9.83546666E+00  2.06970631E+00  7.83197933E+00
  5    5    4      F    9   --   9.06080663E+01  9.77699609E+00  1.70064911E+01  7.79677871E+00
  6    6    3      F    9   --   9.33907153E+01  9.84414853E+00  1.77308775E+00  7.83245898E+00
  7    7    5      F    9   --   9.12064100E+01  9.79209079E+00 -3.81505812E-01  7.79857631E+00
  8    8    4      F    9   --   9.06079173E+01  9.77699228E+00  1.70087036E+01  7.79677012E+00
  9    9    3      F    9   --   9.33908595E+01  9.84414950E+00  1.76830493E+00  7.83246692E+00
  10   10   1      F    9   --   9.60473695E+01  9.81464001E+00  5.55636635E+00  7.83758327E+00
  11   11   6      F    9   --   9.96596664E+01  1.01498786E+01  6.75631839E+02  7.87555122E+00
  12   12   1      F    9   --   9.58156664E+01  9.81333660E+00  3.26296463E+01  7.83625830E+00
  13   13   5      F    9   --   9.12065226E+01  9.79209260E+00 -3.80946071E-01  7.79858429E+00
  14   14   3      F    9   --   9.33758396E+01  9.83546776E+00  2.06920131E+00  7.83198709E+00
  15   15   7      F    9   --   9.38091186E+01  9.87693775E+00  1.01657962E+01  7.83239294E+00
  16   16   5      F    9   --   9.11781576E+01  9.79788045E+00  5.26683742E+00  7.79855090E+00
  17   17   7      F    9   --   9.38093182E+01  9.87693830E+00  1.01723045E+01  7.83240128E+00
  18   18   5      F    9   --   9.11780075E+01  9.79787836E+00  5.26338853E+00  7.79854288E+00
  19   19   8      Mg   12  --   3.14918344E+01  1.01301509E+01 -1.00115137E+00  2.81758765E-01
  20   20   8      Mg   12  --   3.14918447E+01  1.01301497E+01 -1.00110707E+00  2.81760987E-01
  21   21   9      Ni   28  --   5.75226937E+01  3.45997100E+01 -1.05733563E+01  1.65626048E+01
  22   22   9      Ni   28  --   5.75226298E+01  3.45997230E+01 -1.05745526E+01  1.65626045E+01
  23   23   10     Zn   30  --   5.91019664E+01  2.80378530E+01  2.30768154E+01  1.05143558E+01
  24   24   10     Zn   30  --   5.91019355E+01  2.80378473E+01  2.30734040E+01  1.05143571E+01
  25   25   11     Cs   55  --   2.04312582E+02  3.79008022E+02 -7.19188264E+02  8.08023127E+00
  26   26   12     Cs   55  --   2.06540385E+02  5.26224837E+01 -1.52821884E+00  8.08058103E+00
  27   27   12     Cs   55  --   2.06540093E+02  5.26224866E+01 -1.52537822E+00  8.08056749E+00
  28   28   13     Cs   55  --   2.05197607E+02  5.35395922E+01  1.80210420E+00  8.08115984E+00
  29   29   13     Cs   55  --   2.05197917E+02  5.35395900E+01  1.80298998E+00  8.08117270E+00
  30   30   14     Cs   55  --   2.06097368E+02  3.79004351E+02 -7.44566835E+02  8.07697706E+00
------------------------------------------------------------------------------------------------
  Sum                            3.21240275E+03  1.29317470E+03  8.90850060E-10  2.44000003E+02
```

critic2 took 4.5 s, reading the grids included, with 16 threads (Intel(R) Xeon(R) Processor).

The basins hold 244.001 of the cell's 244 valence electrons, and fill 476.03 of its 476.03 Å³. An atom's charge is the valence count that the calculation gives it, less the electrons N in its basin. Its radius is that of a sphere of the basin's volume.

The moments are sums of VASP's spin density in soft-edged spheres round the atoms, as large as can be without overlapping (radii Ni 0.91 Å). They miss the spin between the spheres, so they can lie below VASP's projected moments.

| Site | Atoms | Fractional position | Valence | N | Charge (e) | Volume (Å³) | Radius (Å) | Moment in a sphere (μB) |
| --- | --- | --- | --- | --- | --- | --- | --- | --- |
| Cs1 | 1 | 0.500 0.000 0.500 | 9 | 8.080 | +0.920 | 30.28 | 1.93 | 0.00 |
| Cs2 | 2 | 0.681 0.363 0.895 | 9 | 8.081 | +0.919 | 30.61 | 1.94 | 0.00, 0.00 |
| Cs3 | 2 | 0.183 0.366 0.393 | 9 | 8.081 | +0.919 | 30.41 | 1.94 | 0.00, 0.00 |
| Cs4 | 1 | 0.000 0.000 0.000 | 9 | 8.077 | +0.923 | 30.54 | 1.94 | 0.00 |
| Mg | 2 | 0.933 0.865 0.313 | 2 | 0.282 | +1.718 | 4.67 | 1.04 | 0.00, 0.00 |
| Zn | 2 | 0.566 0.131 0.191 | 12 | 10.514 | +1.486 | 8.76 | 1.28 | 0.00, 0.00 |
| Ni | 2 | 0.250 0.499 0.750 | 18 | 16.563 | +1.437 | 8.52 | 1.27 | +1.75, -1.75 |
| F1 | 4 | 0.754 0.000 0.253 | 7 | 7.837 | -0.837 | 14.22 | 1.50 | 0.00, 0.00, 0.00, 0.00 |
| F2 | 1 | 0.500 0.000 0.000 | 7 | 7.797 | -0.797 | 13.60 | 1.48 | 0.00 |
| F3 | 4 | 0.053 0.681 0.352 | 7 | 7.832 | -0.832 | 13.84 | 1.49 | -0.03, -0.03, +0.03, +0.03 |
| F4 | 2 | 0.338 0.676 0.635 | 7 | 7.797 | -0.797 | 13.43 | 1.47 | +0.03, -0.03 |
| F5 | 4 | 0.446 0.323 0.149 | 7 | 7.799 | -0.799 | 13.51 | 1.48 | -0.03, +0.03, +0.03, -0.03 |
| F6 | 1 | 0.000 0.000 0.500 | 7 | 7.876 | -0.876 | 14.77 | 1.52 | 0.00 |
| F7 | 2 | 0.841 0.682 0.139 | 7 | 7.832 | -0.832 | 13.90 | 1.49 | -0.03, +0.03 |

For an error bar the charges were found again in r²SCAN+U with lighter settings: 500 eV, a 2×2×1 mesh, a grid of 90×120×150 points and no rVV10.

```
* Integrated atomic properties
# Integrable properties 1 to 4
# Id   cp   ncp   Name  Z   mult     Volume            Pop             Lap          electrons
  1    1    1      F    9   --   9.59841605E+01  1.01199419E+01  1.10843163E+02  7.83761423E+00
  2    2    2      F    9   --   9.16244351E+01  1.02978101E+01 -9.96587154E+02  7.79736448E+00
  3    3    1      F    9   --   9.57246438E+01  1.01186651E+01  8.43290203E+01  7.83613330E+00
  4    4    3      F    9   --   9.33929934E+01  9.89391900E+00 -4.90007720E+00  7.83189413E+00
  5    5    4      F    9   --   9.06275799E+01  9.79526168E+00  1.70893773E+01  7.79731998E+00
  6    6    3      F    9   --   9.34066860E+01  9.81510572E+00 -1.31202934E+01  7.83237412E+00
  7    7    5      F    9   --   9.12221759E+01  9.75973490E+00  3.77941239E+00  7.79922657E+00
  8    8    4      F    9   --   9.06275799E+01  9.79526168E+00  1.70893773E+01  7.79731998E+00
  9    9    3      F    9   --   9.34066860E+01  9.81510572E+00 -1.31202934E+01  7.83237412E+00
  10   10   1      F    9   --   9.59841605E+01  1.01199419E+01  1.10843158E+02  7.83761423E+00
  11   11   6      F    9   --   9.95302438E+01  1.03971378E+01 -1.03739475E+03  7.87467976E+00
  12   12   1      F    9   --   9.57246438E+01  1.01186651E+01  8.43290213E+01  7.83613330E+00
  13   13   5      F    9   --   9.12221759E+01  9.75973490E+00  3.77941239E+00  7.79922657E+00
  14   14   3      F    9   --   9.33929934E+01  9.89391900E+00 -4.90007720E+00  7.83189413E+00
  15   15   7      F    9   --   9.38414609E+01  9.91410136E+00  2.73934339E+01  7.83244343E+00
  16   16   5      F    9   --   9.11879601E+01  9.77645990E+00 -1.28853206E+01  7.79916438E+00
  17   17   7      F    9   --   9.38414609E+01  9.91410136E+00  2.73934339E+01  7.83244343E+00
  18   18   5      F    9   --   9.11879601E+01  9.77645990E+00 -1.28853206E+01  7.79916438E+00
  19   19   8      Mg   12  --   3.16708715E+01  1.08950634E+01 -6.13942655E-02  2.82614335E-01
  20   20   8      Mg   12  --   3.16708715E+01  1.08950634E+01 -6.13935644E-02  2.82614335E-01
  21   21   9      Ni   28  --   5.75219489E+01  2.52410681E+01 -1.12483925E+00  1.65604714E+01
  22   22   9      Ni   28  --   5.75219489E+01  2.52410681E+01 -1.12483925E+00  1.65604714E+01
  23   23   10     Zn   30  --   5.91943076E+01  2.88012692E+01  2.45533135E+01  1.05117413E+01
  24   24   10     Zn   30  --   5.91943076E+01  2.88012692E+01  2.45533154E+01  1.05117413E+01
  25   25   11     Cs   55  --   2.04289291E+02  6.17674003E+02  7.79239080E+02  8.08140969E+00
  26   26   12     Cs   55  --   2.06490586E+02  5.23618434E+01  8.25737402E+00  8.08116968E+00
  27   27   12     Cs   55  --   2.06490586E+02  5.23618434E+01  8.25737401E+00  8.08116968E+00
  28   28   13     Cs   55  --   2.05169028E+02  5.28588504E+01  8.39815372E+00  8.08161544E+00
  29   29   13     Cs   55  --   2.05169028E+02  5.28588504E+01  8.39815372E+00  8.08161544E+00
  30   30   14     Cs   55  --   2.06089980E+02  6.17670089E+02  7.49640180E+02  8.07897844E+00
------------------------------------------------------------------------------------------------
  Sum                            3.21240275E+03  1.75474161E+03 -1.54705049E-09  2.43999997E+02
```

critic2 took 3.8 s, reading the grids included, with 16 threads (AMD EPYC).

Then they were found with those settings in the hybrid HSE06, with no U.

```
       N       E                     dE             d eps       ncg     rms          rms(c)
DAV:   1    -0.178300517948E+03   -0.17830E+03   -0.25836E+00  2880   0.440E+01    0.245E+01
DAV:   2    -0.178352464699E+03   -0.51947E-01   -0.46861E-01  3280   0.630E+00    0.259E+01
DAV:   3    -0.178352792080E+03   -0.32738E-03   -0.23686E-02  3200   0.330E+00    0.208E+01
DAV:   4    -0.178352383003E+03    0.40908E-03   -0.34968E-03  2160   0.115E+00    0.160E+01
DAV:   5    -0.178352079169E+03    0.30383E-03   -0.86158E-04  1200   0.404E-01    0.122E+01
DAV:   6    -0.178351886960E+03    0.19221E-03   -0.52575E-04  1200   0.398E-01    0.923E+00
DAV:   7    -0.178351804394E+03    0.82566E-04   -0.65527E-04  1200   0.335E-01    0.702E+00
DAV:   8    -0.178351777270E+03    0.27125E-04   -0.45385E-04  1200   0.341E-01    0.534E+00
DAV:   9    -0.178351793399E+03   -0.16129E-04   -0.46036E-04  1160   0.294E-01    0.410E+00
DAV:  10    -0.178351820273E+03   -0.26874E-04   -0.35073E-04  1100   0.291E-01    0.314E+00
DAV:  11    -0.178351850923E+03   -0.30650E-04   -0.29749E-04  1080   0.265E-01    0.244E+00
DAV:  12    -0.178351881039E+03   -0.30116E-04   -0.24212E-04  1080   0.248E-01    0.187E+00
DAV:  13    -0.178351906775E+03   -0.25736E-04   -0.18928E-04  1080   0.206E-01    0.146E+00
DAV:  14    -0.178351926279E+03   -0.19504E-04   -0.13509E-04  1080   0.205E-01
   1 F= -.17835193E+03 E0= -.17835193E+03  d E =-.531128E-37  mag=     0.0000
```

```
* Integrated atomic properties
# Integrable properties 1 to 4
# Id   cp   ncp   Name  Z   mult     Volume            Pop             Lap          electrons
  1    1    1      F    9   --   9.62424171E+01  1.01255156E+01  1.19112421E+02  7.84307650E+00
  2    2    2      F    9   --   9.20567801E+01  1.03070244E+01 -1.02456955E+03  7.80633485E+00
  3    3    1      F    9   --   9.59718407E+01  1.01242649E+01  8.64034701E+01  7.84162029E+00
  4    4    3      F    9   --   9.35322918E+01  9.89781956E+00 -4.79122799E+00  7.83586377E+00
  5    5    4      F    9   --   9.09074342E+01  9.80303934E+00  1.60364475E+01  7.80506007E+00
  6    6    3      F    9   --   9.35494503E+01  9.81906144E+00 -1.33548659E+01  7.83637954E+00
  7    7    5      F    9   --   9.14960699E+01  9.76765161E+00  3.70968974E+00  7.80684267E+00
  8    8    4      F    9   --   9.09074396E+01  9.80304005E+00  1.60371929E+01  7.80506010E+00
  9    9    3      F    9   --   9.35494985E+01  9.81906213E+00 -1.33555494E+01  7.83637972E+00
  10   10   1      F    9   --   9.62424012E+01  1.01255158E+01  1.19112425E+02  7.84307628E+00
  11   11   6      F    9   --   9.96351894E+01  1.03988925E+01 -1.05184952E+03  7.87679321E+00
  12   12   1      F    9   --   9.59718343E+01  1.01242649E+01  8.64038332E+01  7.84162029E+00
  13   13   5      F    9   --   9.14960711E+01  9.76765239E+00  3.70995769E+00  7.80684307E+00
  14   14   3      F    9   --   9.35323205E+01  9.89782013E+00 -4.79131137E+00  7.83586382E+00
  15   15   7      F    9   --   9.39804088E+01  9.91820279E+00  2.66435861E+01  7.83629859E+00
  16   16   5      F    9   --   9.14628242E+01  9.78437969E+00 -1.03754338E+01  7.80680302E+00
  17   17   7      F    9   --   9.39804509E+01  9.91820358E+00  2.66443018E+01  7.83629876E+00
  18   18   5      F    9   --   9.14628573E+01  9.78438059E+00 -1.03758579E+01  7.80680321E+00
  19   19   8      Mg   12  --   3.17381107E+01  1.08980607E+01  4.11696669E-02  2.85296544E-01
  20   20   8      Mg   12  --   3.17381142E+01  1.08980607E+01  4.11611428E-02  2.85296547E-01
  21   21   9      Ni   28  --   5.75058823E+01  2.52342755E+01 -1.17208351E+00  1.65534454E+01
  22   22   9      Ni   28  --   5.75059343E+01  2.52342773E+01 -1.17212904E+00  1.65534458E+01
  23   23   10     Zn   30  --   5.83849339E+01  2.87798807E+01  1.86881064E+01  1.04906212E+01
  24   24   10     Zn   30  --   5.83849598E+01  2.87798831E+01  1.86879974E+01  1.04906216E+01
  25   25   11     Cs   55  --   2.03833672E+02  6.17659503E+02  7.90370268E+02  8.07296592E+00
  26   26   12     Cs   55  --   2.06098230E+02  5.23528174E+01  7.46380506E+00  8.07245928E+00
  27   27   12     Cs   55  --   2.06098306E+02  5.23528156E+01  7.46555546E+00  8.07245966E+00
  28   28   13     Cs   55  --   2.04753216E+02  5.28494006E+01  8.13847538E+00  8.07322960E+00
  29   29   13     Cs   55  --   2.04753270E+02  5.28493985E+01  8.13821511E+00  8.07322983E+00
  30   30   14     Cs   55  --   2.05630545E+02  6.17656327E+02  7.72959455E+02  8.06990786E+00
------------------------------------------------------------------------------------------------
  Sum                            3.21240275E+03  1.75473049E+03  1.73395165E-09  2.43999997E+02
```

The error bar is the root of the sum of the squares of the two changes in each element's mean. It covers the settings and the choice between these two functionals, and not the choice of how to divide space.

| Element | First run (e) | Lighter settings (e) | HSE06 (e) | ± |
| --- | --- | --- | --- | --- |
| Cs | +0.920 | +0.919 | +0.928 | 0.009 |
| Mg | +1.718 | +1.717 | +1.715 | 0.003 |
| Zn | +1.486 | +1.488 | +1.509 | 0.021 |
| Ni | +1.437 | +1.439 | +1.447 | 0.007 |
| F | -0.822 | -0.822 | -0.828 | 0.006 |

Hirshfeld's rule divides space otherwise. It shares the density at each point among the atoms in proportion to their free, neutral densities, and usually gives smaller charges. Here it was applied to the smooth valence density of the first run.

```
* Integrated atomic properties
# Integrable properties 1 to 4
# Id   cp   ncp   Name  Z   mult     Volume            Pop             Lap          electrons
  1    1    1      F    9   --   6.13183374E+01  9.21382687E+00 -2.36301394E+00  7.23179669E+00
  2    2    2      F    9   --   6.12550312E+01  9.49927193E+00 -2.23119197E+00  7.24495781E+00
  3    3    1      F    9   --   6.13183609E+01  9.21382920E+00 -2.36186171E+00  7.23180404E+00
  4    4    3      F    9   --   6.15035607E+01  9.23891134E+00 -2.35575805E+00  7.23319363E+00
  5    5    4      F    9   --   6.13802704E+01  9.22174128E+00 -2.21467281E+00  7.24199876E+00
  6    6    3      F    9   --   6.15035901E+01  9.24706900E+00 -2.35601699E+00  7.23319349E+00
  7    7    5      F    9   --   6.17230439E+01  9.23823271E+00 -2.20528329E+00  7.24521415E+00
  8    8    4      F    9   --   6.13802704E+01  9.22173843E+00 -2.21466764E+00  7.24199487E+00
  9    9    3      F    9   --   6.15035901E+01  9.24706893E+00 -2.35601978E+00  7.23319678E+00
  10   10   1      F    9   --   6.13183374E+01  9.21382644E+00 -2.36301583E+00  7.23179959E+00
  11   11   6      F    9   --   6.14888922E+01  9.50379098E+00 -2.56748727E+00  7.22169887E+00
  12   12   1      F    9   --   6.13183609E+01  9.21382804E+00 -2.36186390E+00  7.23180679E+00
  13   13   5      F    9   --   6.17230439E+01  9.23823352E+00 -2.20528699E+00  7.24521759E+00
  14   14   3      F    9   --   6.15035607E+01  9.23891182E+00 -2.35576048E+00  7.23319689E+00
  15   15   7      F    9   --   6.17813338E+01  9.28186077E+00 -2.34982688E+00  7.23535353E+00
  16   16   5      F    9   --   6.17230575E+01  9.24404893E+00 -2.20602149E+00  7.24521195E+00
  17   17   7      F    9   --   6.17813338E+01  9.28185992E+00 -2.34983004E+00  7.23535727E+00
  18   18   5      F    9   --   6.17230575E+01  9.24404855E+00 -2.20601687E+00  7.24520903E+00
  19   19   8      Mg   12  --   1.07595646E+02  1.15424513E+01  5.01599515E+00  1.75404838E+00
  20   20   8      Mg   12  --   1.07595646E+02  1.15424475E+01  5.01599257E+00  1.75405506E+00
  21   21   9      Ni   28  --   1.04069379E+02  3.57369943E+01  3.78735451E+00  1.76750771E+01
  22   22   9      Ni   28  --   1.04069379E+02  3.57370083E+01  3.78735346E+00  1.76750730E+01
  23   23   10     Zn   30  --   1.05910561E+02  2.90261288E+01  3.36811678E+00  1.15110241E+01
  24   24   10     Zn   30  --   1.05910561E+02  2.90261224E+01  3.36811834E+00  1.15110296E+01
  25   25   11     Cs   55  --   2.43241295E+02  3.79567453E+02  2.66409441E+00  8.62335244E+00
  26   26   12     Cs   55  --   2.45790848E+02  5.31929546E+01  2.95881190E+00  8.64608353E+00
  27   27   12     Cs   55  --   2.45790848E+02  5.31929604E+01  2.95881684E+00  8.64607301E+00
  28   28   13     Cs   55  --   2.43898345E+02  5.41073072E+01  2.96340995E+00  8.64239811E+00
  29   29   13     Cs   55  --   2.43898345E+02  5.41073017E+01  2.96340439E+00  8.64240798E+00
  30   30   14     Cs   55  --   2.47384868E+02  3.79593467E+02  2.77212760E+00  8.65717907E+00
------------------------------------------------------------------------------------------------
  Sum                            3.21240275E+03  1.29317470E+03 -1.26036159E-08  2.44000003E+02
```

critic2 took 18.9 s, reading the grids included, with 16 threads (Intel(R) Xeon(R) Processor).

| Element | Valence | Mean N | Hirshfeld charge (e) | Bader charge (e) |
| --- | --- | --- | --- | --- |
| Cs | 9 | 8.643 | +0.357 | +0.920 |
| Mg | 2 | 1.754 | +0.246 | +1.718 |
| Zn | 12 | 11.511 | +0.489 | +1.486 |
| Ni | 18 | 17.675 | +0.325 | +1.437 |
| F | 7 | 7.237 | -0.237 | -0.822 |

The nominal charges are oxidation states that were assumed with the composition, and not calculated, so they need not be this structure's. Against them the mean Bader charges are Cs +0.92 for +1 (92%), Mg +1.72 for +2 (86%), Zn +1.49 for +2 (74%), Ni +1.44 for +2 (72%) and F -0.82 for -1 (82%).

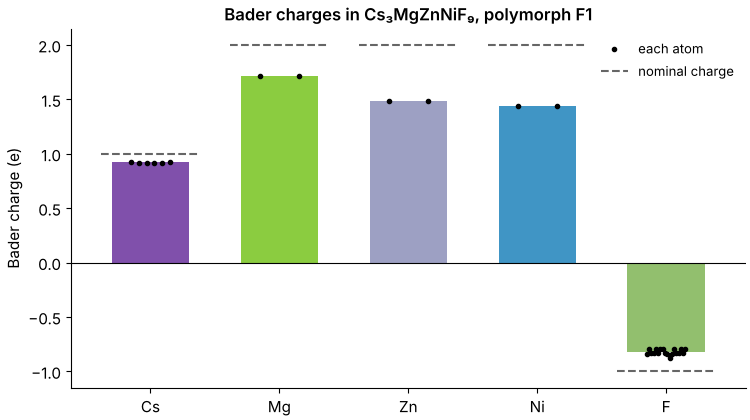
Ordering F1-8 (C2/m). The Bader charge of each atom (dots) and each element's mean (bars), with the assumed nominal charges (dashed).

Neighbours are pairs with no third atom in the sphere that they span, and within 1.2 times either atom's nearest distance, with each distance scaled by the two covalent radii. A contact with under a fifth of the density of the densest one between the same elements is left out, as is one whose line dips twice. Along each pair's straight line the density of all electrons was interpolated, and its least value found. That lies close to the bond critical point of an unbent bond. It is low where closed shells touch, and higher where electrons are shared. Its place divides the distance into two radii.

| Pair | Distance (Å) | In the cell | Least density (e/Å³) | First radius (Å) | Second radius (Å) |
| --- | --- | --- | --- | --- | --- |
| Ni–F5 | 2.004 | 4 | 0.456 | 0.96 | 1.04 |
| Ni–F7 | 2.004 | 2 | 0.460 | 0.96 | 1.04 |
| Ni–F3 | 2.007 | 4 | 0.455 | 0.96 | 1.04 |
| Ni–F4 | 2.008 | 2 | 0.452 | 0.96 | 1.04 |
| Zn–F1 | 2.034 | 4 | 0.445 | 1.00 | 1.04 |
| Zn–F2 | 2.035 | 2 | 0.442 | 1.00 | 1.04 |
| Zn–F4 | 2.067 | 2 | 0.422 | 1.01 | 1.05 |
| Zn–F5 | 2.084 | 4 | 0.405 | 1.02 | 1.06 |
| Mg–F1 | 1.999 | 4 | 0.274 | 0.88 | 1.12 |
| Mg–F6 | 2.001 | 2 | 0.276 | 0.88 | 1.12 |
| Mg–F3 | 2.017 | 4 | 0.272 | 0.89 | 1.13 |
| Mg–F7 | 2.030 | 2 | 0.262 | 0.89 | 1.14 |
| Zn–Ni | 2.724 | 2 | 0.159 | 1.33 | 1.39 |
| Mg–Ni | 2.691 | 2 | 0.119 | 1.10 | 1.59 |
| Cs1–F1 | 3.040 | 4 | 0.095 | 1.70 | 1.34 |
| Cs3–F4 | 3.042 | 2 | 0.091 | 1.70 | 1.34 |
| Cs1–F6 | 3.052 | 2 | 0.093 | 1.71 | 1.34 |
| Cs4–F2 | 3.052 | 2 | 0.092 | 1.71 | 1.34 |
| Cs4–F1 | 3.064 | 4 | 0.090 | 1.72 | 1.35 |
| Cs3–F5 | 3.065 | 4 | 0.089 | 1.72 | 1.35 |
| Cs2–F5 | 3.069 | 4 | 0.086 | 1.72 | 1.35 |
| Cs2–F5 | 3.074 | 4 | 0.088 | 1.72 | 1.35 |
| Cs3–F4 | 3.076 | 4 | 0.087 | 1.72 | 1.35 |
| Cs3–F3 | 3.079 | 4 | 0.084 | 1.72 | 1.35 |
| Cs2–F7 | 3.083 | 4 | 0.086 | 1.73 | 1.36 |
| Cs3–F3 | 3.083 | 4 | 0.086 | 1.73 | 1.36 |
| Cs2–F3 | 3.093 | 4 | 0.084 | 1.73 | 1.36 |
| Cs1–F3 | 3.101 | 4 | 0.080 | 1.74 | 1.36 |
| Cs2–F7 | 3.107 | 2 | 0.080 | 1.74 | 1.37 |
| Cs4–F7 | 3.107 | 2 | 0.078 | 1.74 | 1.37 |
| Cs1–F4 | 3.112 | 2 | 0.077 | 1.74 | 1.37 |
| Cs4–F5 | 3.117 | 4 | 0.076 | 1.75 | 1.37 |
| Cs2–F2 | 3.199 | 2 | 0.068 | 1.79 | 1.41 |
| Cs3–F1 | 3.199 | 4 | 0.068 | 1.79 | 1.41 |
| Cs2–F1 | 3.226 | 4 | 0.065 | 1.81 | 1.42 |
| Cs3–F6 | 3.227 | 2 | 0.065 | 1.81 | 1.42 |
| Cs3–Ni | 3.656 | 4 | 0.047 | 1.94 | 1.72 |
| Cs2–Ni | 3.663 | 2 | 0.046 | 1.94 | 1.72 |
| Cs1–Zn | 3.628 | 2 | 0.045 | 1.96 | 1.67 |
| Cs2–Zn | 3.644 | 2 | 0.040 | 1.97 | 1.68 |
| Cs4–Zn | 3.668 | 4 | 0.043 | 1.98 | 1.69 |
| Cs3–Mg | 3.690 | 2 | 0.032 | 2.10 | 1.59 |
| Cs3–Cs3 | 4.051 | 2 | 0.028 | 2.03 | 2.03 |
| Cs2–Cs3 | 4.054 | 2 | 0.028 | 2.03 | 2.03 |
| Cs2–Cs2 | 4.058 | 2 | 0.028 | 2.03 | 2.03 |

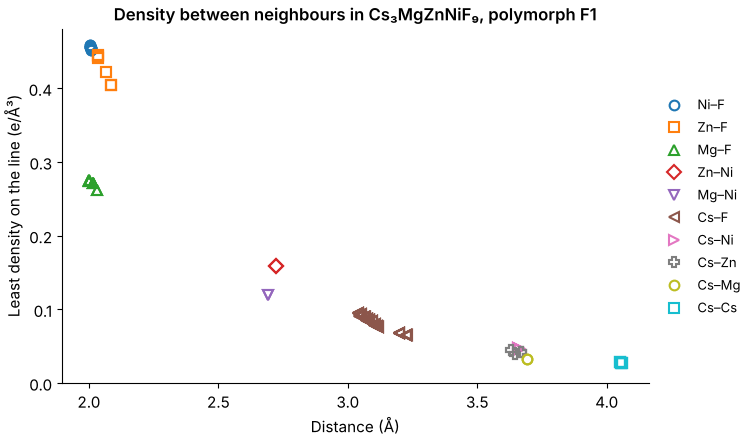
Ordering F1-8 (C2/m). The least electron density on the straight line between each pair of neighbours, against their distance.

This is the density in e/Å³ along the densest contact of each pair of elements, against the share of the way from the first atom to the second.

| Share | Ni–F, 2.00 Å | Zn–F, 2.03 Å | Mg–F, 2.00 Å | Zn–Ni, 2.72 Å | Mg–Ni, 2.69 Å | Cs–F, 3.04 Å | Cs–Ni, 3.66 Å | Cs–Zn, 3.63 Å | Cs–Mg, 3.69 Å | Cs–Cs, 4.05 Å |
| --- | --- | --- | --- | --- | --- | --- | --- | --- | --- | --- |
| 0.15 | 29.6 | 40.3 | 18 | 17.6 | 7.31 | 16.6 | 7.06 | 7.33 | 6.75 | 4.34 |
| 0.20 | 15.4 | 18 | 7.54 | 5.27 | 2.13 | 4.32 | 2.09 | 2.15 | 2.04 | 1.54 |
| 0.25 | 6.8 | 7.31 | 3.03 | 1.72 | 0.649 | 1.85 | 1.08 | 1.11 | 1.06 | 0.786 |
| 0.30 | 2.92 | 3.04 | 1.24 | 0.678 | 0.243 | 1.09 | 0.574 | 0.596 | 0.562 | 0.374 |
| 0.35 | 1.34 | 1.39 | 0.554 | 0.339 | 0.139 | 0.651 | 0.286 | 0.3 | 0.28 | 0.169 |
| 0.40 | 0.713 | 0.739 | 0.319 | 0.213 | 0.12 | 0.371 | 0.141 | 0.148 | 0.136 | 0.0754 |
| 0.45 | 0.491 | 0.496 | 0.277 | 0.167 | 0.126 | 0.209 | 0.0744 | 0.0777 | 0.0691 | 0.0381 |
| 0.50 | 0.466 | 0.446 | 0.338 | 0.159 | 0.145 | 0.126 | 0.0501 | 0.05 | 0.0417 | 0.0284 |
| 0.55 | 0.568 | 0.522 | 0.488 | 0.18 | 0.181 | 0.096 | 0.0485 | 0.0453 | 0.0327 | 0.0381 |
| 0.60 | 0.815 | 0.741 | 0.763 | 0.244 | 0.256 | 0.112 | 0.0638 | 0.0566 | 0.0331 | 0.0754 |
| 0.65 | 1.28 | 1.18 | 1.25 | 0.412 | 0.439 | 0.188 | 0.104 | 0.0873 | 0.0386 | 0.169 |
| 0.70 | 2.1 | 1.96 | 2.1 | 0.858 | 0.916 | 0.376 | 0.198 | 0.165 | 0.0513 | 0.374 |
| 0.75 | 3.52 | 3.34 | 3.56 | 2.14 | 2.28 | 0.833 | 0.481 | 0.391 | 0.1 | 0.786 |
| 0.80 | 5.88 | 5.65 | 5.95 | 6.12 | 6.46 | 1.94 | 1.51 | 1.23 | 0.363 | 1.54 |
| 0.85 | 9.28 | 9.05 | 9.41 | 18 | 18.7 | 4.5 | 5.96 | 5.3 | 1.85 | 4.34 |

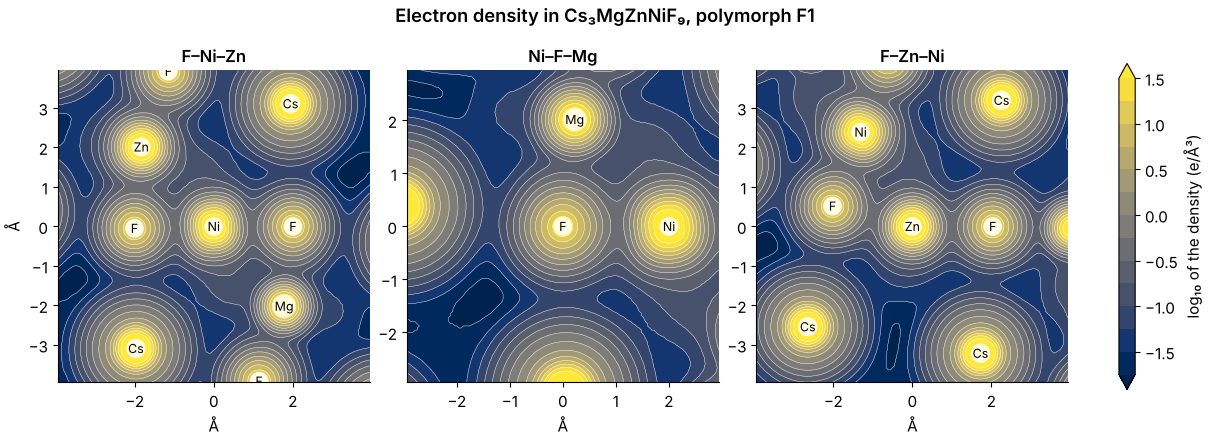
Ordering F1-8 (C2/m). The density of all electrons in planes through F–Ni–Zn, Ni–F–Mg and F–Zn–Ni, with contours a quarter of a decade apart. Atoms within 0.35 Å of a plane are labelled.

The electron localisation function, ELF, is near 1 where electrons pair, 0.5 in a uniform gas, and near 0 between closed shells. It was found from the smooth valence orbitals, as the mean of the two spins', on a grid of 40×50×64 points, so it is only qualitative near a nucleus, and means nothing inside the cores. These are its values along the same lines.

| Share | Ni–F | Zn–F | Mg–F | Zn–Ni | Mg–Ni | Cs–F | Cs–Ni | Cs–Zn | Cs–Mg | Cs–Cs |
| --- | --- | --- | --- | --- | --- | --- | --- | --- | --- | --- |
| 0.25 | 0.38 | 0.04 | 0.03 | 0.12 | 0.01 | 0.89 | 0.91 | 0.91 | 0.91 | 0.90 |
| 0.30 | 0.25 | 0.09 | 0.10 | 0.14 | 0.02 | 0.91 | 0.87 | 0.87 | 0.88 | 0.85 |
| 0.35 | 0.15 | 0.13 | 0.22 | 0.11 | 0.03 | 0.88 | 0.76 | 0.77 | 0.77 | 0.69 |
| 0.40 | 0.09 | 0.13 | 0.37 | 0.07 | 0.04 | 0.78 | 0.38 | 0.46 | 0.53 | 0.28 |
| 0.45 | 0.06 | 0.10 | 0.51 | 0.06 | 0.06 | 0.49 | 0.08 | 0.11 | 0.13 | 0.04 |
| 0.50 | 0.13 | 0.12 | 0.62 | 0.06 | 0.07 | 0.12 | 0.02 | 0.03 | 0.02 | 0.01 |
| 0.55 | 0.34 | 0.27 | 0.71 | 0.07 | 0.08 | 0.03 | 0.02 | 0.02 | 0.02 | 0.04 |
| 0.60 | 0.60 | 0.54 | 0.77 | 0.10 | 0.11 | 0.05 | 0.03 | 0.03 | 0.01 | 0.28 |
| 0.65 | 0.76 | 0.74 | 0.82 | 0.17 | 0.18 | 0.25 | 0.07 | 0.05 | 0.02 | 0.69 |
| 0.70 | 0.82 | 0.81 | 0.83 | 0.29 | 0.30 | 0.58 | 0.13 | 0.08 | 0.01 | 0.85 |
| 0.75 | 0.82 | 0.82 | 0.83 | 0.42 | 0.43 | 0.77 | 0.25 | 0.14 | 0.01 | 0.90 |

| Pair | Mean ELF where the density is least |
| --- | --- |
| Ni–F | 0.08 |
| Zn–F | 0.11 |
| Mg–F | 0.47 |
| Zn–Ni | 0.06 |
| Mg–Ni | 0.05 |
| Cs–F | 0.03 |
| Cs–Ni | 0.02 |
| Cs–Zn | 0.02 |
| Cs–Mg | 0.01 |
| Cs–Cs | 0.01 |

Only the outer shell of Mg counts in this ELF, which raises it beside that element even where a bond is ionic. A high value there doesn't show covalent bonding.

Its maxima above 0.6 that lie over 0.45 Å from every nucleus mark bonding pairs, lone pairs, or the closed outer shell of an anion or a cation. One this close to a heavy atom can lie inside its core. In a void with almost no density the function is unreliable. Those over 0.5 Å beyond the nearest atom's covalent radius aren't listed. This is the highest beside each site.

| Nearest site | ELF | Fractional position | Distance (Å) | Next nearest | Its distance (Å) |
| --- | --- | --- | --- | --- | --- |
| Cs2 | 0.91 | 0.575 0.400 0.938 | 0.90 | F7 | 2.46 |
| Cs3 | 0.91 | 0.075 0.400 0.438 | 0.90 | F4 | 2.44 |
| Cs4 | 0.91 | 0.925 0.060 0.969 | 0.89 | F1 | 2.44 |
| Cs1 | 0.91 | 0.450 0.920 0.422 | 0.91 | F3 | 2.46 |
| F4 | 0.85 | 0.250 0.660 0.609 | 0.56 | Ni | 2.18 |
| F5 | 0.85 | 0.625 0.660 0.828 | 0.54 | Ni | 2.22 |
| F3 | 0.85 | 0.450 0.320 0.672 | 0.53 | Ni | 2.27 |
| F7 | 0.85 | 0.125 0.340 0.906 | 0.55 | Ni | 2.28 |
| F2 | 0.85 | 0.425 0.020 0.000 | 0.54 | Zn | 2.07 |
| F1 | 0.84 | 0.725 0.040 0.719 | 0.56 | Mg | 2.00 |
| F6 | 0.84 | 0.950 0.040 0.484 | 0.57 | Mg | 2.02 |

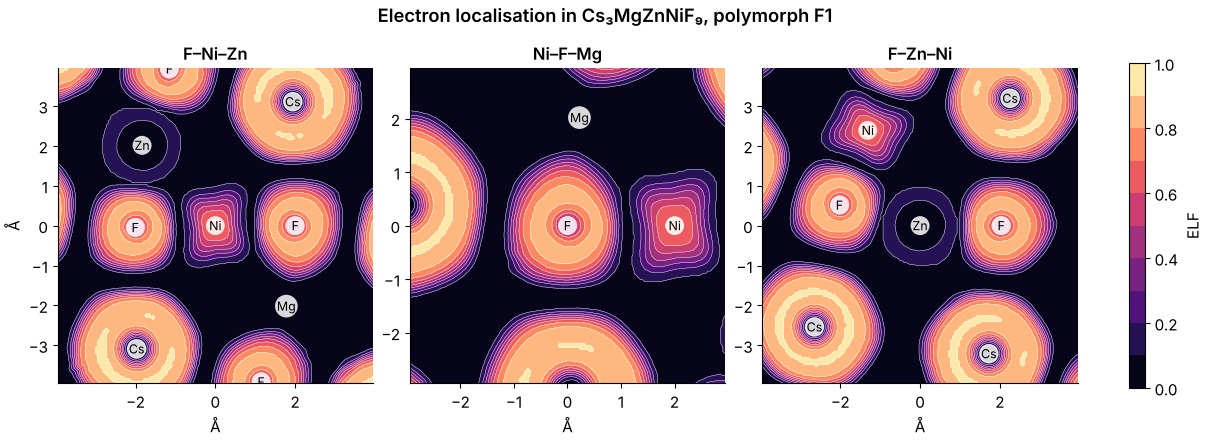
Ordering F1-8 (C2/m). The electron localisation function of the valence electrons in planes through F–Ni–Zn, Ni–F–Mg and F–Zn–Ni. Atoms within 0.35 Å of a plane are labelled, and values inside their cores mean nothing. Any specks or ragged edges where the density is low are numerical noise.

VASP averages an electron's electrostatic energy in the smooth density over a small sphere round each nucleus. Between atoms of one element, a lower energy tends to bind the core electrons more tightly. It isn't a core level, which also feels exchange and correlation, and the true shape of the atom's own shells inside its sphere. So calculated core levels can split by more or less. These are VASP's values in eV, with the atoms in order of atomic number.

```
 average (electrostatic) potential at core
       1-119.2169       2-119.3400       3-119.2168       4-118.8612       5-119.0053
       6-118.8612       7-118.9669       8-119.0053       9-118.8611      10-119.2169
      11-119.0596      12-119.2167      13-118.9669      14-118.8611      15-118.8413
      16-118.9670      17-118.8412      18-118.9670      19 -40.2485      20 -40.2483
      21 -90.6386      22 -90.6388      23 -69.8699      24 -69.8698      25 -74.0699
      26 -74.2056      27 -74.2056      28 -74.1524      29 -74.1524      30 -74.0896
```

| Site | Energy at the core (eV) | Below the element's mean (eV) | Madelung potential of the Bader charges (V) | Of the nominal charges (V) |
| --- | --- | --- | --- | --- |
| Cs1 | -74.070 | -0.08 | -8.10 | -9.24 |
| Cs2 | -74.206 | +0.06 | -7.87 | -8.76 |
| Cs3 | -74.152 | +0.01 | -7.92 | -8.87 |
| Cs4 | -74.090 | -0.06 | -8.17 | -9.18 |
| Mg | -40.248 | 0.00 | -18.47 | -21.62 |
| Zn | -69.870 | 0.00 | -16.24 | -20.85 |
| Ni | -90.639 | 0.00 | -15.70 | -20.61 |
| F1 | -119.217 | +0.20 | +9.62 | +11.63 |
| F2 | -119.340 | +0.32 | +8.90 | +11.69 |
| F3 | -118.861 | -0.15 | +9.35 | +11.45 |
| F4 | -119.005 | -0.01 | +8.66 | +11.44 |
| F5 | -118.967 | -0.05 | +8.62 | +11.39 |
| F6 | -119.060 | +0.04 | +10.32 | +11.53 |
| F7 | -118.841 | -0.17 | +9.30 | +11.41 |

The Madelung potentials are Ewald sums over point charges at the other nuclei. A higher one binds electrons more tightly, but it leaves out the atom's own charge and the shapes of its neighbours, so it need not follow small shifts. Their energy, E = ½ Σ qV, is -5.62 eV per atom with the Bader charges and -8.55 with the nominal ones.

### Ordering S5 (P21/m)

The cell has 30 atoms, and these vectors in Å, which fix the axes x, y and z and all fractional coordinates: a₁ = (0.0000, -6.1069, 0.0000); a₂ = (-8.1774, 0.0000, -0.0061); a₃ = (3.6241, 0.0000, -9.5399). The density is that of r²SCAN+rVV10 in VASP at 600 eV, on a 4×3×3 mesh of k-points, and is tabulated on a grid of 108×144×180 points. A Hubbard U − J of 2.6 eV on the d shell of Ni is added, as calculated in VASP for this composition, chosen within the range tried to match HSE06's moment, and the structure is kept as it was relaxed, without a U and with the relaxation's own spins. The spins are parallel, as in the relaxation, which need not be the lowest order.

```
       N       E                     dE             d eps       ncg     rms          rms(c)
DAV:   1     0.457869625901E+04    0.45787E+04   -0.11804E+05 15285   0.282E+03
DAV:   2     0.792300585377E+03   -0.37864E+04   -0.35368E+04 16755   0.102E+03
DAV:   3    -0.311647230627E+03   -0.11039E+04   -0.10635E+04 19455   0.502E+02
DAV:   4    -0.433141916122E+03   -0.12149E+03   -0.11875E+03 19395   0.205E+02
DAV:   5    -0.440590033181E+03   -0.74481E+01   -0.71661E+01 18870   0.452E+01
DAV:   6    -0.441270248430E+03   -0.68022E+00   -0.66313E+00 17370   0.118E+01    0.473E+01
DAV:   7    -0.349316797179E+03    0.91953E+02   -0.18074E+02 18195   0.155E+02    0.218E+01
DAV:   8    -0.347480363438E+03    0.18364E+01   -0.13897E+01 19230   0.722E+01    0.136E+01
DAV:   9    -0.346126873296E+03    0.13535E+01   -0.10090E+01 17325   0.829E+01    0.688E+00
DAV:  10    -0.346780941431E+03   -0.65407E+00   -0.53686E+00 19785   0.239E+01    0.471E+00
DAV:  11    -0.346785933288E+03   -0.49919E-02   -0.95234E-01 18660   0.167E+01    0.217E+00
DAV:  12    -0.346827796730E+03   -0.41863E-01   -0.15660E-01 18855   0.994E+00    0.821E-01
DAV:  13    -0.346828201403E+03   -0.40467E-03   -0.47009E-02 18825   0.542E+00    0.639E-01
DAV:  14    -0.346829211292E+03   -0.10099E-02   -0.16954E-02 18135   0.299E+00    0.333E-01
DAV:  15    -0.346829555486E+03   -0.34419E-03   -0.55575E-03 18480   0.630E-01    0.244E-01
DAV:  16    -0.346829292179E+03    0.26331E-03   -0.17316E-03 18885   0.575E-01    0.135E-01
DAV:  17    -0.346829154041E+03    0.13814E-03   -0.36834E-04 19260   0.593E-01    0.461E-02
DAV:  18    -0.346829151297E+03    0.27441E-05   -0.14699E-04 18465   0.219E-01    0.253E-02
DAV:  19    -0.346829135760E+03    0.15537E-04   -0.42363E-06  8970   0.103E-01    0.125E-02
DAV:  20    -0.346829148218E+03   -0.12458E-04   -0.13405E-05  9000   0.928E-02    0.670E-03
DAV:  21    -0.346829154344E+03   -0.61263E-05   -0.12079E-05  8085   0.471E-02
   1 F= -.34682915E+03 E0= -.34682915E+03  d E =-.389588E-40  mag=     4.0002
```

This is critic2's table, with the atoms in order of atomic number. Volumes are in bohr³, each of 0.14818 Å³. The last column has the valence electrons in each basin, and the columns cp, ncp and mult, which label the sites, aren't used. Nor are Pop and Lap, the sums of the whole density and its Laplacian, which the cusps spoil.

```
* Integrated atomic properties
# Integrable properties 1 to 4
# Id   cp   ncp   Name  Z   mult     Volume            Pop             Lap          electrons
  1    1    1      F    9   --   9.58493773E+01  9.86409774E+00  1.80530401E+01  7.83583831E+00
  2    2    2      F    9   --   9.19582900E+01  1.00530563E+01 -7.64371545E-01  7.79917052E+00
  3    3    2      F    9   --   9.19582900E+01  1.00530563E+01 -7.64371546E-01  7.79917052E+00
  4    4    3      F    9   --   9.12456702E+01  9.80221494E+00 -3.18344979E+00  7.79752065E+00
  5    5    4      F    9   --   9.38451512E+01  9.83610631E+00  1.48158174E-01  7.83237816E+00
  6    6    4      F    9   --   9.38451512E+01  9.83610631E+00  1.48158174E-01  7.83237816E+00
  7    7    3      F    9   --   9.12456702E+01  9.80221494E+00 -3.18344979E+00  7.79752065E+00
  8    8    5      F    9   --   9.09075251E+01  9.76425833E+00  9.06443049E-02  7.79766494E+00
  9    9    4      F    9   --   9.38451512E+01  9.83610631E+00  1.48158174E-01  7.83237816E+00
  10   10   5      F    9   --   9.09075251E+01  9.76425833E+00  9.06443033E-02  7.79766494E+00
  11   11   5      F    9   --   9.09075251E+01  9.76425833E+00  9.06443037E-02  7.79766494E+00
  12   12   4      F    9   --   9.38451512E+01  9.83610631E+00  1.48158174E-01  7.83237816E+00
  13   13   5      F    9   --   9.09075251E+01  9.76425833E+00  9.06443053E-02  7.79766494E+00
  14   14   1      F    9   --   9.58493773E+01  9.86409774E+00  1.80530401E+01  7.83583831E+00
  15   15   6      F    9   --   1.00355210E+02  1.01520940E+01 -3.09385521E+00  7.87699055E+00
  16   16   6      F    9   --   1.00355210E+02  1.01520940E+01 -3.09385521E+00  7.87699055E+00
  17   17   7      F    9   --   9.35123629E+01  9.86254291E+00  2.06253011E+00  7.83135691E+00
  18   18   7      F    9   --   9.35123629E+01  9.86254291E+00  2.06253011E+00  7.83135691E+00
  19   19   8      Mg   12  --   3.16504876E+01  1.02210993E+01 -5.18536254E-01  2.80608961E-01
  20   20   8      Mg   12  --   3.16504876E+01  1.02210993E+01 -5.18536254E-01  2.80608961E-01
  21   21   9      Ni   28  --   5.78528944E+01  2.75792364E+01  2.73181275E+00  1.65646721E+01
  22   22   9      Ni   28  --   5.78528944E+01  2.75792364E+01  2.73181275E+00  1.65646721E+01
  23   23   10     Zn   30  --   5.89474153E+01  2.78232701E+01  1.56616098E+00  1.05151932E+01
  24   24   10     Zn   30  --   5.89474153E+01  2.78232701E+01  1.56616098E+00  1.05151932E+01
  25   25   11     Cs   55  --   2.05198465E+02  5.39793223E+01  8.74299121E-01  8.07774786E+00
  26   26   12     Cs   55  --   2.07053344E+02  6.51054767E+01 -1.92473352E+00  8.07943884E+00
  27   27   12     Cs   55  --   2.07053344E+02  6.51054767E+01 -1.92473362E+00  8.07943884E+00
  28   28   11     Cs   55  --   2.05198465E+02  5.39793223E+01  8.74299126E-01  8.07774786E+00
  29   29   13     Cs   55  --   2.04811429E+02  7.63159132E+01 -1.62805016E+01  8.08137676E+00
  30   30   13     Cs   55  --   2.04811429E+02  7.63159132E+01 -1.62805017E+01  8.08137676E+00
------------------------------------------------------------------------------------------------
  Sum                            3.21588060E+03  6.99918106E+02 -7.99609268E-11  2.44000002E+02
```

critic2 took 5.8 s, reading the grids included, with 16 threads (Intel(R) Xeon(R) Processor).

The basins hold 244.000 of the cell's 244 valence electrons, and fill 476.54 of its 476.54 Å³. An atom's charge is the valence count that the calculation gives it, less the electrons N in its basin. Its radius is that of a sphere of the basin's volume.

The moments are sums of VASP's spin density in soft-edged spheres round the atoms, as large as can be without overlapping (radii Ni 0.91 Å). They miss the spin between the spheres, so they can lie below VASP's projected moments.

| Site | Atoms | Fractional position | Valence | N | Charge (e) | Volume (Å³) | Radius (Å) | Moment in a sphere (μB) |
| --- | --- | --- | --- | --- | --- | --- | --- | --- |
| Cs1 | 2 | 0.750 0.251 0.752 | 9 | 8.078 | +0.922 | 30.41 | 1.94 | 0.00, 0.00 |
| Cs2 | 2 | 0.750 0.826 0.962 | 9 | 8.079 | +0.921 | 30.68 | 1.94 | 0.00, 0.00 |
| Cs3 | 2 | 0.250 0.326 0.462 | 9 | 8.081 | +0.919 | 30.35 | 1.94 | 0.00, 0.00 |
| Mg | 2 | 0.250 0.992 0.625 | 2 | 0.281 | +1.719 | 4.69 | 1.04 | 0.00, 0.00 |
| Zn | 2 | 0.750 0.497 0.131 | 12 | 10.515 | +1.485 | 8.74 | 1.28 | 0.00, 0.00 |
| Ni | 2 | 0.250 0.750 0.748 | 18 | 16.565 | +1.435 | 8.57 | 1.27 | +1.75, +1.75 |
| F1 | 2 | 0.250 0.246 0.745 | 7 | 7.836 | -0.836 | 14.20 | 1.50 | 0.00, 0.00 |
| F2 | 2 | 0.000 0.500 0.000 | 7 | 7.799 | -0.799 | 13.63 | 1.48 | 0.00, 0.00 |
| F3 | 2 | 0.750 0.225 0.049 | 7 | 7.798 | -0.798 | 13.52 | 1.48 | +0.03, +0.03 |
| F4 | 4 | 0.038 0.942 0.759 | 7 | 7.832 | -0.832 | 13.91 | 1.49 | +0.03, +0.03, +0.03, +0.03 |
| F5 | 4 | 0.466 0.560 0.736 | 7 | 7.798 | -0.798 | 13.47 | 1.48 | +0.03, +0.03, +0.03, +0.03 |
| F6 | 2 | 0.500 0.000 0.500 | 7 | 7.877 | -0.877 | 14.87 | 1.53 | 0.00, 0.00 |
| F7 | 2 | 0.250 0.729 0.546 | 7 | 7.831 | -0.831 | 13.86 | 1.49 | +0.03, +0.03 |

For an error bar the charges were found again in r²SCAN+U with lighter settings: 500 eV, a 2×2×1 mesh, a grid of 90×120×144 points and no rVV10.

```
* Integrated atomic properties
# Integrable properties 1 to 4
# Id   cp   ncp   Name  Z   mult     Volume            Pop             Lap          electrons
  1    1    1      F    9   --   9.58864022E+01  9.77653838E+00  5.38759364E-01  7.83672695E+00
  2    2    2      F    9   --   9.18719583E+01  1.03282582E+01  9.69915457E-01  7.79944225E+00
  3    3    2      F    9   --   9.18719583E+01  1.03282582E+01  9.69915457E-01  7.79944225E+00
  4    4    3      F    9   --   9.11848163E+01  9.80073721E+00 -1.55263826E+00  7.79757340E+00
  5    5    4      F    9   --   9.37678377E+01  9.80288409E+00 -4.99242807E-01  7.83201943E+00
  6    6    4      F    9   --   9.37678377E+01  9.80288409E+00 -4.99242807E-01  7.83201943E+00
  7    7    3      F    9   --   9.11848163E+01  9.80073721E+00 -1.55263826E+00  7.79757340E+00
  8    8    5      F    9   --   9.07978758E+01  9.91755206E+00  4.67748683E-01  7.79754203E+00
  9    9    4      F    9   --   9.37678377E+01  9.80288409E+00 -4.99242808E-01  7.83201943E+00
  10   10   5      F    9   --   9.07978758E+01  9.91755206E+00  4.67748683E-01  7.79754203E+00
  11   11   5      F    9   --   9.07978758E+01  9.91755206E+00  4.67748683E-01  7.79754203E+00
  12   12   4      F    9   --   9.37678377E+01  9.80288409E+00 -4.99242806E-01  7.83201943E+00
  13   13   5      F    9   --   9.07978758E+01  9.91755206E+00  4.67748683E-01  7.79754203E+00
  14   14   1      F    9   --   9.58864022E+01  9.77653838E+00  5.38759364E-01  7.83672695E+00
  15   15   6      F    9   --   1.00222505E+02  1.04260412E+01  2.17598882E+00  7.87576079E+00
  16   16   6      F    9   --   1.00222505E+02  1.04260412E+01  2.17598882E+00  7.87576079E+00
  17   17   7      F    9   --   9.34174639E+01  9.76133298E+00  1.76412841E-01  7.83051010E+00
  18   18   7      F    9   --   9.34174639E+01  9.76133298E+00  1.76412841E-01  7.83051010E+00
  19   19   8      Mg   12  --   3.18675793E+01  1.02238976E+01  1.38149784E-01  2.81900560E-01
  20   20   8      Mg   12  --   3.18675793E+01  1.02238976E+01  1.38149784E-01  2.81900560E-01
  21   21   9      Ni   28  --   5.78514057E+01  2.56403135E+01 -3.03965181E-01  1.65620196E+01
  22   22   9      Ni   28  --   5.78514057E+01  2.56403135E+01 -3.03965181E-01  1.65620196E+01
  23   23   10     Zn   30  --   5.91237953E+01  2.73385514E+01 -5.79345508E-01  1.05132503E+01
  24   24   10     Zn   30  --   5.91237953E+01  2.73385514E+01 -5.79345508E-01  1.05132503E+01
  25   25   11     Cs   55  --   2.05349308E+02  5.21520650E+01  1.67453467E+00  8.08079757E+00
  26   26   12     Cs   55  --   2.07150219E+02  5.16051505E+01 -1.86672975E+00  8.08065320E+00
  27   27   12     Cs   55  --   2.07150219E+02  5.16051505E+01 -1.86672976E+00  8.08065320E+00
  28   28   11     Cs   55  --   2.05349308E+02  5.21520650E+01  1.67453467E+00  8.08079757E+00
  29   29   13     Cs   55  --   2.04883418E+02  5.15654831E+01 -1.30809398E+00  8.08224658E+00
  30   30   13     Cs   55  --   2.04883418E+02  5.15654831E+01 -1.30809398E+00  8.08224658E+00
------------------------------------------------------------------------------------------------
  Sum                            3.21588060E+03  6.16118483E+02 -1.31599176E-11  2.44000008E+02
```

critic2 took 2.8 s, reading the grids included, with 16 threads (Intel(R) Xeon(R) Processor).

Then they were found with those settings in the hybrid HSE06, with no U.

```
       N       E                     dE             d eps       ncg     rms          rms(c)
DAV:   1    -0.178300913323E+03   -0.17830E+03   -0.25480E+00  3615   0.456E+01    0.216E+01
DAV:   2    -0.178362732484E+03   -0.61819E-01   -0.57478E-01  4290   0.743E+00    0.263E+01
DAV:   3    -0.178363955637E+03   -0.12232E-02   -0.28183E-02  3930   0.353E+00    0.207E+01
DAV:   4    -0.178363592276E+03    0.36336E-03   -0.32155E-03  2910   0.130E+00    0.166E+01
DAV:   5    -0.178363296267E+03    0.29601E-03   -0.76380E-04  1560   0.460E-01    0.127E+01
DAV:   6    -0.178363117280E+03    0.17899E-03   -0.53296E-04  1500   0.420E-01    0.963E+00
DAV:   7    -0.178363033455E+03    0.83825E-04   -0.56999E-04  1470   0.382E-01    0.729E+00
DAV:   8    -0.178363000367E+03    0.33089E-04   -0.45418E-04  1470   0.411E-01    0.554E+00
DAV:   9    -0.178363021316E+03   -0.20949E-04   -0.53856E-04  1440   0.325E-01    0.423E+00
DAV:  10    -0.178363047685E+03   -0.26369E-04   -0.35012E-04  1440   0.345E-01    0.323E+00
DAV:  11    -0.178363080741E+03   -0.33056E-04   -0.33634E-04  1440   0.300E-01    0.248E+00
DAV:  12    -0.178363111994E+03   -0.31253E-04   -0.25622E-04  1440   0.294E-01    0.191E+00
DAV:  13    -0.178363140351E+03   -0.28357E-04   -0.21782E-04  1440   0.248E-01    0.148E+00
DAV:  14    -0.178363162257E+03   -0.21906E-04   -0.15924E-04  1440   0.245E-01
   1 F= -.17836316E+03 E0= -.17836316E+03  d E =-.767612E-61  mag=     4.0000
```

```
* Integrated atomic properties
# Integrable properties 1 to 4
# Id   cp   ncp   Name  Z   mult     Volume            Pop             Lap          electrons
  1    1    1      F    9   --   9.61587841E+01  9.78242019E+00  5.43768758E-01  7.84252896E+00
  2    2    2      F    9   --   9.22702852E+01  1.03372066E+01  9.12198799E-01  7.80838483E+00
  3    3    2      F    9   --   9.22704834E+01  1.03372087E+01  9.12109879E-01  7.80838552E+00
  4    4    3      F    9   --   9.14594781E+01  9.80868721E+00 -1.71695082E+00  7.80517552E+00
  5    5    4      F    9   --   9.39156470E+01  9.80692703E+00 -5.07300926E-01  7.83588034E+00
  6    6    4      F    9   --   9.39156096E+01  9.80692930E+00 -5.07314482E-01  7.83588202E+00
  7    7    3      F    9   --   9.14595002E+01  9.80868804E+00 -1.71729549E+00  7.80517741E+00
  8    8    5      F    9   --   9.10701126E+01  9.92533050E+00  4.19649843E-01  7.80522918E+00
  9    9    4      F    9   --   9.39157781E+01  9.80693000E+00 -5.07339076E-01  7.83588359E+00
  10   10   5      F    9   --   9.10699899E+01  9.92532905E+00  4.19663064E-01  7.80522636E+00
  11   11   5      F    9   --   9.10700547E+01  9.92532898E+00  4.19655844E-01  7.80522463E+00
  12   12   4      F    9   --   9.39157426E+01  9.80692985E+00 -5.07350246E-01  7.83588364E+00
  13   13   5      F    9   --   9.10702195E+01  9.92532998E+00  4.19617807E-01  7.80522848E+00
  14   14   1      F    9   --   9.61586379E+01  9.78241769E+00  5.43819410E-01  7.84252608E+00
  15   15   6      F    9   --   1.00315578E+02  1.04276934E+01  2.10033612E+00  7.87777982E+00
  16   16   6      F    9   --   1.00315665E+02  1.04276942E+01  2.10030803E+00  7.87778096E+00
  17   17   7      F    9   --   9.35661340E+01  9.76509581E+00  3.59579948E-01  7.83432155E+00
  18   18   7      F    9   --   9.35661091E+01  9.76509856E+00  3.59467263E-01  7.83432117E+00
  19   19   8      Mg   12  --   3.19399382E+01  1.02268461E+01  1.09714268E-01  2.84472474E-01
  20   20   8      Mg   12  --   3.19399498E+01  1.02268461E+01  1.09713230E-01  2.84472546E-01
  21   21   9      Ni   28  --   5.78302625E+01  2.56335287E+01 -2.71526769E-01  1.65549376E+01
  22   22   9      Ni   28  --   5.78301957E+01  2.56335230E+01 -2.71514890E-01  1.65549394E+01
  23   23   10     Zn   30  --   5.83145694E+01  2.73173964E+01 -6.11183421E-01  1.04923427E+01
  24   24   10     Zn   30  --   5.83138009E+01  2.73173059E+01 -6.11232601E-01  1.04923264E+01
  25   25   11     Cs   55  --   2.04899199E+02  5.21431464E+01  1.65806588E+00  8.07224770E+00
  26   26   12     Cs   55  --   2.06750513E+02  5.15962516E+01 -1.69162964E+00  8.07182287E+00
  27   27   12     Cs   55  --   2.06750647E+02  5.15962504E+01 -1.69154646E+00  8.07182644E+00
  28   28   11     Cs   55  --   2.04899039E+02  5.21431484E+01  1.65825942E+00  8.07224761E+00
  29   29   13     Cs   55  --   2.04464522E+02  5.15559921E+01 -1.21682619E+00  8.07377835E+00
  30   30   13     Cs   55  --   2.04464151E+02  5.15560041E+01 -1.21691655E+00  8.07377412E+00
------------------------------------------------------------------------------------------------
  Sum                            3.21588060E+03  6.16117485E+02 -8.81406059E-12  2.44000008E+02
```

The error bar is the root of the sum of the squares of the two changes in each element's mean. It covers the settings and the choice between these two functionals, and not the choice of how to divide space.

| Element | First run (e) | Lighter settings (e) | HSE06 (e) | ± |
| --- | --- | --- | --- | --- |
| Cs | +0.920 | +0.919 | +0.927 | 0.009 |
| Mg | +1.719 | +1.718 | +1.716 | 0.003 |
| Zn | +1.485 | +1.487 | +1.508 | 0.021 |
| Ni | +1.435 | +1.438 | +1.445 | 0.008 |
| F | -0.822 | -0.822 | -0.828 | 0.006 |

Hirshfeld's rule divides space otherwise. It shares the density at each point among the atoms in proportion to their free, neutral densities, and usually gives smaller charges. Here it was applied to the smooth valence density of the first run.

```
* Integrated atomic properties
# Integrable properties 1 to 4
# Id   cp   ncp   Name  Z   mult     Volume            Pop             Lap          electrons
  1    1    1      F    9   --   6.13498382E+01  9.26481900E+00 -2.36542617E+00  7.23167448E+00
  2    2    2      F    9   --   6.11957719E+01  9.50022233E+00 -2.21257312E+00  7.24476282E+00
  3    3    2      F    9   --   6.11957719E+01  9.50022233E+00 -2.21257312E+00  7.24476282E+00
  4    4    3      F    9   --   6.17796982E+01  9.25058506E+00 -2.20699357E+00  7.24637196E+00
  5    5    4      F    9   --   6.17070984E+01  9.24043935E+00 -2.35379900E+00  7.23471609E+00
  6    6    4      F    9   --   6.17070984E+01  9.24043935E+00 -2.35379900E+00  7.23471609E+00
  7    7    3      F    9   --   6.17796982E+01  9.25058506E+00 -2.20699357E+00  7.24637196E+00
  8    8    5      F    9   --   6.15516208E+01  9.20927108E+00 -2.21178415E+00  7.24313812E+00
  9    9    4      F    9   --   6.17070984E+01  9.24043935E+00 -2.35379900E+00  7.23471609E+00
  10   10   5      F    9   --   6.15516208E+01  9.20927108E+00 -2.21178415E+00  7.24313812E+00
  11   11   5      F    9   --   6.15516208E+01  9.20927108E+00 -2.21178415E+00  7.24313812E+00
  12   12   4      F    9   --   6.17070984E+01  9.24043935E+00 -2.35379900E+00  7.23471609E+00
  13   13   5      F    9   --   6.15516208E+01  9.20927108E+00 -2.21178415E+00  7.24313812E+00
  14   14   1      F    9   --   6.13498382E+01  9.26481900E+00 -2.36542617E+00  7.23167448E+00
  15   15   6      F    9   --   6.16411322E+01  9.50511707E+00 -2.53833057E+00  7.22243789E+00
  16   16   6      F    9   --   6.16411322E+01  9.50511707E+00 -2.53833057E+00  7.22243789E+00
  17   17   7      F    9   --   6.15390088E+01  9.26587262E+00 -2.36220929E+00  7.23237754E+00
  18   18   7      F    9   --   6.15390088E+01  9.26587262E+00 -2.36220929E+00  7.23237754E+00
  19   19   8      Mg   12  --   1.07825869E+02  1.16283425E+01  4.94394663E+00  1.74695545E+00
  20   20   8      Mg   12  --   1.07825869E+02  1.16283425E+01  4.94394663E+00  1.74695545E+00
  21   21   9      Ni   28  --   1.04143108E+02  2.87144741E+01  3.83387410E+00  1.76751938E+01
  22   22   9      Ni   28  --   1.04143108E+02  2.87144741E+01  3.83387410E+00  1.76751938E+01
  23   23   10     Zn   30  --   1.05904687E+02  2.88154422E+01  3.37051184E+00  1.15159370E+01
  24   24   10     Zn   30  --   1.05904687E+02  2.88154422E+01  3.37051184E+00  1.15159370E+01
  25   25   11     Cs   55  --   2.45692129E+02  5.45545952E+01  2.94398025E+00  8.64048819E+00
  26   26   12     Cs   55  --   2.47081176E+02  6.56841845E+01  2.88745236E+00  8.65528796E+00
  27   27   12     Cs   55  --   2.47081176E+02  6.56841845E+01  2.88745236E+00  8.65528796E+00
  28   28   11     Cs   55  --   2.45692129E+02  5.45545952E+01  2.94398025E+00  8.64048819E+00
  29   29   13     Cs   55  --   2.43270443E+02  7.68759779E+01  2.83693385E+00  8.63280536E+00
  30   30   13     Cs   55  --   2.43270443E+02  7.68759779E+01  2.83693385E+00  8.63280536E+00
------------------------------------------------------------------------------------------------
  Sum                            3.21588060E+03  6.99918106E+02  1.43770373E-09  2.44000002E+02
```

critic2 took 24.3 s, reading the grids included, with 16 threads (Intel(R) Xeon(R) Processor).

| Element | Valence | Mean N | Hirshfeld charge (e) | Bader charge (e) |
| --- | --- | --- | --- | --- |
| Cs | 9 | 8.643 | +0.357 | +0.920 |
| Mg | 2 | 1.747 | +0.253 | +1.719 |
| Zn | 12 | 11.516 | +0.484 | +1.485 |
| Ni | 18 | 17.675 | +0.325 | +1.435 |
| F | 7 | 7.237 | -0.237 | -0.822 |

The nominal charges are oxidation states that were assumed with the composition, and not calculated, so they need not be this structure's. Against them the mean Bader charges are Cs +0.92 for +1 (92%), Mg +1.72 for +2 (86%), Zn +1.48 for +2 (74%), Ni +1.44 for +2 (72%) and F -0.82 for -1 (82%).

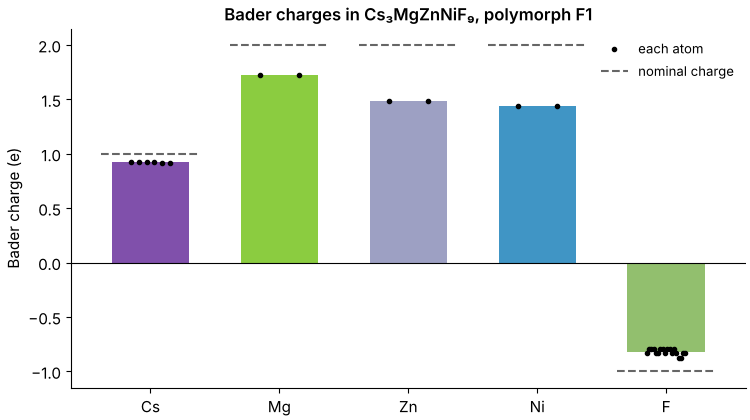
Ordering S5 (P21/m). The Bader charge of each atom (dots) and each element's mean (bars), with the assumed nominal charges (dashed).

Neighbours are pairs with no third atom in the sphere that they span, and within 1.2 times either atom's nearest distance, with each distance scaled by the two covalent radii. A contact with under a fifth of the density of the densest one between the same elements is left out, as is one whose line dips twice. Along each pair's straight line the density of all electrons was interpolated, and its least value found. That lies close to the bond critical point of an unbent bond. It is low where closed shells touch, and higher where electrons are shared. Its place divides the distance into two radii.

| Pair | Distance (Å) | In the cell | Least density (e/Å³) | First radius (Å) | Second radius (Å) |
| --- | --- | --- | --- | --- | --- |
| Ni–F4 | 2.003 | 4 | 0.459 | 0.96 | 1.04 |
| Ni–F3 | 2.005 | 2 | 0.456 | 0.96 | 1.04 |
| Ni–F7 | 2.006 | 2 | 0.456 | 0.96 | 1.04 |
| Ni–F5 | 2.008 | 4 | 0.451 | 0.96 | 1.04 |
| Zn–F2 | 2.031 | 4 | 0.445 | 1.00 | 1.04 |
| Zn–F1 | 2.033 | 2 | 0.446 | 1.00 | 1.04 |
| Zn–F5 | 2.069 | 4 | 0.420 | 1.01 | 1.06 |
| Zn–F3 | 2.087 | 2 | 0.403 | 1.02 | 1.06 |
| Mg–F1 | 2.000 | 2 | 0.273 | 0.88 | 1.12 |
| Mg–F6 | 2.006 | 4 | 0.272 | 0.88 | 1.12 |
| Mg–F7 | 2.015 | 2 | 0.273 | 0.89 | 1.13 |
| Mg–F4 | 2.031 | 4 | 0.262 | 0.89 | 1.14 |
| Zn–Ni | 2.721 | 2 | 0.160 | 1.33 | 1.39 |
| Mg–Ni | 2.694 | 2 | 0.119 | 1.10 | 1.59 |
| Cs1–F2 | 3.039 | 4 | 0.095 | 1.70 | 1.34 |
| Cs3–F5 | 3.043 | 4 | 0.090 | 1.70 | 1.34 |
| Cs1–F1 | 3.054 | 4 | 0.092 | 1.71 | 1.34 |
| Cs2–F3 | 3.059 | 2 | 0.088 | 1.71 | 1.35 |
| Cs1–F6 | 3.067 | 4 | 0.090 | 1.72 | 1.35 |
| Cs3–F5 | 3.069 | 4 | 0.088 | 1.72 | 1.35 |
| Cs2–F3 | 3.078 | 4 | 0.087 | 1.72 | 1.35 |
| Cs3–F4 | 3.078 | 4 | 0.087 | 1.72 | 1.35 |
| Cs2–F5 | 3.083 | 4 | 0.086 | 1.73 | 1.36 |
| Cs3–F7 | 3.083 | 4 | 0.086 | 1.73 | 1.36 |
| Cs2–F4 | 3.091 | 4 | 0.085 | 1.73 | 1.36 |
| Cs3–F7 | 3.091 | 2 | 0.082 | 1.73 | 1.36 |
| Cs1–F4 | 3.101 | 4 | 0.079 | 1.74 | 1.36 |
| Cs2–F4 | 3.107 | 4 | 0.080 | 1.74 | 1.37 |
| Cs1–F7 | 3.108 | 2 | 0.078 | 1.74 | 1.37 |
| Cs1–F3 | 3.113 | 2 | 0.077 | 1.74 | 1.37 |
| Cs1–F5 | 3.121 | 4 | 0.076 | 1.75 | 1.37 |
| Cs3–F1 | 3.181 | 2 | 0.071 | 1.78 | 1.40 |
| Cs2–F2 | 3.212 | 4 | 0.066 | 1.80 | 1.41 |
| Cs3–F6 | 3.216 | 4 | 0.067 | 1.80 | 1.42 |
| Cs2–F1 | 3.247 | 2 | 0.062 | 1.82 | 1.43 |
| Cs3–Ni | 3.658 | 2 | 0.047 | 1.94 | 1.72 |
| Cs1–Zn | 3.641 | 4 | 0.044 | 1.97 | 1.67 |
| Cs2–Zn | 3.668 | 2 | 0.039 | 1.98 | 1.69 |
| Cs1–Mg | 3.651 | 2 | 0.038 | 2.04 | 1.61 |
| Cs3–Mg | 3.670 | 2 | 0.032 | 2.09 | 1.58 |
| Cs3–Cs3 | 4.053 | 2 | 0.028 | 2.03 | 2.03 |
| Cs2–Cs3 | 4.055 | 2 | 0.028 | 2.03 | 2.03 |
| Cs2–Cs2 | 4.057 | 2 | 0.028 | 2.03 | 2.03 |

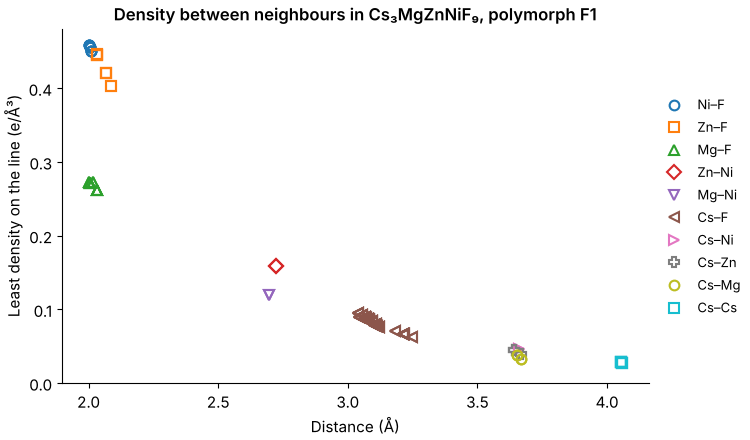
Ordering S5 (P21/m). The least electron density on the straight line between each pair of neighbours, against their distance.

This is the density in e/Å³ along the densest contact of each pair of elements, against the share of the way from the first atom to the second.

| Share | Ni–F, 2.00 Å | Zn–F, 2.03 Å | Mg–F, 2.02 Å | Zn–Ni, 2.72 Å | Mg–Ni, 2.69 Å | Cs–F, 3.04 Å | Cs–Ni, 3.66 Å | Cs–Zn, 3.64 Å | Cs–Mg, 3.65 Å | Cs–Cs, 4.06 Å |
| --- | --- | --- | --- | --- | --- | --- | --- | --- | --- | --- |
| 0.15 | 29.6 | 40.3 | 17.6 | 17.7 | 7.27 | 16.6 | 7.04 | 7.21 | 7.11 | 4.32 |
| 0.20 | 15.4 | 18.1 | 7.35 | 5.29 | 2.12 | 4.33 | 2.09 | 2.12 | 2.1 | 1.54 |
| 0.25 | 6.81 | 7.34 | 2.93 | 1.73 | 0.644 | 1.86 | 1.08 | 1.1 | 1.09 | 0.782 |
| 0.30 | 2.92 | 3.05 | 1.19 | 0.682 | 0.241 | 1.09 | 0.573 | 0.588 | 0.581 | 0.372 |
| 0.35 | 1.34 | 1.39 | 0.534 | 0.339 | 0.138 | 0.652 | 0.286 | 0.295 | 0.291 | 0.167 |
| 0.40 | 0.712 | 0.742 | 0.312 | 0.214 | 0.119 | 0.371 | 0.14 | 0.146 | 0.143 | 0.0747 |
| 0.45 | 0.491 | 0.498 | 0.275 | 0.168 | 0.125 | 0.209 | 0.0742 | 0.0761 | 0.0741 | 0.0376 |
| 0.50 | 0.466 | 0.448 | 0.338 | 0.16 | 0.144 | 0.126 | 0.05 | 0.0492 | 0.0462 | 0.0282 |
| 0.55 | 0.569 | 0.524 | 0.487 | 0.181 | 0.18 | 0.0953 | 0.0483 | 0.0447 | 0.0381 | 0.0377 |
| 0.60 | 0.816 | 0.743 | 0.759 | 0.245 | 0.255 | 0.111 | 0.0636 | 0.056 | 0.0394 | 0.0748 |
| 0.65 | 1.28 | 1.18 | 1.25 | 0.415 | 0.436 | 0.187 | 0.103 | 0.0863 | 0.0457 | 0.168 |
| 0.70 | 2.11 | 1.97 | 2.09 | 0.861 | 0.909 | 0.375 | 0.198 | 0.163 | 0.0592 | 0.372 |
| 0.75 | 3.53 | 3.34 | 3.54 | 2.15 | 2.26 | 0.833 | 0.482 | 0.385 | 0.111 | 0.783 |
| 0.80 | 5.88 | 5.66 | 5.95 | 6.15 | 6.42 | 1.95 | 1.51 | 1.21 | 0.39 | 1.54 |
| 0.85 | 9.28 | 9.05 | 9.46 | 18.1 | 18.6 | 4.52 | 5.95 | 5.21 | 1.95 | 4.32 |

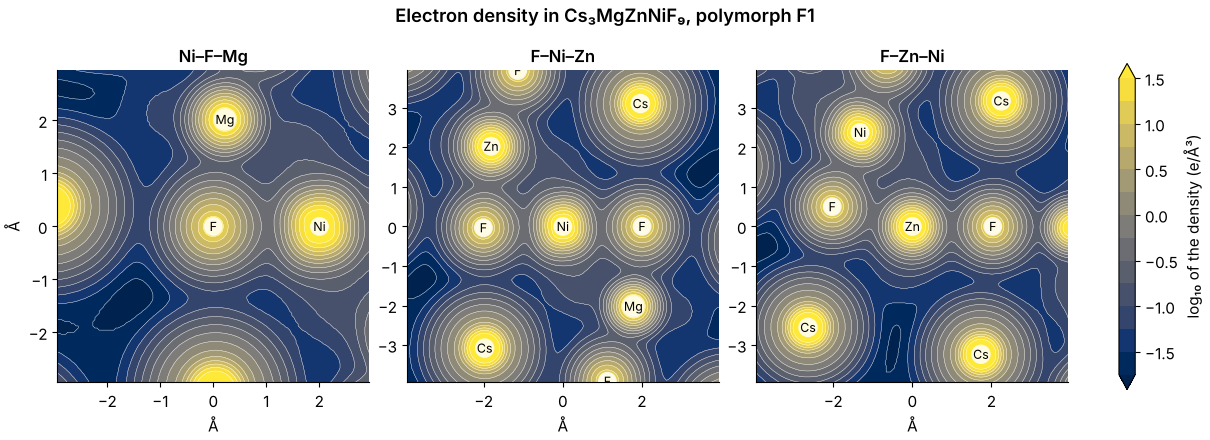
Ordering S5 (P21/m). The density of all electrons in planes through Ni–F–Mg, F–Ni–Zn and F–Zn–Ni, with contours a quarter of a decade apart. Atoms within 0.35 Å of a plane are labelled.

The electron localisation function, ELF, is near 1 where electrons pair, 0.5 in a uniform gas, and near 0 between closed shells. It was found from the smooth valence orbitals, as the mean of the two spins', on a grid of 40×50×64 points, so it is only qualitative near a nucleus, and means nothing inside the cores. These are its values along the same lines.

| Share | Ni–F | Zn–F | Mg–F | Zn–Ni | Mg–Ni | Cs–F | Cs–Ni | Cs–Zn | Cs–Mg | Cs–Cs |
| --- | --- | --- | --- | --- | --- | --- | --- | --- | --- | --- |
| 0.25 | 0.38 | 0.04 | 0.02 | 0.12 | 0.01 | 0.89 | 0.90 | 0.91 | 0.91 | 0.90 |
| 0.30 | 0.25 | 0.09 | 0.08 | 0.14 | 0.02 | 0.90 | 0.87 | 0.87 | 0.87 | 0.84 |
| 0.35 | 0.15 | 0.13 | 0.19 | 0.11 | 0.03 | 0.88 | 0.77 | 0.76 | 0.76 | 0.70 |
| 0.40 | 0.09 | 0.13 | 0.34 | 0.07 | 0.04 | 0.79 | 0.40 | 0.46 | 0.45 | 0.28 |
| 0.45 | 0.06 | 0.11 | 0.50 | 0.06 | 0.05 | 0.50 | 0.08 | 0.10 | 0.11 | 0.03 |
| 0.50 | 0.13 | 0.12 | 0.61 | 0.06 | 0.06 | 0.13 | 0.02 | 0.03 | 0.03 | 0.01 |
| 0.55 | 0.34 | 0.26 | 0.70 | 0.07 | 0.08 | 0.04 | 0.02 | 0.02 | 0.01 | 0.03 |
| 0.60 | 0.60 | 0.54 | 0.78 | 0.10 | 0.11 | 0.06 | 0.03 | 0.03 | 0.01 | 0.30 |
| 0.65 | 0.76 | 0.75 | 0.82 | 0.17 | 0.18 | 0.26 | 0.07 | 0.05 | 0.02 | 0.69 |
| 0.70 | 0.82 | 0.81 | 0.84 | 0.29 | 0.30 | 0.59 | 0.13 | 0.08 | 0.02 | 0.84 |
| 0.75 | 0.82 | 0.82 | 0.83 | 0.42 | 0.42 | 0.78 | 0.25 | 0.14 | 0.01 | 0.90 |

| Pair | Mean ELF where the density is least |
| --- | --- |
| Ni–F | 0.08 |
| Zn–F | 0.11 |
| Mg–F | 0.47 |
| Zn–Ni | 0.06 |
| Mg–Ni | 0.05 |
| Cs–F | 0.03 |
| Cs–Ni | 0.02 |
| Cs–Zn | 0.02 |
| Cs–Mg | 0.01 |
| Cs–Cs | 0.01 |

Only the outer shell of Mg counts in this ELF, which raises it beside that element even where a bond is ionic. A high value there doesn't show covalent bonding.

Its maxima above 0.6 that lie over 0.45 Å from every nucleus mark bonding pairs, lone pairs, or the closed outer shell of an anion or a cation. One this close to a heavy atom can lie inside its core. In a void with almost no density the function is unreliable. Those over 0.5 Å beyond the nearest atom's covalent radius aren't listed. This is the highest beside each site.

| Nearest site | ELF | Fractional position | Distance (Å) | Next nearest | Its distance (Å) |
| --- | --- | --- | --- | --- | --- |
| Cs2 | 0.91 | 0.125 0.120 0.016 | 0.87 | F3 | 2.43 |
| Cs3 | 0.91 | 0.625 0.620 0.516 | 0.87 | F7 | 2.44 |
| Cs1 | 0.91 | 0.350 0.760 0.188 | 0.89 | F2 | 2.48 |
| F3 | 0.85 | 0.325 0.800 0.984 | 0.56 | Zn | 2.34 |
| F5 | 0.85 | 0.550 0.580 0.750 | 0.54 | Ni | 2.31 |
| F4 | 0.85 | 0.450 0.080 0.250 | 0.56 | Ni | 2.29 |
| F7 | 0.85 | 0.825 0.300 0.484 | 0.56 | Mg | 2.30 |
| F2 | 0.85 | 0.450 0.520 0.047 | 0.54 | Zn | 2.06 |
| F1 | 0.84 | 0.825 0.740 0.281 | 0.56 | Zn | 2.09 |
| F6 | 0.84 | 0.475 0.040 0.469 | 0.55 | Mg | 1.90 |

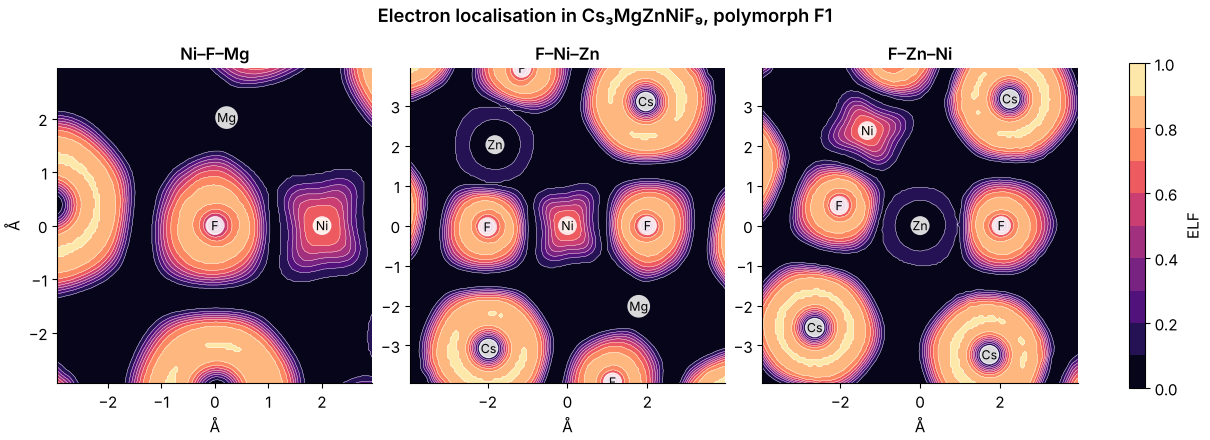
Ordering S5 (P21/m). The electron localisation function of the valence electrons in planes through Ni–F–Mg, F–Ni–Zn and F–Zn–Ni. Atoms within 0.35 Å of a plane are labelled, and values inside their cores mean nothing. Any specks or ragged edges where the density is low are numerical noise.

VASP averages an electron's electrostatic energy in the smooth density over a small sphere round each nucleus. Between atoms of one element, a lower energy tends to bind the core electrons more tightly. It isn't a core level, which also feels exchange and correlation, and the true shape of the atom's own shells inside its sphere. So calculated core levels can split by more or less. These are VASP's values in eV, with the atoms in order of atomic number.

```
 average (electrostatic) potential at core
       1-119.2257       2-119.3735       3-119.3735       4-118.9742       5-118.8393
       6-118.8393       7-118.9742       8-119.0159       9-118.8393      10-119.0159
      11-119.0159      12-118.8393      13-119.0159      14-119.2257      15-119.0387
      16-119.0387      17-118.8638      18-118.8638      19 -40.2547      20 -40.2547
      21 -90.6470      22 -90.6470      23 -69.8879      24 -69.8879      25 -74.0916
      26 -74.2275      27 -74.2275      28 -74.0916      29 -74.1539      30 -74.1539
```

| Site | Energy at the core (eV) | Below the element's mean (eV) | Madelung potential of the Bader charges (V) | Of the nominal charges (V) |
| --- | --- | --- | --- | --- |
| Cs1 | -74.092 | -0.07 | -8.14 | -9.20 |
| Cs2 | -74.228 | +0.07 | -7.87 | -8.73 |
| Cs3 | -74.154 | 0.00 | -7.92 | -8.90 |
| Mg | -40.255 | 0.00 | -18.50 | -21.61 |
| Zn | -69.888 | 0.00 | -16.21 | -20.85 |
| Ni | -90.647 | 0.00 | -15.69 | -20.61 |
| F1 | -119.226 | +0.20 | +9.62 | +11.63 |
| F2 | -119.374 | +0.35 | +8.96 | +11.75 |
| F3 | -118.974 | -0.05 | +8.62 | +11.42 |
| F4 | -118.839 | -0.18 | +9.29 | +11.39 |
| F5 | -119.016 | 0.00 | +8.66 | +11.45 |
| F6 | -119.039 | +0.02 | +10.27 | +11.47 |
| F7 | -118.864 | -0.16 | +9.32 | +11.42 |

The Madelung potentials are Ewald sums over point charges at the other nuclei. A higher one binds electrons more tightly, but it leaves out the atom's own charge and the shapes of its neighbours, so it need not follow small shifts. Their energy, E = ½ Σ qV, is -5.62 eV per atom with the Bader charges and -8.55 with the nominal ones.

### Ordering F1-200 (P1)

The cell has 60 atoms, and these vectors in Å, which fix the axes x, y and z and all fractional coordinates: a₁ = (8.1729, -0.0006, 0.0026); a₂ = (2.2773, 10.3194, 0.0003); a₃ = (3.6212, 1.0044, 11.2754). The density is that of r²SCAN+rVV10 in VASP at 600 eV, on a 3×3×2 mesh of k-points, and is tabulated on a grid of 144×180×200 points. A Hubbard U − J of 2.6 eV on the d shell of Ni is added, as calculated in VASP for this composition, chosen within the range tried to match HSE06's moment, and the structure is kept as it was relaxed, without a U and with the relaxation's own spins. The spins are parallel, as in the relaxation, which need not be the lowest order.

```
       N       E                     dE             d eps       ncg     rms          rms(c)
DAV:   1     0.117035563295E+05    0.11704E+05   -0.20124E+05 18435   0.296E+03
DAV:   2     0.348509773407E+04   -0.82185E+04   -0.74767E+04 20160   0.114E+03
DAV:   3     0.904843226566E+02   -0.33946E+04   -0.31873E+04 24615   0.710E+02
DAV:   4    -0.773220897315E+03   -0.86371E+03   -0.83308E+03 25200   0.373E+02
DAV:   5    -0.869213888172E+03   -0.95993E+02   -0.93050E+02 24990   0.146E+02
DAV:   6    -0.880975421495E+03   -0.11762E+02   -0.11238E+02 25200   0.695E+01    0.672E+01
DAV:   7    -0.705505366884E+03    0.17547E+03   -0.35622E+02 23565   0.166E+02    0.591E+01
DAV:   8    -0.695728362087E+03    0.97770E+01   -0.57472E+01 24360   0.146E+02    0.439E+01
DAV:   9    -0.691254970672E+03    0.44734E+01   -0.14608E+01 23850   0.931E+01    0.194E+01
DAV:  10    -0.692088982526E+03   -0.83401E+00   -0.81860E+00 24435   0.539E+01    0.134E+01
DAV:  11    -0.692425362673E+03   -0.33638E+00   -0.71004E+00 22575   0.537E+01    0.799E+00
DAV:  12    -0.693412317978E+03   -0.98696E+00   -0.64485E+00 25200   0.215E+01    0.493E+00
DAV:  13    -0.693446098517E+03   -0.33781E-01   -0.13302E+00 24675   0.144E+01    0.295E+00
DAV:  14    -0.693554936157E+03   -0.10884E+00   -0.23845E-01 23355   0.138E+01    0.116E+00
DAV:  15    -0.693565931618E+03   -0.10995E-01   -0.10703E-01 24975   0.599E+00    0.829E-01
DAV:  16    -0.693565744413E+03    0.18721E-03   -0.23064E-02 23640   0.240E+00    0.507E-01
DAV:  17    -0.693567251411E+03   -0.15070E-02   -0.97940E-03 24435   0.212E+00    0.291E-01
DAV:  18    -0.693567169595E+03    0.81817E-04   -0.24610E-03 24255   0.637E-01    0.126E-01
DAV:  19    -0.693566984838E+03    0.18476E-03   -0.77391E-04 22620   0.427E-01    0.740E-02
DAV:  20    -0.693566811429E+03    0.17341E-03   -0.13123E-04 14880   0.365E-01    0.321E-02
DAV:  21    -0.693566811770E+03   -0.34030E-06   -0.23902E-04 20580   0.185E-01    0.206E-02
DAV:  22    -0.693566810083E+03    0.16870E-05   -0.14635E-05 11025   0.800E-02
   1 F= -.69356681E+03 E0= -.69356681E+03  d E =-.120353E-12  mag=     8.0002
```

This is critic2's table, with the atoms in order of atomic number. Volumes are in bohr³, each of 0.14818 Å³. The last column has the valence electrons in each basin, and the columns cp, ncp and mult, which label the sites, aren't used. Nor are Pop and Lap, the sums of the whole density and its Laplacian, which the cusps spoil.

```
* Integrated atomic properties
# Integrable properties 1 to 4
# Id   cp   ncp   Name  Z   mult     Volume            Pop             Lap          electrons
  1    1    1      F    9   --   9.59759378E+01  9.82795212E+00  1.10538841E+00  7.83713530E+00
  2    2    2      F    9   --   9.60762892E+01  9.83825075E+00  6.29779111E-01  7.83725136E+00
  3    3    3      F    9   --   9.56418223E+01  9.84547851E+00  2.60800460E-01  7.83531974E+00
  4    4    4      F    9   --   9.33578290E+01  9.84668634E+00  3.54297786E+00  7.83119997E+00
  5    5    5      F    9   --   9.33567968E+01  9.92201031E+00  3.62579569E+00  7.83146869E+00
  6    6    6      F    9   --   9.09093465E+01  9.84493841E+00  2.00810657E+00  7.79466219E+00
  7    7    7      F    9   --   9.30483964E+01  9.82400625E+00  7.63580749E-01  7.83079726E+00
  8    8    8      F    9   --   9.06042977E+01  9.77806884E+00 -4.62092543E-01  7.79700560E+00
  9    9    9      F    9   --   9.06299165E+01  9.76963180E+00  2.09986620E+00  7.79884183E+00
  10   10   10     F    9   --   9.56150094E+01  9.82974884E+00 -7.61522817E-02  7.83653791E+00
  11   11   11     F    9   --   9.05844939E+01  9.82686526E+00  2.51538337E+00  7.80303390E+00
  12   12   12     F    9   --   9.55368875E+01  9.89399226E+00  4.48530298E-01  7.83526432E+00
  13   13   13     F    9   --   9.12540225E+01  9.81643279E+00  5.09396326E-01  7.79363792E+00
  14   14   14     F    9   --   9.39115743E+01  9.83478625E+00 -1.59227252E+00  7.83125065E+00
  15   15   15     F    9   --   9.36358523E+01  9.83238463E+00  9.87121592E-01  7.83333606E+00
  16   16   16     F    9   --   9.20346377E+01  9.76754398E+00  1.79599259E+00  7.79812985E+00
  17   17   17     F    9   --   9.09323439E+01  9.78777215E+00 -1.27807893E+01  7.79669423E+00
  18   18   18     F    9   --   9.38304323E+01  9.83169283E+00  2.29203470E+00  7.83313017E+00
  19   19   19     F    9   --   1.00315215E+02  9.99441918E+00  4.35480434E-01  7.87676356E+00
  20   20   20     F    9   --   1.00271087E+02  9.97366860E+00 -5.47535248E-01  7.87704538E+00
  21   21   21     F    9   --   9.45413223E+01  9.90287662E+00 -5.51526235E-02  7.83915950E+00
  22   22   22     F    9   --   9.32997549E+01  9.84070453E+00  4.67312875E+00  7.83159330E+00
  23   23   23     F    9   --   9.33110833E+01  9.83267668E+00  3.66285896E-02  7.83147454E+00
  24   24   24     F    9   --   9.33169263E+01  9.84185948E+00  3.32258002E+00  7.83351420E+00
  25   25   25     F    9   --   9.08340728E+01  9.76129180E+00  4.54856811E-01  7.79708664E+00
  26   26   26     F    9   --   9.32848761E+01  9.91653233E+00 -1.37169116E+00  7.83112223E+00
  27   27   27     F    9   --   9.17850832E+01  9.78788307E+00 -5.73989773E-01  7.79882065E+00
  28   28   28     F    9   --   9.04851735E+01  9.83697178E+00 -3.81159583E-01  7.80226127E+00
  29   29   29     F    9   --   9.55244498E+01  9.84849796E+00  1.80522568E+00  7.83620553E+00
  30   30   30     F    9   --   9.53119114E+01  9.88179401E+00  4.36688686E-01  7.83488218E+00
  31   31   31     F    9   --   9.34406064E+01  9.84372233E+00  7.11387217E-01  7.83128946E+00
  32   32   32     F    9   --   9.08004798E+01  9.76152811E+00 -2.22302771E+00  7.79403334E+00
  33   33   33     F    9   --   9.39567429E+01  9.82983457E+00 -4.44087589E-01  7.83312266E+00
  34   34   34     F    9   --   9.08489558E+01  9.76752392E+00  1.57195648E+00  7.79648319E+00
  35   35   35     F    9   --   9.19814136E+01  9.78138178E+00 -9.16616837E+00  7.79824375E+00
  36   36   36     F    9   --   9.10255218E+01  9.78885616E+00  2.50892914E+00  7.79845907E+00
  37   37   37     Mg   12  --   3.15786673E+01  1.01867937E+01  7.47673072E-01  2.81749468E-01
  38   38   38     Mg   12  --   3.16954589E+01  1.01153003E+01  8.71690703E-01  2.80684885E-01
  39   39   39     Mg   12  --   3.15518758E+01  1.01578811E+01  7.71260027E-01  2.81956347E-01
  40   40   40     Mg   12  --   3.14015540E+01  1.02402724E+01  5.48427144E-01  2.83146342E-01
  41   41   41     Ni   28  --   5.91413817E+01  2.58435510E+01  1.12714313E+00  1.65234845E+01
  42   42   42     Ni   28  --   5.78807275E+01  3.84348624E+01 -4.06178970E+00  1.65658154E+01
  43   43   43     Ni   28  --   5.77927634E+01  3.53700155E+01 -5.46188032E+00  1.65663709E+01
  44   44   44     Ni   28  --   5.82571677E+01  3.32145303E+01 -2.31030342E+00  1.65688780E+01
  45   45   45     Zn   30  --   5.91499583E+01  2.84238839E+01 -1.04261850E+00  1.05152242E+01
  46   46   46     Zn   30  --   5.74440166E+01  3.44855470E+01 -9.33551595E-01  1.05506134E+01
  47   47   47     Zn   30  --   5.93963662E+01  2.77295065E+01  3.58774707E-01  1.05148586E+01
  48   48   48     Zn   30  --   5.91218547E+01  2.78754713E+01 -2.80632493E-01  1.05157376E+01
  49   49   49     Cs   55  --   2.05995862E+02  5.33449839E+01  1.14590923E+00  8.08037285E+00
  50   50   50     Cs   55  --   2.03982726E+02  5.27476212E+01 -2.99238680E-01  8.07802079E+00
  51   51   51     Cs   55  --   2.05649260E+02  5.24518687E+01 -8.18040822E-01  8.08081596E+00
  52   52   52     Cs   55  --   2.05859796E+02  6.90853696E+01 -2.92594418E-01  8.08006668E+00
  53   53   53     Cs   55  --   2.03821647E+02  5.62014436E+01 -1.40589803E+00  8.07810129E+00
  54   54   54     Cs   55  --   2.05354538E+02  5.28006355E+01 -5.51163444E-01  8.08024816E+00
  55   55   55     Cs   55  --   2.04656139E+02  5.24763587E+01 -2.44844597E-01  8.08178553E+00
  56   56   56     Cs   55  --   2.04479818E+02  5.46262974E+01 -1.15438956E+00  8.07779023E+00
  57   57   57     Cs   55  --   2.05985499E+02  5.25311083E+01 -4.92561111E-01  8.08046337E+00
  58   58   58     Cs   55  --   2.05166771E+02  8.39011162E+01  4.61047338E+00  8.08075339E+00
  59   59   59     Cs   55  --   2.04176683E+02  5.46566838E+01 -1.22587704E+00  8.07782183E+00
  60   60   60     Cs   55  --   2.06127862E+02  5.31026687E+01  1.52653527E+00  8.07898580E+00
------------------------------------------------------------------------------------------------
  Sum                            6.41693895E+03  1.33411404E+03 -2.52122767E-11  4.88000003E+02
```

critic2 took 17.9 s, reading the grids included, with 16 threads (AMD EPYC).

The basins hold 488.000 of the cell's 488 valence electrons, and fill 950.89 of its 950.89 Å³. An atom's charge is the valence count that the calculation gives it, less the electrons N in its basin. Its radius is that of a sphere of the basin's volume.

The moments are sums of VASP's spin density in soft-edged spheres round the atoms, as large as can be without overlapping (radii Ni 0.91 Å). They miss the spin between the spheres, so they can lie below VASP's projected moments.

| Site | Atoms | Fractional position | Valence | N | Charge (e) | Volume (Å³) | Radius (Å) | Moment in a sphere (μB) |
| --- | --- | --- | --- | --- | --- | --- | --- | --- |
| Cs1 | 1 | 0.853 0.144 0.284 | 9 | 8.080 | +0.920 | 30.53 | 1.94 | 0.00 |
| Cs2 | 1 | 0.626 0.746 0.875 | 9 | 8.078 | +0.922 | 30.23 | 1.93 | 0.00 |
| Cs3 | 1 | 0.149 0.857 0.716 | 9 | 8.081 | +0.919 | 30.47 | 1.94 | 0.00 |
| Cs4 | 1 | 0.103 0.644 0.035 | 9 | 8.080 | +0.920 | 30.51 | 1.94 | 0.00 |
| Cs5 | 1 | 0.875 0.251 0.626 | 9 | 8.078 | +0.922 | 30.20 | 1.93 | 0.00 |
| Cs6 | 1 | 0.399 0.355 0.465 | 9 | 8.080 | +0.920 | 30.43 | 1.94 | 0.00 |
| Cs7 | 1 | 0.351 0.143 0.784 | 9 | 8.082 | +0.918 | 30.33 | 1.93 | 0.00 |
| Cs8 | 1 | 0.126 0.751 0.375 | 9 | 8.078 | +0.922 | 30.30 | 1.93 | 0.00 |
| Cs9 | 1 | 0.649 0.856 0.217 | 9 | 8.081 | +0.919 | 30.52 | 1.94 | 0.00 |
| Cs10 | 1 | 0.605 0.644 0.534 | 9 | 8.081 | +0.919 | 30.40 | 1.94 | 0.00 |
| Cs11 | 1 | 0.377 0.251 0.125 | 9 | 8.078 | +0.922 | 30.26 | 1.93 | 0.00 |
| Cs12 | 1 | 0.893 0.356 0.966 | 9 | 8.079 | +0.921 | 30.55 | 1.94 | 0.00 |
| Mg1 | 1 | 0.276 0.941 0.089 | 2 | 0.282 | +1.718 | 4.68 | 1.04 | 0.00 |
| Mg2 | 1 | 0.725 0.059 0.908 | 2 | 0.281 | +1.719 | 4.70 | 1.04 | 0.00 |
| Mg3 | 1 | 0.772 0.941 0.593 | 2 | 0.282 | +1.718 | 4.68 | 1.04 | 0.00 |
| Mg4 | 1 | 0.023 0.440 0.341 | 2 | 0.283 | +1.717 | 4.65 | 1.04 | 0.00 |
| Zn1 | 1 | 0.472 0.563 0.159 | 12 | 10.515 | +1.485 | 8.77 | 1.28 | 0.00 |
| Zn2 | 1 | 0.249 0.500 0.750 | 12 | 10.551 | +1.449 | 8.51 | 1.27 | 0.00 |
| Zn3 | 1 | 0.222 0.062 0.407 | 12 | 10.515 | +1.485 | 8.80 | 1.28 | 0.00 |
| Zn4 | 1 | 0.973 0.563 0.656 | 12 | 10.516 | +1.484 | 8.76 | 1.28 | 0.00 |
| Ni1 | 1 | 0.522 0.436 0.841 | 18 | 16.523 | +1.477 | 8.76 | 1.28 | +1.76 |
| Ni2 | 1 | 0.500 0.000 0.500 | 18 | 16.566 | +1.434 | 8.58 | 1.27 | +1.75 |
| Ni3 | 1 | 0.749 0.500 0.250 | 18 | 16.566 | +1.434 | 8.56 | 1.27 | +1.75 |
| Ni4 | 1 | 0.000 0.000 0.999 | 18 | 16.569 | +1.431 | 8.63 | 1.27 | +1.75 |
| F1 | 1 | 0.996 0.000 0.503 | 7 | 7.837 | -0.837 | 14.22 | 1.50 | 0.00 |
| F2 | 1 | 0.252 0.000 0.247 | 7 | 7.837 | -0.837 | 14.24 | 1.50 | 0.00 |
| F3 | 1 | 0.124 0.254 0.374 | 7 | 7.835 | -0.835 | 14.17 | 1.50 | 0.00 |
| F4 | 1 | 0.031 0.900 0.151 | 7 | 7.831 | -0.831 | 13.83 | 1.49 | +0.03 |
| F5 | 1 | 0.742 0.900 0.440 | 7 | 7.832 | -0.832 | 13.83 | 1.49 | +0.03 |
| F6 | 1 | 0.388 0.612 0.796 | 7 | 7.795 | -0.795 | 13.47 | 1.48 | +0.03 |
| F7 | 1 | 0.970 0.100 0.848 | 7 | 7.831 | -0.831 | 13.79 | 1.49 | +0.03 |
| F8 | 1 | 0.259 0.102 0.563 | 7 | 7.797 | -0.797 | 13.43 | 1.47 | +0.03 |
| F9 | 1 | 0.616 0.386 0.207 | 7 | 7.799 | -0.799 | 13.43 | 1.47 | +0.03 |
| F10 | 1 | 0.246 0.500 0.252 | 7 | 7.837 | -0.837 | 14.17 | 1.50 | 0.00 |
| F11 | 1 | 0.501 0.498 0.000 | 7 | 7.803 | -0.803 | 13.42 | 1.47 | +0.02 |
| F12 | 1 | 0.375 0.754 0.125 | 7 | 7.835 | -0.835 | 14.16 | 1.50 | 0.00 |
| F13 | 1 | 0.278 0.396 0.904 | 7 | 7.794 | -0.794 | 13.52 | 1.48 | +0.03 |
| F14 | 1 | 0.991 0.399 0.189 | 7 | 7.831 | -0.831 | 13.92 | 1.49 | +0.03 |
| F15 | 1 | 0.634 0.112 0.546 | 7 | 7.833 | -0.833 | 13.88 | 1.49 | +0.03 |
| F16 | 1 | 0.225 0.603 0.596 | 7 | 7.798 | -0.798 | 13.64 | 1.48 | 0.00 |
| F17 | 1 | 0.509 0.602 0.314 | 7 | 7.797 | -0.797 | 13.47 | 1.48 | +0.03 |
| F18 | 1 | 0.865 0.887 0.955 | 7 | 7.833 | -0.833 | 13.90 | 1.49 | +0.03 |
| F19 | 1 | 0.500 0.999 0.999 | 7 | 7.877 | -0.877 | 14.87 | 1.53 | 0.00 |
| F20 | 1 | 0.749 0.999 0.751 | 7 | 7.877 | -0.877 | 14.86 | 1.53 | 0.00 |
| F21 | 1 | 0.625 0.246 0.875 | 7 | 7.839 | -0.839 | 14.01 | 1.50 | +0.02 |
| F22 | 1 | 0.528 0.899 0.652 | 7 | 7.832 | -0.832 | 13.83 | 1.49 | +0.03 |
| F23 | 1 | 0.242 0.899 0.938 | 7 | 7.832 | -0.832 | 13.83 | 1.49 | +0.03 |
| F24 | 1 | 0.885 0.612 0.295 | 7 | 7.833 | -0.833 | 13.83 | 1.49 | +0.03 |
| F25 | 1 | 0.475 0.102 0.348 | 7 | 7.797 | -0.797 | 13.46 | 1.48 | +0.03 |
| F26 | 1 | 0.758 0.100 0.061 | 7 | 7.831 | -0.831 | 13.82 | 1.49 | +0.03 |
| F27 | 1 | 0.116 0.385 0.704 | 7 | 7.799 | -0.799 | 13.60 | 1.48 | 0.00 |
| F28 | 1 | 0.750 0.498 0.750 | 7 | 7.802 | -0.802 | 13.41 | 1.47 | +0.02 |
| F29 | 1 | 0.001 0.500 0.497 | 7 | 7.836 | -0.836 | 14.16 | 1.50 | 0.00 |
| F30 | 1 | 0.874 0.754 0.625 | 7 | 7.835 | -0.835 | 14.12 | 1.50 | 0.00 |
| F31 | 1 | 0.779 0.399 0.402 | 7 | 7.831 | -0.831 | 13.85 | 1.49 | +0.03 |
| F32 | 1 | 0.495 0.396 0.687 | 7 | 7.794 | -0.794 | 13.46 | 1.48 | +0.03 |
| F33 | 1 | 0.136 0.112 0.044 | 7 | 7.833 | -0.833 | 13.92 | 1.49 | +0.03 |
| F34 | 1 | 0.725 0.602 0.098 | 7 | 7.796 | -0.796 | 13.46 | 1.48 | +0.03 |
| F35 | 1 | 0.007 0.603 0.814 | 7 | 7.798 | -0.798 | 13.63 | 1.48 | 0.00 |
| F36 | 1 | 0.367 0.886 0.456 | 7 | 7.798 | -0.798 | 13.49 | 1.48 | +0.03 |

For an error bar the charges were found again in r²SCAN+U with lighter settings: 500 eV, a 1×1×1 mesh, a grid of 120×150×180 points and no rVV10.

```
* Integrated atomic properties
# Integrable properties 1 to 4
# Id   cp   ncp   Name  Z   mult     Volume            Pop             Lap          electrons
  1    1    1      F    9   --   9.58338949E+01  9.82086446E+00 -1.47732567E+00  7.83693769E+00
  2    2    2      F    9   --   9.61328634E+01  9.84175863E+00  2.26861384E+00  7.83765338E+00
  3    3    3      F    9   --   9.54578171E+01  9.88223155E+00  2.10647028E-01  7.83457663E+00
  4    4    4      F    9   --   9.33932596E+01  9.89688619E+00 -7.33206851E-01  7.83193310E+00
  5    5    5      F    9   --   9.34082611E+01  1.00525841E+01  3.47603318E+00  7.83165052E+00
  6    6    6      F    9   --   9.08733374E+01  9.75616880E+00  1.01208977E+00  7.79458819E+00
  7    7    7      F    9   --   9.30891841E+01  9.84388733E+00 -5.88351703E-01  7.83148682E+00
  8    8    8      F    9   --   9.06923363E+01  9.77003748E+00 -4.42017874E-01  7.79803672E+00
  9    9    9      F    9   --   9.05548749E+01  9.98260553E+00  4.64544603E+00  7.79831716E+00
  10   10   10     F    9   --   9.54773321E+01  9.83262752E+00 -8.93755911E-01  7.83634102E+00
  11   11   11     F    9   --   9.06585118E+01  9.87513236E+00  1.53718513E+00  7.80405168E+00
  12   12   12     F    9   --   9.53424906E+01  9.85874151E+00  1.82991779E-01  7.83445069E+00
  13   13   13     F    9   --   9.13076809E+01  9.74022901E+00 -1.40697381E+00  7.79499550E+00
  14   14   14     F    9   --   9.39407116E+01  1.00780279E+01  1.90356801E+00  7.83153926E+00
  15   15   15     F    9   --   9.35788399E+01  9.89470761E+00  5.70168479E+00  7.83237933E+00
  16   16   16     F    9   --   9.20749452E+01  9.76259247E+00 -4.32750901E-01  7.79976448E+00
  17   17   17     F    9   --   9.09956941E+01  9.77441745E+00  7.58788854E-01  7.79783068E+00
  18   18   18     F    9   --   9.37596379E+01  9.91608880E+00  2.10493829E+00  7.83186552E+00
  19   19   19     F    9   --   1.00199416E+02  1.01022191E+01 -1.24787994E+00  7.87610238E+00
  20   20   20     F    9   --   1.00322500E+02  1.00653886E+01  6.71039475E-01  7.87710101E+00
  21   21   21     F    9   --   9.43490485E+01  9.85896586E+00  2.44075953E-01  7.83836557E+00
  22   22   22     F    9   --   9.33407566E+01  9.81197026E+00 -1.66071680E+00  7.83253114E+00
  23   23   23     F    9   --   9.33603345E+01  1.00014940E+01  1.47712497E+00  7.83141539E+00
  24   24   24     F    9   --   9.32676401E+01  9.91647881E+00  5.11889530E+00  7.83274238E+00
  25   25   25     F    9   --   9.08890384E+01  9.79881790E+00 -1.96793892E+00  7.79879468E+00
  26   26   26     F    9   --   9.33351544E+01  1.01461375E+01  2.32272656E+00  7.83105068E+00
  27   27   27     F    9   --   9.17094020E+01  9.80284397E+00 -1.92836628E+00  7.79868282E+00
  28   28   28     F    9   --   9.03326886E+01  9.89471337E+00 -1.49193023E-01  7.80222726E+00
  29   29   29     F    9   --   9.55752671E+01  9.85704321E+00  1.89100383E+00  7.83663771E+00
  30   30   30     F    9   --   9.51181307E+01  9.84886633E+00  1.78917112E-01  7.83414511E+00
  31   31   31     F    9   --   9.34852378E+01  9.81410814E+00 -4.30457299E-01  7.83232582E+00
  32   32   32     F    9   --   9.08794612E+01  9.73048872E+00 -2.31087803E-01  7.79570414E+00
  33   33   33     F    9   --   9.38981365E+01  9.91991415E+00  3.81939494E+00  7.83193633E+00
  34   34   34     F    9   --   9.08978737E+01  9.81256042E+00 -5.37885902E-01  7.79822899E+00
  35   35   35     F    9   --   9.20234597E+01  9.74195256E+00  7.76914383E-01  7.79960932E+00
  36   36   36     F    9   --   9.09540694E+01  1.01089791E+01  6.14435107E+00  7.79789551E+00
  37   37   37     Mg   12  --   3.17579002E+01  1.07408900E+01 -1.68566273E+00  2.82446881E-01
  38   38   38     Mg   12  --   3.18740582E+01  1.01975475E+01  2.49546038E-01  2.81402716E-01
  39   39   39     Mg   12  --   3.17307336E+01  1.01679935E+01  3.33826748E-01  2.82677413E-01
  40   40   40     Mg   12  --   3.15747072E+01  1.03038975E+01 -4.08264875E-01  2.83807032E-01
  41   41   41     Ni   28  --   5.91166615E+01  2.52787259E+01  3.40579696E-01  1.65202582E+01
  42   42   42     Ni   28  --   5.78625537E+01  4.64453176E+01 -1.39967180E+01  1.65628940E+01
  43   43   43     Ni   28  --   5.77642556E+01  4.15352062E+01 -1.17968468E+01  1.65634034E+01
  44   44   44     Ni   28  --   5.82314250E+01  3.80780749E+01 -9.10139894E+00  1.65655932E+01
  45   45   45     Zn   30  --   5.92057652E+01  2.70346396E+01 -4.72567498E-01  1.05118721E+01
  46   46   46     Zn   30  --   5.74637195E+01  3.89370388E+01  9.87989481E-01  1.05466666E+01
  47   47   47     Zn   30  --   5.94566445E+01  2.73678278E+01 -6.33821532E-01  1.05114142E+01
  48   48   48     Zn   30  --   5.91836270E+01  2.76071070E+01 -1.53680457E+00  1.05124465E+01
  49   49   49     Cs   55  --   2.05967802E+02  5.18646885E+01  1.15041235E+00  8.08126969E+00
  50   50   50     Cs   55  --   2.04012870E+02  5.33138667E+01 -2.09273651E+00  8.08025854E+00
  51   51   51     Cs   55  --   2.05663558E+02  5.22089945E+01  1.63261358E-01  8.08179998E+00
  52   52   52     Cs   55  --   2.05808342E+02  5.17680104E+01  1.15033423E+00  8.08094911E+00
  53   53   53     Cs   55  --   2.03852966E+02  5.21801808E+01 -3.34301625E-01  8.08034642E+00
  54   54   54     Cs   55  --   2.05335792E+02  5.27220440E+01  7.34896962E-01  8.08120758E+00
  55   55   55     Cs   55  --   2.04673021E+02  5.22064997E+01  2.49186837E+00  8.08268828E+00
  56   56   56     Cs   55  --   2.04508983E+02  5.22698102E+01 -1.28915952E+00  8.07996126E+00
  57   57   57     Cs   55  --   2.05990947E+02  5.26889316E+01  2.14064699E-01  8.08132838E+00
  58   58   58     Cs   55  --   2.05118801E+02  5.18790272E+01  3.11229022E+00  8.08180190E+00
  59   59   59     Cs   55  --   2.04197402E+02  5.18286829E+01 -5.04296036E-01  8.07980473E+00
  60   60   60     Cs   55  --   2.06077130E+02  5.25322929E+01  6.04986869E-01  8.07978792E+00
------------------------------------------------------------------------------------------------
  Sum                            6.41693895E+03  1.29696983E+03 -2.89007707E-11  4.87999981E+02
```

critic2 took 8.8 s, reading the grids included, with 16 threads (AMD EPYC).

Then they were found with those settings in the hybrid HSE06, with no U.

```
       N       E                     dE             d eps       ncg     rms          rms(c)
DAV:   1    -0.356701790676E+03   -0.35670E+03   -0.49820E+00  1680   0.426E+01    0.375E+01
DAV:   2    -0.356799286650E+03   -0.97496E-01   -0.86787E-01  2100   0.604E+00    0.363E+01
DAV:   3    -0.356797972029E+03    0.13146E-02   -0.36861E-02  1980   0.334E+00    0.285E+01
DAV:   4    -0.356797066737E+03    0.90529E-03   -0.68511E-03  1920   0.121E+00    0.224E+01
DAV:   5    -0.356796542995E+03    0.52374E-03   -0.69371E-04   960   0.338E-01    0.171E+01
DAV:   6    -0.356796234920E+03    0.30808E-03   -0.66364E-04   960   0.286E-01    0.131E+01
DAV:   7    -0.356796104933E+03    0.12999E-03   -0.75463E-04   960   0.252E-01    0.998E+00
DAV:   8    -0.356796071137E+03    0.33796E-04   -0.64554E-04   960   0.248E-01    0.762E+00
DAV:   9    -0.356796098626E+03   -0.27489E-04   -0.60291E-04   960   0.216E-01    0.582E+00
DAV:  10    -0.356796138113E+03   -0.39487E-04   -0.42807E-04   960   0.193E-01    0.446E+00
DAV:  11    -0.356796179580E+03   -0.41467E-04   -0.32541E-04   960   0.174E-01    0.341E+00
DAV:  12    -0.356796218790E+03   -0.39210E-04   -0.25649E-04   960   0.159E-01    0.262E+00
DAV:  13    -0.356796252438E+03   -0.33648E-04   -0.19575E-04   960   0.138E-01    0.201E+00
DAV:  14    -0.356796277748E+03   -0.25310E-04   -0.13393E-04   960   0.123E-01
   1 F= -.35679628E+03 E0= -.35679628E+03  d E =-.166746E-32  mag=     8.0000
```

```
* Integrated atomic properties
# Integrable properties 1 to 4
# Id   cp   ncp   Name  Z   mult     Volume            Pop             Lap          electrons
  1    1    1      F    9   --   9.60831222E+01  9.82660363E+00 -1.37111213E+00  7.84260902E+00
  2    2    2      F    9   --   9.63801591E+01  9.84740149E+00  2.26823487E+00  7.84345888E+00
  3    3    3      F    9   --   9.57153902E+01  9.88802442E+00  1.60627482E-01  7.84034289E+00
  4    4    4      F    9   --   9.35434941E+01  9.90082384E+00 -5.98473236E-01  7.83625923E+00
  5    5    5      F    9   --   9.35422940E+01  1.00564066E+01  3.24291046E+00  7.83541026E+00
  6    6    6      F    9   --   9.11485212E+01  9.76373187E+00  1.13587482E+00  7.80182994E+00
  7    7    7      F    9   --   9.32406033E+01  9.84781586E+00 -4.44907048E-01  7.83574168E+00
  8    8    8      F    9   --   9.09520081E+01  9.77774687E+00 -3.82202668E-01  7.80556167E+00
  9    9    9      F    9   --   9.08203860E+01  9.99024751E+00  4.88950372E+00  7.80576008E+00
  10   10   10     F    9   --   9.57223991E+01  9.83828458E+00 -8.50389984E-01  7.84189853E+00
  11   11   11     F    9   --   9.09127569E+01  9.88281860E+00  1.54794790E+00  7.81159831E+00
  12   12   12     F    9   --   9.56029933E+01  9.86454821E+00  1.09770408E-01  7.84035210E+00
  13   13   13     F    9   --   9.15853707E+01  9.74764898E+00 -1.35232044E+00  7.80219717E+00
  14   14   14     F    9   --   9.40704798E+01  1.00817106E+01  1.81688113E+00  7.83511254E+00
  15   15   15     F    9   --   9.37190988E+01  9.89853255E+00  5.34617537E+00  7.83609549E+00
  16   16   16     F    9   --   9.24644791E+01  9.77230022E+00 -3.66935156E-01  7.80908396E+00
  17   17   17     F    9   --   9.12559788E+01  9.78216852E+00  6.28868062E-01  7.80519589E+00
  18   18   18     F    9   --   9.39136864E+01  9.91992155E+00  1.96482296E+00  7.83610304E+00
  19   19   19     F    9   --   1.00286226E+02  1.01038948E+01 -1.23204945E+00  7.87818488E+00
  20   20   20     F    9   --   1.00406762E+02  1.00670927E+01  6.33228622E-01  7.87895142E+00
  21   21   21     F    9   --   9.44536527E+01  9.86304668E+00  1.97512183E-01  7.84236102E+00
  22   22   22     F    9   --   9.34799733E+01  9.81590468E+00 -1.52272456E+00  7.83628973E+00
  23   23   23     F    9   --   9.35106736E+01  1.00053267E+01  1.42690673E+00  7.83565532E+00
  24   24   24     F    9   --   9.34039887E+01  9.92031572E+00  4.78217321E+00  7.83627618E+00
  25   25   25     F    9   --   9.11536560E+01  9.80641599E+00 -1.91445597E+00  7.80633131E+00
  26   26   26     F    9   --   9.34854024E+01  1.01498705E+01  2.16189270E+00  7.83533955E+00
  27   27   27     F    9   --   9.20969443E+01  9.81254648E+00 -1.67741163E+00  7.80810935E+00
  28   28   28     F    9   --   9.05840901E+01  9.90228112E+00 -1.49406258E-01  7.80947856E+00
  29   29   29     F    9   --   9.58084327E+01  9.86273932E+00  1.88058952E+00  7.84202073E+00
  30   30   30     F    9   --   9.53712861E+01  9.85475012E+00  1.36799458E-01  7.83977467E+00
  31   31   31     F    9   --   9.36181238E+01  9.81800281E+00 -3.40501126E-01  7.83581889E+00
  32   32   32     F    9   --   9.11614683E+01  9.73813425E+00 -2.39649502E-01  7.80296058E+00
  33   33   33     F    9   --   9.40515197E+01  9.92372229E+00  3.68239157E+00  7.83621711E+00
  34   34   34     F    9   --   9.11575506E+01  9.82015836E+00 -6.18531650E-01  7.80558361E+00
  35   35   35     F    9   --   9.24140647E+01  9.75175977E+00  8.04679137E-01  7.80915016E+00
  36   36   36     F    9   --   9.12232987E+01  1.01166713E+01  6.31819793E+00  7.80550445E+00
  37   37   37     Mg   12  --   3.18265449E+01  1.07438554E+01 -1.77207901E+00  2.85123973E-01
  38   38   38     Mg   12  --   3.19483200E+01  1.02004964E+01  2.88824100E-01  2.84007729E-01
  39   39   39     Mg   12  --   3.17989995E+01  1.01710205E+01  3.49151878E-01  2.85249186E-01
  40   40   40     Mg   12  --   3.16398997E+01  1.03069838E+01 -4.32277929E-01  2.86426073E-01
  41   41   41     Ni   28  --   5.90600848E+01  2.52706327E+01  3.24122096E-01  1.65116685E+01
  42   42   42     Ni   28  --   5.78493030E+01  4.64384307E+01 -1.36302972E+01  1.65562127E+01
  43   43   43     Ni   28  --   5.77474738E+01  4.15288830E+01 -1.14107440E+01  1.65565694E+01
  44   44   44     Ni   28  --   5.82318140E+01  3.80706145E+01 -8.81694444E+00  1.65593879E+01
  45   45   45     Zn   30  --   5.84127097E+01  2.70135472E+01 -5.15686362E-01  1.04909541E+01
  46   46   46     Zn   30  --   5.67059529E+01  3.89164843E+01  4.39002901E-01  1.05264555E+01
  47   47   47     Zn   30  --   5.86521972E+01  2.73464489E+01 -7.17623723E-01  1.04902777E+01
  48   48   48     Zn   30  --   5.84000607E+01  2.75864444E+01 -1.51442284E+00  1.04918689E+01
  49   49   49     Cs   55  --   2.05610724E+02  5.18556057E+01  1.03812580E+00  8.07298838E+00
  50   50   50     Cs   55  --   2.03554571E+02  5.33048419E+01 -1.99699542E+00  8.07143343E+00
  51   51   51     Cs   55  --   2.05267339E+02  5.21999384E+01  3.42412276E-01  8.07311882E+00
  52   52   52     Cs   55  --   2.05445064E+02  5.17590508E+01  1.24220199E+00  8.07256275E+00
  53   53   53     Cs   55  --   2.03389773E+02  5.21711480E+01 -3.74080655E-01  8.07129471E+00
  54   54   54     Cs   55  --   2.04926989E+02  5.27131423E+01  8.20641265E-01  8.07222897E+00
  55   55   55     Cs   55  --   2.04274040E+02  5.21972141E+01  2.33502682E+00  8.07399598E+00
  56   56   56     Cs   55  --   2.04060812E+02  5.22609651E+01 -1.28995830E+00  8.07112806E+00
  57   57   57     Cs   55  --   2.05607409E+02  5.26797278E+01  4.26414376E-01  8.07289585E+00
  58   58   58     Cs   55  --   2.04732390E+02  5.18701745E+01  2.72458610E+00  8.07272272E+00
  59   59   59     Cs   55  --   2.03754930E+02  5.18195847E+01 -5.26951438E-01  8.07130909E+00
  60   60   60     Cs   55  --   2.05701218E+02  5.25234517E+01  5.92634251E-01  8.07148200E+00
------------------------------------------------------------------------------------------------
  Sum                            6.41693895E+03  1.29696806E+03 -4.68365347E-11  4.87999981E+02
```

The error bar is the root of the sum of the squares of the two changes in each element's mean. It covers the settings and the choice between these two functionals, and not the choice of how to divide space.

| Element | First run (e) | Lighter settings (e) | HSE06 (e) | ± |
| --- | --- | --- | --- | --- |
| Cs | +0.920 | +0.919 | +0.928 | 0.009 |
| Mg | +1.718 | +1.717 | +1.715 | 0.003 |
| Zn | +1.476 | +1.479 | +1.500 | 0.021 |
| Ni | +1.444 | +1.447 | +1.454 | 0.008 |
| F | -0.822 | -0.822 | -0.828 | 0.006 |

Hirshfeld's rule divides space otherwise. It shares the density at each point among the atoms in proportion to their free, neutral densities, and usually gives smaller charges. Here it was applied to the smooth valence density of the first run.

```
* Integrated atomic properties
# Integrable properties 1 to 4
# Id   cp   ncp   Name  Z   mult     Volume            Pop             Lap          electrons
  1    1    1      F    9   --   6.13444044E+01  9.22815428E+00 -2.36357706E+00  7.23252669E+00
  2    2    2      F    9   --   6.13769471E+01  9.23830421E+00 -2.36387156E+00  7.23253724E+00
  3    3    3      F    9   --   6.13025415E+01  9.24648367E+00 -2.36566319E+00  7.23133055E+00
  4    4    4      F    9   --   6.15064172E+01  9.25171840E+00 -2.35686362E+00  7.23424511E+00
  5    5    5      F    9   --   6.15473750E+01  9.32776403E+00 -2.35447084E+00  7.23515563E+00
  6    6    6      F    9   --   6.16152404E+01  9.29125798E+00 -2.20702471E+00  7.24124693E+00
  7    7    7      F    9   --   6.13799548E+01  9.22845186E+00 -2.35882081E+00  7.23324765E+00
  8    8    8      F    9   --   6.14444983E+01  9.22440536E+00 -2.20818203E+00  7.24383079E+00
  9    9    9      F    9   --   6.14284330E+01  9.21515286E+00 -2.20778342E+00  7.24485823E+00
  10   10   10     F    9   --   6.12193173E+01  9.22963405E+00 -2.36461377E+00  7.23142237E+00
  11   11   11     F    9   --   6.01660954E+01  9.26045000E+00 -2.26390826E+00  7.23680422E+00
  12   12   12     F    9   --   6.12608667E+01  9.29525866E+00 -2.36814313E+00  7.23165166E+00
  13   13   13     F    9   --   6.17493021E+01  9.26249505E+00 -2.20727687E+00  7.24004082E+00
  14   14   14     F    9   --   6.17926686E+01  9.23966354E+00 -2.35020967E+00  7.23386804E+00
  15   15   15     F    9   --   6.15585212E+01  9.23432863E+00 -2.35454530E+00  7.23301801E+00
  16   16   16     F    9   --   6.25597736E+01  9.22824677E+00 -2.14462044E+00  7.25743852E+00
  17   17   17     F    9   --   6.16211379E+01  9.23410314E+00 -2.20817153E+00  7.24346682E+00
  18   18   18     F    9   --   6.16045407E+01  9.23314463E+00 -2.35962088E+00  7.23253138E+00
  19   19   19     F    9   --   6.15878338E+01  9.34647457E+00 -2.53293082E+00  7.22111212E+00
  20   20   20     F    9   --   6.15777244E+01  9.32584177E+00 -2.53066857E+00  7.22146422E+00
  21   21   21     F    9   --   6.04569291E+01  9.29146245E+00 -2.42647360E+00  7.22467448E+00
  22   22   22     F    9   --   6.14754439E+01  9.24506148E+00 -2.35521193E+00  7.23367843E+00
  23   23   23     F    9   --   6.14428271E+01  9.23623028E+00 -2.36082134E+00  7.23285203E+00
  24   24   24     F    9   --   6.14525166E+01  9.24460963E+00 -2.35567222E+00  7.23401476E+00
  25   25   25     F    9   --   6.15385650E+01  9.20799393E+00 -2.20665690E+00  7.24430649E+00
  26   26   26     F    9   --   6.14585251E+01  9.32086404E+00 -2.36361099E+00  7.23350677E+00
  27   27   27     F    9   --   6.24063828E+01  9.24793193E+00 -2.14602807E+00  7.25749259E+00
  28   28   28     F    9   --   6.01584930E+01  9.27120036E+00 -2.26297592E+00  7.23665215E+00
  29   29   29     F    9   --   6.11978024E+01  9.24861997E+00 -2.36401779E+00  7.23124707E+00
  30   30   30     F    9   --   6.11975077E+01  9.28336436E+00 -2.36670408E+00  7.23148026E+00
  31   31   31     F    9   --   6.15894188E+01  9.24857312E+00 -2.35311236E+00  7.23383326E+00
  32   32   32     F    9   --   6.15344600E+01  9.20717436E+00 -2.20679116E+00  7.23998874E+00
  33   33   33     F    9   --   6.16630391E+01  9.23127402E+00 -2.35838356E+00  7.23246176E+00
  34   34   34     F    9   --   6.15774775E+01  9.21433877E+00 -2.20639085E+00  7.24378808E+00
  35   35   35     F    9   --   6.25151453E+01  9.24213921E+00 -2.14445863E+00  7.25763236E+00
  36   36   36     F    9   --   6.16346430E+01  9.23450393E+00 -2.20526305E+00  7.24460608E+00
  37   37   37     Mg   12  --   1.07724760E+02  1.15971247E+01  4.95926835E+00  1.75181412E+00
  38   38   38     Mg   12  --   1.07531008E+02  1.15206252E+01  4.93315074E+00  1.74516508E+00
  39   39   39     Mg   12  --   1.07611587E+02  1.15688061E+01  4.96956213E+00  1.75292870E+00
  40   40   40     Mg   12  --   1.07471469E+02  1.16562382E+01  4.99040664E+00  1.76020311E+00
  41   41   41     Ni   28  --   1.10588418E+02  2.69817276E+01  3.99932739E+00  1.76481781E+01
  42   42   42     Ni   28  --   1.03935437E+02  3.95695117E+01  3.73743781E+00  1.76756989E+01
  43   43   43     Ni   28  --   1.03919226E+02  3.65047514E+01  3.76643236E+00  1.76761335E+01
  44   44   44     Ni   28  --   1.04197085E+02  3.43303403E+01  3.66224351E+00  1.76509631E+01
  45   45   45     Zn   30  --   1.05564976E+02  2.94100102E+01  3.32914924E+00  1.15097820E+01
  46   46   46     Zn   30  --   9.92689828E+01  3.54878678E+01  3.24385145E+00  1.15617025E+01
  47   47   47     Zn   30  --   1.05938846E+02  2.87122047E+01  3.32320948E+00  1.15057297E+01
  48   48   48     Zn   30  --   1.05845996E+02  2.88685671E+01  3.37400828E+00  1.15155110E+01
  49   49   49     Cs   55  --   2.44444510E+02  5.39050562E+01  2.84474325E+00  8.63275547E+00
  50   50   50     Cs   55  --   2.43965075E+02  5.33215796E+01  2.94388002E+00  8.64032967E+00
  51   51   51     Cs   55  --   2.44815271E+02  5.30226761E+01  2.89225211E+00  8.64415048E+00
  52   52   52     Cs   55  --   2.45195269E+02  6.96577272E+01  2.88289284E+00  8.64694390E+00
  53   53   53     Cs   55  --   2.43758170E+02  5.67754419E+01  2.94169145E+00  8.64049813E+00
  54   54   54     Cs   55  --   2.45353348E+02  5.33835740E+01  2.94065536E+00  8.65843118E+00
  55   55   55     Cs   55  --   2.42976180E+02  5.30365184E+01  2.86005909E+00  8.63284574E+00
  56   56   56     Cs   55  --   2.44917711E+02  5.52040561E+01  2.95301355E+00  8.64307730E+00
  57   57   57     Cs   55  --   2.44678488E+02  5.30958398E+01  2.86689199E+00  8.63835380E+00
  58   58   58     Cs   55  --   2.44528540E+02  8.44760073E+01  2.89227860E+00  8.65062283E+00
  59   59   59     Cs   55  --   2.44068172E+02  5.52287981E+01  2.93221558E+00  8.63839281E+00
  60   60   60     Cs   55  --   2.45697659E+02  5.36823112E+01  2.91491772E+00  8.65577941E+00
------------------------------------------------------------------------------------------------
  Sum                            6.41693895E+03  1.33411404E+03 -1.05325304E-09  4.88000003E+02
```

critic2 took 41.3 s, reading the grids included, with 16 threads (AMD EPYC).

| Element | Valence | Mean N | Hirshfeld charge (e) | Bader charge (e) |
| --- | --- | --- | --- | --- |
| Cs | 9 | 8.644 | +0.356 | +0.920 |
| Mg | 2 | 1.753 | +0.247 | +1.718 |
| Zn | 12 | 11.523 | +0.477 | +1.476 |
| Ni | 18 | 17.663 | +0.337 | +1.444 |
| F | 7 | 7.237 | -0.237 | -0.822 |

The nominal charges are oxidation states that were assumed with the composition, and not calculated, so they need not be this structure's. Against them the mean Bader charges are Cs +0.92 for +1 (92%), Mg +1.72 for +2 (86%), Zn +1.48 for +2 (74%), Ni +1.44 for +2 (72%) and F -0.82 for -1 (82%).

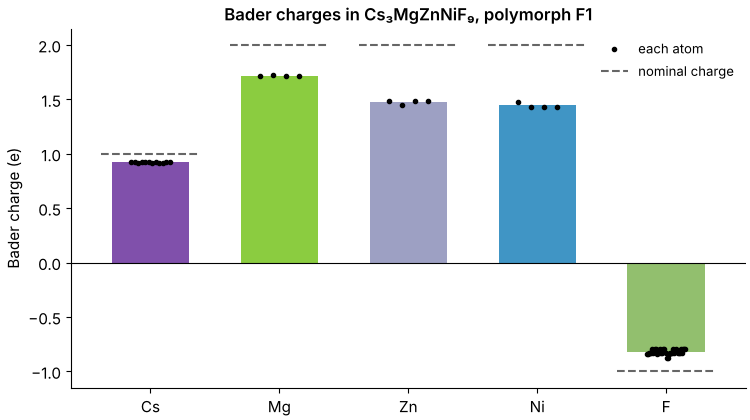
Ordering F1-200 (P1). The Bader charge of each atom (dots) and each element's mean (bars), with the assumed nominal charges (dashed).

Neighbours are pairs with no third atom in the sphere that they span, and within 1.2 times either atom's nearest distance, with each distance scaled by the two covalent radii. A contact with under a fifth of the density of the densest one between the same elements is left out, as is one whose line dips twice. Along each pair's straight line the density of all electrons was interpolated, and its least value found. That lies close to the bond critical point of an unbent bond. It is low where closed shells touch, and higher where electrons are shared. Its place divides the distance into two radii.

| Pair | Distance (Å) | In the cell | Least density (e/Å³) | First radius (Å) | Second radius (Å) |
| --- | --- | --- | --- | --- | --- |
| Ni3–F9 | 2.002 | 1 | 0.459 | 0.96 | 1.04 |
| Ni3–F34 | 2.002 | 1 | 0.458 | 0.96 | 1.04 |
| Ni4–F7 | 2.002 | 1 | 0.461 | 0.96 | 1.04 |
| Ni4–F26 | 2.003 | 1 | 0.460 | 0.96 | 1.04 |
| Ni2–F8 | 2.004 | 1 | 0.456 | 0.96 | 1.04 |
| Ni2–F5 | 2.004 | 1 | 0.459 | 0.96 | 1.04 |
| Ni2–F36 | 2.004 | 1 | 0.456 | 0.96 | 1.04 |
| Ni2–F25 | 2.004 | 1 | 0.456 | 0.96 | 1.04 |
| Ni4–F4 | 2.004 | 1 | 0.459 | 0.96 | 1.04 |
| Ni3–F31 | 2.005 | 1 | 0.457 | 0.96 | 1.04 |
| Ni3–F14 | 2.006 | 1 | 0.457 | 0.96 | 1.04 |
| Ni3–F17 | 2.006 | 1 | 0.454 | 0.96 | 1.04 |
| Ni2–F15 | 2.007 | 1 | 0.455 | 0.96 | 1.04 |
| Ni3–F24 | 2.007 | 1 | 0.456 | 0.96 | 1.04 |
| Ni4–F33 | 2.007 | 1 | 0.455 | 0.96 | 1.04 |
| Ni4–F18 | 2.007 | 1 | 0.455 | 0.96 | 1.04 |
| Ni4–F23 | 2.007 | 1 | 0.455 | 0.96 | 1.04 |
| Ni2–F22 | 2.008 | 1 | 0.454 | 0.96 | 1.04 |
| Ni1–F32 | 2.021 | 1 | 0.437 | 0.97 | 1.05 |
| Ni1–F13 | 2.023 | 1 | 0.435 | 0.97 | 1.05 |
| Ni1–F6 | 2.032 | 1 | 0.424 | 0.98 | 1.06 |
| Ni1–F28 | 2.035 | 1 | 0.404 | 0.98 | 1.06 |
| Ni1–F11 | 2.036 | 1 | 0.403 | 0.98 | 1.06 |
| Ni1–F21 | 2.037 | 1 | 0.404 | 0.98 | 1.06 |
| Zn2–F27 | 2.018 | 1 | 0.477 | 0.99 | 1.03 |
| Zn2–F35 | 2.020 | 1 | 0.476 | 0.99 | 1.03 |
| Zn2–F16 | 2.027 | 1 | 0.467 | 0.99 | 1.03 |
| Zn4–F28 | 2.030 | 1 | 0.447 | 0.99 | 1.04 |
| Zn4–F29 | 2.030 | 1 | 0.449 | 0.99 | 1.04 |
| Zn4–F30 | 2.032 | 1 | 0.447 | 1.00 | 1.04 |
| Zn1–F11 | 2.033 | 1 | 0.444 | 1.00 | 1.04 |
| Zn1–F10 | 2.034 | 1 | 0.446 | 1.00 | 1.04 |
| Zn2–F6 | 2.034 | 1 | 0.460 | 1.00 | 1.04 |
| Zn3–F3 | 2.034 | 1 | 0.444 | 1.00 | 1.04 |
| Zn1–F12 | 2.035 | 1 | 0.444 | 1.00 | 1.04 |
| Zn3–F1 | 2.039 | 1 | 0.440 | 1.00 | 1.04 |
| Zn3–F2 | 2.040 | 1 | 0.439 | 1.00 | 1.04 |
| Zn2–F13 | 2.041 | 1 | 0.453 | 1.00 | 1.04 |
| Zn2–F32 | 2.042 | 1 | 0.452 | 1.00 | 1.04 |
| Zn1–F17 | 2.075 | 1 | 0.414 | 1.02 | 1.06 |
| Zn1–F34 | 2.080 | 1 | 0.409 | 1.02 | 1.06 |
| Zn3–F8 | 2.080 | 1 | 0.409 | 1.02 | 1.06 |
| Zn4–F16 | 2.080 | 1 | 0.409 | 1.02 | 1.06 |
| Zn3–F25 | 2.083 | 1 | 0.406 | 1.02 | 1.06 |
| Zn3–F36 | 2.084 | 1 | 0.405 | 1.02 | 1.06 |
| Zn1–F9 | 2.087 | 1 | 0.403 | 1.02 | 1.06 |
| Zn4–F35 | 2.089 | 1 | 0.400 | 1.02 | 1.07 |
| Zn4–F27 | 2.089 | 1 | 0.400 | 1.02 | 1.07 |
| Mg4–F29 | 1.995 | 1 | 0.277 | 0.88 | 1.12 |
| Mg4–F3 | 1.995 | 1 | 0.277 | 0.88 | 1.12 |
| Mg4–F10 | 1.995 | 1 | 0.276 | 0.88 | 1.12 |
| Mg3–F30 | 1.998 | 1 | 0.274 | 0.88 | 1.12 |
| Mg1–F12 | 1.999 | 1 | 0.274 | 0.88 | 1.12 |
| Mg1–F19 | 2.000 | 1 | 0.277 | 0.88 | 1.12 |
| Mg2–F21 | 2.001 | 1 | 0.273 | 0.88 | 1.12 |
| Mg3–F1 | 2.001 | 1 | 0.272 | 0.88 | 1.12 |
| Mg3–F20 | 2.001 | 1 | 0.276 | 0.88 | 1.12 |
| Mg1–F2 | 2.002 | 1 | 0.272 | 0.88 | 1.12 |
| Mg2–F19 | 2.003 | 1 | 0.274 | 0.88 | 1.12 |
| Mg2–F20 | 2.004 | 1 | 0.273 | 0.88 | 1.12 |
| Mg3–F15 | 2.016 | 1 | 0.273 | 0.89 | 1.13 |
| Mg1–F33 | 2.019 | 1 | 0.271 | 0.89 | 1.13 |
| Mg4–F24 | 2.019 | 1 | 0.270 | 0.89 | 1.13 |
| Mg4–F14 | 2.019 | 1 | 0.270 | 0.89 | 1.13 |
| Mg4–F31 | 2.019 | 1 | 0.271 | 0.89 | 1.13 |
| Mg3–F22 | 2.020 | 1 | 0.270 | 0.89 | 1.13 |
| Mg1–F23 | 2.021 | 1 | 0.269 | 0.89 | 1.13 |
| Mg2–F18 | 2.022 | 1 | 0.268 | 0.89 | 1.13 |
| Mg1–F4 | 2.030 | 1 | 0.262 | 0.89 | 1.14 |
| Mg2–F7 | 2.030 | 1 | 0.262 | 0.89 | 1.14 |
| Mg2–F26 | 2.031 | 1 | 0.261 | 0.89 | 1.14 |
| Mg3–F5 | 2.031 | 1 | 0.262 | 0.89 | 1.14 |
| Zn2–Ni1 | 2.686 | 1 | 0.168 | 1.32 | 1.37 |
| Zn1–Ni3 | 2.722 | 1 | 0.159 | 1.33 | 1.39 |
| Zn3–Ni2 | 2.730 | 1 | 0.158 | 1.34 | 1.39 |
| Zn2–Zn4 | 2.728 | 1 | 0.152 | 1.36 | 1.36 |
| Mg4–Ni3 | 2.684 | 1 | 0.120 | 1.10 | 1.58 |
| Mg3–Ni2 | 2.693 | 1 | 0.119 | 1.10 | 1.59 |
| Mg1–Ni4 | 2.696 | 1 | 0.119 | 1.11 | 1.59 |
| Mg2–Ni4 | 2.701 | 1 | 0.118 | 1.08 | 1.62 |
| Cs11–F11 | 3.022 | 1 | 0.098 | 1.69 | 1.33 |
| Cs5–F28 | 3.025 | 1 | 0.098 | 1.69 | 1.33 |
| Cs2–F11 | 3.033 | 1 | 0.096 | 1.70 | 1.33 |
| Cs2–F28 | 3.034 | 1 | 0.096 | 1.70 | 1.33 |
| Cs11–F21 | 3.041 | 1 | 0.095 | 1.70 | 1.34 |
| Cs5–F21 | 3.044 | 1 | 0.095 | 1.70 | 1.34 |
| Cs2–F12 | 3.046 | 1 | 0.094 | 1.71 | 1.34 |
| Cs11–F2 | 3.049 | 1 | 0.093 | 1.71 | 1.34 |
| Cs2–F30 | 3.050 | 1 | 0.093 | 1.71 | 1.34 |
| Cs5–F1 | 3.050 | 1 | 0.093 | 1.71 | 1.34 |
| Cs8–F12 | 3.050 | 1 | 0.093 | 1.71 | 1.34 |
| Cs8–F2 | 3.050 | 1 | 0.093 | 1.71 | 1.34 |
| Cs8–F1 | 3.051 | 1 | 0.093 | 1.71 | 1.34 |
| Cs8–F29 | 3.053 | 1 | 0.092 | 1.71 | 1.34 |
| Cs8–F10 | 3.053 | 1 | 0.093 | 1.71 | 1.34 |
| Cs6–F9 | 3.054 | 1 | 0.091 | 1.71 | 1.34 |
| Cs8–F30 | 3.055 | 1 | 0.092 | 1.71 | 1.34 |
| Cs11–F10 | 3.055 | 1 | 0.092 | 1.71 | 1.34 |
| Cs7–F8 | 3.056 | 1 | 0.088 | 1.71 | 1.34 |
| Cs11–F3 | 3.056 | 1 | 0.092 | 1.71 | 1.34 |
| Cs5–F29 | 3.059 | 1 | 0.091 | 1.71 | 1.35 |
| Cs5–F3 | 3.060 | 1 | 0.091 | 1.71 | 1.35 |
| Cs7–F23 | 3.060 | 1 | 0.090 | 1.71 | 1.35 |
| Cs7–F33 | 3.060 | 1 | 0.091 | 1.71 | 1.35 |
| Cs6–F25 | 3.062 | 1 | 0.090 | 1.71 | 1.35 |
| Cs1–F25 | 3.063 | 1 | 0.087 | 1.72 | 1.35 |
| Cs3–F7 | 3.063 | 1 | 0.090 | 1.72 | 1.35 |
| Cs10–F17 | 3.065 | 1 | 0.086 | 1.72 | 1.35 |
| Cs11–F19 | 3.066 | 1 | 0.091 | 1.72 | 1.35 |
| Cs1–F9 | 3.067 | 1 | 0.086 | 1.72 | 1.35 |
| Cs3–F8 | 3.067 | 1 | 0.089 | 1.72 | 1.35 |
| Cs4–F34 | 3.067 | 1 | 0.086 | 1.72 | 1.35 |
| Cs5–F20 | 3.067 | 1 | 0.090 | 1.72 | 1.35 |
| Cs7–F22 | 3.067 | 1 | 0.089 | 1.72 | 1.35 |
| Cs2–F6 | 3.068 | 1 | 0.085 | 1.72 | 1.35 |
| Cs12–F9 | 3.068 | 1 | 0.088 | 1.72 | 1.35 |
| Cs9–F26 | 3.069 | 1 | 0.089 | 1.72 | 1.35 |
| Cs2–F20 | 3.070 | 1 | 0.090 | 1.72 | 1.35 |
| Cs2–F19 | 3.070 | 1 | 0.090 | 1.72 | 1.35 |
| Cs7–F27 | 3.071 | 1 | 0.086 | 1.72 | 1.35 |
| Cs10–F24 | 3.071 | 1 | 0.088 | 1.72 | 1.35 |
| Cs12–F26 | 3.071 | 1 | 0.088 | 1.72 | 1.35 |
| Cs3–F36 | 3.072 | 1 | 0.088 | 1.72 | 1.35 |
| Cs4–F24 | 3.072 | 1 | 0.088 | 1.72 | 1.35 |
| Cs4–F4 | 3.072 | 1 | 0.088 | 1.72 | 1.35 |
| Cs6–F8 | 3.072 | 1 | 0.088 | 1.72 | 1.35 |
| Cs10–F5 | 3.072 | 1 | 0.088 | 1.72 | 1.35 |
| Cs2–F35 | 3.073 | 1 | 0.084 | 1.72 | 1.35 |
| Cs7–F15 | 3.073 | 1 | 0.088 | 1.72 | 1.35 |
| Cs9–F25 | 3.073 | 1 | 0.088 | 1.72 | 1.35 |
| Cs10–F36 | 3.073 | 1 | 0.085 | 1.72 | 1.35 |
| Cs10–F16 | 3.073 | 1 | 0.086 | 1.72 | 1.35 |
| Cs1–F4 | 3.074 | 1 | 0.088 | 1.72 | 1.35 |
| Cs5–F27 | 3.074 | 1 | 0.084 | 1.72 | 1.35 |
| Cs6–F17 | 3.074 | 1 | 0.087 | 1.72 | 1.35 |
| Cs7–F13 | 3.074 | 1 | 0.087 | 1.72 | 1.35 |
| Cs5–F32 | 3.075 | 1 | 0.084 | 1.72 | 1.35 |
| Cs9–F36 | 3.075 | 1 | 0.087 | 1.72 | 1.35 |
| Cs9–F34 | 3.075 | 1 | 0.087 | 1.72 | 1.35 |
| Cs3–F22 | 3.076 | 1 | 0.085 | 1.72 | 1.35 |
| Cs4–F14 | 3.076 | 1 | 0.087 | 1.72 | 1.35 |
| Cs10–F22 | 3.076 | 1 | 0.087 | 1.72 | 1.35 |
| Cs3–F18 | 3.077 | 1 | 0.087 | 1.72 | 1.35 |
| Cs11–F13 | 3.077 | 1 | 0.083 | 1.72 | 1.35 |
| Cs9–F17 | 3.078 | 1 | 0.087 | 1.72 | 1.35 |
| Cs9–F24 | 3.078 | 1 | 0.085 | 1.72 | 1.35 |
| Cs10–F31 | 3.078 | 1 | 0.087 | 1.72 | 1.35 |
| Cs1–F14 | 3.079 | 1 | 0.087 | 1.72 | 1.35 |
| Cs3–F23 | 3.079 | 1 | 0.085 | 1.72 | 1.35 |
| Cs4–F35 | 3.079 | 1 | 0.085 | 1.72 | 1.35 |
| Cs4–F23 | 3.079 | 1 | 0.087 | 1.72 | 1.35 |
| Cs6–F15 | 3.079 | 1 | 0.084 | 1.72 | 1.35 |
| Cs6–F27 | 3.079 | 1 | 0.087 | 1.72 | 1.35 |
| Cs7–F32 | 3.079 | 1 | 0.087 | 1.72 | 1.35 |
| Cs1–F5 | 3.080 | 1 | 0.087 | 1.72 | 1.36 |
| Cs12–F34 | 3.080 | 1 | 0.086 | 1.72 | 1.36 |
| Cs1–F33 | 3.081 | 1 | 0.087 | 1.73 | 1.36 |
| Cs3–F16 | 3.082 | 1 | 0.086 | 1.73 | 1.36 |
| Cs6–F32 | 3.082 | 1 | 0.083 | 1.73 | 1.36 |
| Cs9–F18 | 3.082 | 1 | 0.086 | 1.73 | 1.36 |
| Cs3–F35 | 3.083 | 1 | 0.086 | 1.73 | 1.36 |
| Cs4–F6 | 3.083 | 1 | 0.086 | 1.73 | 1.36 |
| Cs6–F31 | 3.083 | 1 | 0.084 | 1.73 | 1.36 |
| Cs12–F7 | 3.083 | 1 | 0.086 | 1.73 | 1.36 |
| Cs10–F6 | 3.085 | 1 | 0.086 | 1.73 | 1.36 |
| Cs1–F31 | 3.086 | 1 | 0.086 | 1.73 | 1.36 |
| Cs8–F16 | 3.089 | 1 | 0.081 | 1.73 | 1.36 |
| Cs6–F16 | 3.090 | 1 | 0.085 | 1.73 | 1.36 |
| Cs9–F5 | 3.090 | 1 | 0.083 | 1.73 | 1.36 |
| Cs9–F4 | 3.090 | 1 | 0.083 | 1.73 | 1.36 |
| Cs4–F18 | 3.091 | 1 | 0.082 | 1.73 | 1.36 |
| Cs7–F7 | 3.092 | 1 | 0.083 | 1.73 | 1.36 |
| Cs12–F35 | 3.092 | 1 | 0.085 | 1.73 | 1.36 |
| Cs5–F7 | 3.093 | 1 | 0.081 | 1.73 | 1.36 |
| Cs1–F15 | 3.094 | 1 | 0.084 | 1.73 | 1.36 |
| Cs2–F34 | 3.095 | 1 | 0.080 | 1.73 | 1.36 |
| Cs4–F13 | 3.095 | 1 | 0.084 | 1.73 | 1.36 |
| Cs8–F36 | 3.095 | 1 | 0.080 | 1.73 | 1.36 |
| Cs12–F27 | 3.095 | 1 | 0.084 | 1.73 | 1.36 |
| Cs10–F32 | 3.096 | 1 | 0.084 | 1.73 | 1.36 |
| Cs11–F9 | 3.097 | 1 | 0.080 | 1.73 | 1.36 |
| Cs11–F26 | 3.098 | 1 | 0.080 | 1.73 | 1.36 |
| Cs1–F26 | 3.102 | 1 | 0.081 | 1.74 | 1.36 |
| Cs8–F17 | 3.104 | 1 | 0.079 | 1.74 | 1.37 |
| Cs12–F33 | 3.105 | 1 | 0.080 | 1.74 | 1.37 |
| Cs3–F6 | 3.107 | 1 | 0.079 | 1.74 | 1.37 |
| Cs5–F8 | 3.108 | 1 | 0.078 | 1.74 | 1.37 |
| Cs8–F5 | 3.109 | 1 | 0.078 | 1.74 | 1.37 |
| Cs8–F4 | 3.110 | 1 | 0.078 | 1.74 | 1.37 |
| Cs12–F13 | 3.111 | 1 | 0.078 | 1.74 | 1.37 |
| Cs11–F25 | 3.112 | 1 | 0.077 | 1.74 | 1.37 |
| Cs12–F14 | 3.113 | 1 | 0.079 | 1.74 | 1.37 |
| Cs5–F31 | 3.114 | 1 | 0.077 | 1.74 | 1.37 |
| Cs2–F18 | 3.117 | 1 | 0.077 | 1.75 | 1.37 |
| Cs5–F15 | 3.118 | 1 | 0.077 | 1.75 | 1.37 |
| Cs2–F23 | 3.119 | 1 | 0.077 | 1.75 | 1.37 |
| Cs11–F14 | 3.120 | 1 | 0.076 | 1.75 | 1.37 |
| Cs8–F24 | 3.121 | 1 | 0.076 | 1.75 | 1.37 |
| Cs2–F22 | 3.124 | 1 | 0.076 | 1.75 | 1.37 |
| Cs11–F33 | 3.125 | 1 | 0.076 | 1.75 | 1.37 |
| Cs12–F11 | 3.163 | 1 | 0.073 | 1.77 | 1.39 |
| Cs12–F28 | 3.180 | 1 | 0.070 | 1.78 | 1.40 |
| Cs12–F21 | 3.196 | 1 | 0.069 | 1.79 | 1.41 |
| Cs7–F21 | 3.197 | 1 | 0.069 | 1.79 | 1.41 |
| Cs10–F29 | 3.198 | 1 | 0.069 | 1.79 | 1.41 |
| Cs6–F3 | 3.199 | 1 | 0.068 | 1.79 | 1.41 |
| Cs3–F1 | 3.200 | 1 | 0.068 | 1.79 | 1.41 |
| Cs4–F10 | 3.203 | 1 | 0.068 | 1.79 | 1.41 |
| Cs7–F19 | 3.203 | 1 | 0.068 | 1.79 | 1.41 |
| Cs3–F30 | 3.204 | 1 | 0.068 | 1.79 | 1.41 |
| Cs6–F10 | 3.204 | 1 | 0.068 | 1.79 | 1.41 |
| Cs10–F30 | 3.205 | 1 | 0.068 | 1.79 | 1.41 |
| Cs10–F28 | 3.205 | 1 | 0.068 | 1.79 | 1.41 |
| Cs7–F20 | 3.207 | 1 | 0.068 | 1.80 | 1.41 |
| Cs9–F12 | 3.207 | 1 | 0.067 | 1.80 | 1.41 |
| Cs1–F2 | 3.210 | 1 | 0.067 | 1.80 | 1.41 |
| Cs9–F2 | 3.211 | 1 | 0.067 | 1.80 | 1.41 |
| Cs4–F11 | 3.214 | 1 | 0.067 | 1.80 | 1.41 |
| Cs1–F3 | 3.215 | 1 | 0.066 | 1.80 | 1.41 |
| Cs4–F12 | 3.215 | 1 | 0.067 | 1.80 | 1.41 |
| Cs6–F29 | 3.215 | 1 | 0.066 | 1.80 | 1.41 |
| Cs1–F1 | 3.218 | 1 | 0.066 | 1.80 | 1.42 |
| Cs3–F20 | 3.218 | 1 | 0.066 | 1.80 | 1.42 |
| Cs9–F19 | 3.229 | 1 | 0.065 | 1.81 | 1.42 |
| Cs11–Ni1 | 3.637 | 1 | 0.047 | 1.93 | 1.71 |
| Cs5–Ni1 | 3.639 | 1 | 0.047 | 1.93 | 1.71 |
| Cs7–Ni4 | 3.647 | 1 | 0.048 | 1.93 | 1.71 |
| Cs3–Ni4 | 3.650 | 1 | 0.047 | 1.93 | 1.72 |
| Cs6–Ni3 | 3.650 | 1 | 0.048 | 1.93 | 1.72 |
| Cs3–Ni2 | 3.651 | 1 | 0.047 | 1.94 | 1.72 |
| Cs6–Ni2 | 3.654 | 1 | 0.047 | 1.94 | 1.72 |
| Cs12–Ni1 | 3.656 | 1 | 0.042 | 1.97 | 1.68 |
| Cs9–Ni2 | 3.657 | 1 | 0.047 | 1.94 | 1.72 |
| Cs9–Ni4 | 3.659 | 1 | 0.047 | 1.94 | 1.72 |
| Cs4–Ni4 | 3.660 | 1 | 0.047 | 1.94 | 1.72 |
| Cs9–Ni3 | 3.661 | 1 | 0.047 | 1.94 | 1.72 |
| Cs10–Ni2 | 3.663 | 1 | 0.047 | 1.94 | 1.72 |
| Cs12–Ni4 | 3.663 | 1 | 0.046 | 1.94 | 1.72 |
| Cs1–Ni4 | 3.665 | 1 | 0.046 | 1.94 | 1.72 |
| Cs10–Zn4 | 3.615 | 1 | 0.042 | 1.95 | 1.66 |
| Cs1–Zn3 | 3.633 | 1 | 0.041 | 1.96 | 1.67 |
| Cs4–Zn1 | 3.633 | 1 | 0.041 | 1.96 | 1.67 |
| Cs2–Zn1 | 3.634 | 1 | 0.045 | 1.96 | 1.67 |
| Cs2–Zn4 | 3.637 | 1 | 0.045 | 1.96 | 1.67 |
| Cs8–Zn1 | 3.638 | 1 | 0.044 | 1.96 | 1.67 |
| Cs8–Zn4 | 3.639 | 1 | 0.044 | 1.97 | 1.67 |
| Cs8–Zn3 | 3.639 | 1 | 0.044 | 1.97 | 1.67 |
| Cs5–Zn3 | 3.655 | 1 | 0.043 | 1.97 | 1.68 |
| Cs11–Zn3 | 3.655 | 1 | 0.043 | 1.97 | 1.68 |
| Cs7–Zn2 | 3.671 | 1 | 0.045 | 1.95 | 1.73 |
| Cs6–Zn2 | 3.672 | 1 | 0.044 | 1.95 | 1.73 |
| Cs3–Zn2 | 3.675 | 1 | 0.044 | 1.95 | 1.73 |
| Cs4–Zn2 | 3.678 | 1 | 0.044 | 1.95 | 1.73 |
| Cs10–Zn2 | 3.681 | 1 | 0.044 | 1.95 | 1.73 |
| Cs12–Zn2 | 3.683 | 1 | 0.043 | 1.95 | 1.73 |
| Cs2–Mg2 | 3.665 | 1 | 0.038 | 2.05 | 1.61 |
| Cs7–Mg2 | 3.671 | 1 | 0.033 | 2.09 | 1.58 |
| Cs3–Mg3 | 3.686 | 1 | 0.032 | 2.10 | 1.58 |
| Cs6–Mg4 | 3.694 | 1 | 0.032 | 2.11 | 1.59 |
| Cs9–Mg1 | 3.697 | 1 | 0.032 | 2.11 | 1.59 |
| Cs3–Cs7 | 4.030 | 1 | 0.030 | 2.02 | 2.02 |
| Cs1–Cs9 | 4.044 | 1 | 0.029 | 2.02 | 2.02 |
| Cs4–Cs9 | 4.049 | 1 | 0.028 | 2.02 | 2.02 |
| Cs1–Cs6 | 4.050 | 1 | 0.028 | 2.02 | 2.02 |
| Cs10–Cs9 | 4.051 | 1 | 0.028 | 2.03 | 2.03 |
| Cs1–Cs12 | 4.058 | 1 | 0.028 | 2.03 | 2.03 |
| Cs10–Cs3 | 4.065 | 1 | 0.028 | 2.03 | 2.03 |
| Cs6–Cs7 | 4.066 | 1 | 0.028 | 2.03 | 2.03 |
| Cs3–Cs4 | 4.067 | 1 | 0.028 | 2.03 | 2.03 |
| Cs10–Cs6 | 4.077 | 1 | 0.027 | 2.04 | 2.04 |
| Cs12–Cs7 | 4.077 | 1 | 0.027 | 2.04 | 2.04 |
| Cs12–Cs4 | 4.096 | 1 | 0.026 | 2.05 | 2.05 |

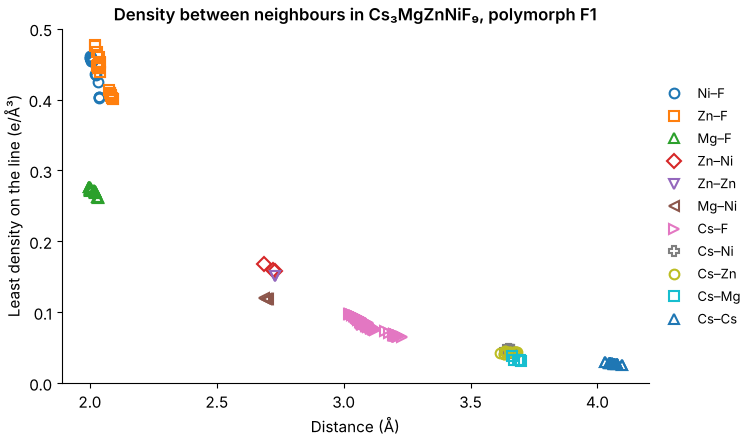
Ordering F1-200 (P1). The least electron density on the straight line between each pair of neighbours, against their distance.

This is the density in e/Å³ along the densest contact of each pair of elements, against the share of the way from the first atom to the second.

| Share | Ni–F, 2.00 Å | Zn–F, 2.02 Å | Mg–F, 1.99 Å | Zn–Ni, 2.69 Å | Zn–Zn, 2.73 Å | Mg–Ni, 2.68 Å | Cs–F, 3.02 Å | Cs–Ni, 3.65 Å | Cs–Zn, 3.63 Å | Cs–Mg, 3.66 Å | Cs–Cs, 4.03 Å |
| --- | --- | --- | --- | --- | --- | --- | --- | --- | --- | --- | --- |
| 0.15 | 29.6 | 41 | 18.1 | 18.5 | 17.5 | 7.37 | 17 | 7.15 | 7.27 | 6.98 | 4.45 |
| 0.20 | 15.5 | 18.6 | 7.62 | 5.61 | 5.21 | 2.16 | 4.44 | 2.11 | 2.14 | 2.08 | 1.57 |
| 0.25 | 6.83 | 7.59 | 3.07 | 1.84 | 1.7 | 0.658 | 1.89 | 1.09 | 1.1 | 1.08 | 0.8 |
| 0.30 | 2.94 | 3.18 | 1.26 | 0.73 | 0.675 | 0.246 | 1.11 | 0.58 | 0.592 | 0.573 | 0.384 |
| 0.35 | 1.34 | 1.46 | 0.562 | 0.365 | 0.34 | 0.14 | 0.665 | 0.29 | 0.298 | 0.286 | 0.174 |
| 0.40 | 0.714 | 0.783 | 0.322 | 0.229 | 0.214 | 0.12 | 0.38 | 0.143 | 0.147 | 0.14 | 0.078 |
| 0.45 | 0.492 | 0.53 | 0.278 | 0.177 | 0.165 | 0.126 | 0.215 | 0.0756 | 0.077 | 0.0727 | 0.0398 |
| 0.50 | 0.467 | 0.479 | 0.338 | 0.169 | 0.152 | 0.146 | 0.13 | 0.0508 | 0.0498 | 0.0455 | 0.0296 |
| 0.55 | 0.57 | 0.559 | 0.487 | 0.19 | 0.163 | 0.182 | 0.0986 | 0.0491 | 0.0453 | 0.0378 | 0.0398 |
| 0.60 | 0.818 | 0.787 | 0.762 | 0.259 | 0.21 | 0.259 | 0.115 | 0.0645 | 0.0566 | 0.0393 | 0.0782 |
| 0.65 | 1.29 | 1.24 | 1.25 | 0.443 | 0.335 | 0.444 | 0.193 | 0.105 | 0.0871 | 0.0457 | 0.174 |
| 0.70 | 2.11 | 2.05 | 2.1 | 0.93 | 0.673 | 0.928 | 0.386 | 0.201 | 0.164 | 0.0588 | 0.384 |
| 0.75 | 3.53 | 3.46 | 3.55 | 2.31 | 1.71 | 2.31 | 0.854 | 0.489 | 0.388 | 0.109 | 0.801 |
| 0.80 | 5.89 | 5.81 | 5.93 | 6.53 | 5.23 | 6.53 | 1.98 | 1.53 | 1.22 | 0.382 | 1.57 |
| 0.85 | 9.29 | 9.24 | 9.35 | 18.8 | 17.5 | 18.8 | 4.59 | 6.03 | 5.26 | 1.91 | 4.44 |

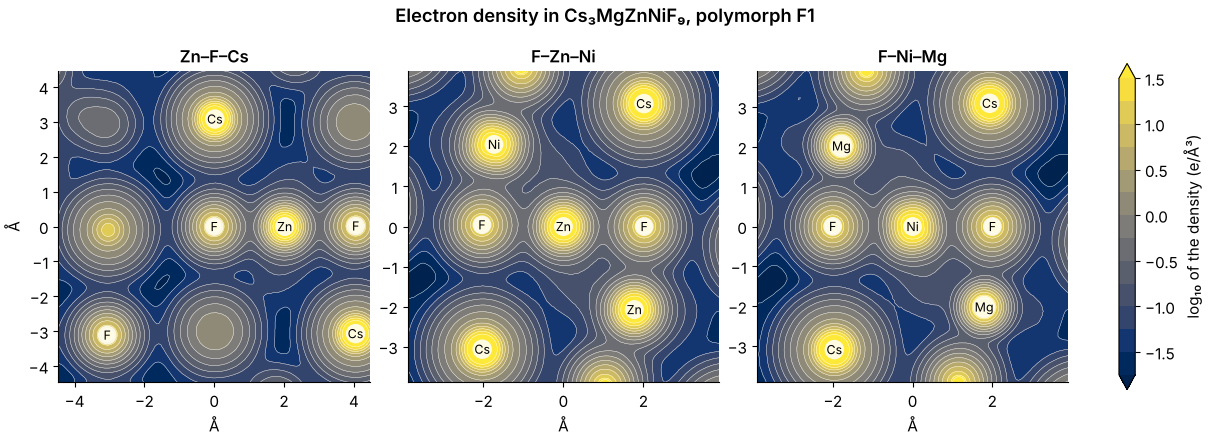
Ordering F1-200 (P1). The density of all electrons in planes through Zn–F–Cs, F–Zn–Ni and F–Ni–Mg, with contours a quarter of a decade apart. Atoms within 0.35 Å of a plane are labelled.

The electron localisation function, ELF, is near 1 where electrons pair, 0.5 in a uniform gas, and near 0 between closed shells. It was found from the smooth valence orbitals, as the mean of the two spins', on a grid of 50×64×72 points, so it is only qualitative near a nucleus, and means nothing inside the cores. These are its values along the same lines.

| Share | Ni–F | Zn–F | Mg–F | Zn–Ni | Zn–Zn | Mg–Ni | Cs–F | Cs–Ni | Cs–Zn | Cs–Mg | Cs–Cs |
| --- | --- | --- | --- | --- | --- | --- | --- | --- | --- | --- | --- |
| 0.25 | 0.38 | 0.04 | 0.03 | 0.12 | 0.12 | 0.01 | 0.89 | 0.90 | 0.91 | 0.91 | 0.90 |
| 0.30 | 0.25 | 0.09 | 0.09 | 0.14 | 0.15 | 0.02 | 0.91 | 0.86 | 0.87 | 0.87 | 0.85 |
| 0.35 | 0.15 | 0.14 | 0.21 | 0.11 | 0.11 | 0.03 | 0.88 | 0.76 | 0.77 | 0.76 | 0.70 |
| 0.40 | 0.09 | 0.14 | 0.36 | 0.08 | 0.07 | 0.04 | 0.79 | 0.41 | 0.45 | 0.44 | 0.30 |
| 0.45 | 0.06 | 0.11 | 0.49 | 0.07 | 0.07 | 0.06 | 0.51 | 0.09 | 0.10 | 0.11 | 0.04 |
| 0.50 | 0.13 | 0.12 | 0.60 | 0.07 | 0.07 | 0.07 | 0.14 | 0.02 | 0.03 | 0.02 | 0.01 |
| 0.55 | 0.34 | 0.28 | 0.69 | 0.07 | 0.06 | 0.08 | 0.04 | 0.02 | 0.02 | 0.01 | 0.04 |
| 0.60 | 0.59 | 0.54 | 0.77 | 0.10 | 0.07 | 0.11 | 0.06 | 0.04 | 0.03 | 0.01 | 0.30 |
| 0.65 | 0.77 | 0.74 | 0.81 | 0.18 | 0.11 | 0.18 | 0.27 | 0.07 | 0.05 | 0.02 | 0.70 |
| 0.70 | 0.82 | 0.81 | 0.83 | 0.31 | 0.14 | 0.30 | 0.59 | 0.14 | 0.08 | 0.02 | 0.85 |
| 0.75 | 0.82 | 0.82 | 0.82 | 0.43 | 0.12 | 0.43 | 0.78 | 0.26 | 0.14 | 0.01 | 0.90 |

| Pair | Mean ELF where the density is least |
| --- | --- |
| Ni–F | 0.08 |
| Zn–F | 0.11 |
| Mg–F | 0.47 |
| Zn–Ni | 0.06 |
| Zn–Zn | 0.07 |
| Mg–Ni | 0.05 |
| Cs–F | 0.03 |
| Cs–Ni | 0.02 |
| Cs–Zn | 0.02 |
| Cs–Mg | 0.01 |
| Cs–Cs | 0.01 |

Only the outer shell of Mg counts in this ELF, which raises it beside that element even where a bond is ionic. A high value there doesn't show covalent bonding.

Its maxima above 0.6 that lie over 0.45 Å from every nucleus mark bonding pairs, lone pairs, or the closed outer shell of an anion or a cation. One this close to a heavy atom can lie inside its core. In a void with almost no density the function is unreliable. Those over 0.5 Å beyond the nearest atom's covalent radius aren't listed. This is the highest beside each site.

| Nearest site | ELF | Fractional position | Distance (Å) | Next nearest | Its distance (Å) |
| --- | --- | --- | --- | --- | --- |
| Cs1 | 0.91 | 0.760 0.188 0.333 | 0.89 | F15 | 2.50 |
| Cs9 | 0.91 | 0.740 0.812 0.167 | 0.88 | F18 | 2.49 |
| Cs7 | 0.91 | 0.260 0.188 0.833 | 0.88 | F33 | 2.48 |
| Cs3 | 0.91 | 0.240 0.812 0.667 | 0.89 | F36 | 2.48 |
| Cs10 | 0.91 | 0.560 0.578 0.528 | 0.88 | F32 | 2.51 |
| Cs4 | 0.91 | 0.060 0.578 0.028 | 0.87 | F14 | 2.50 |
| Cs6 | 0.91 | 0.500 0.312 0.417 | 0.92 | F9 | 2.46 |
| Cs12 | 0.91 | 0.940 0.422 0.972 | 0.89 | F35 | 2.50 |
| Cs2 | 0.91 | 0.680 0.672 0.903 | 0.89 | F34 | 2.44 |
| Cs5 | 0.91 | 0.860 0.281 0.694 | 0.88 | F28 | 2.39 |
| Cs8 | 0.91 | 0.120 0.734 0.306 | 0.89 | F4 | 2.51 |
| Cs11 | 0.91 | 0.480 0.266 0.083 | 0.87 | F21 | 2.41 |
| F13 | 0.85 | 0.240 0.422 0.944 | 0.56 | Ni1 | 2.28 |
| F32 | 0.85 | 0.540 0.422 0.653 | 0.54 | Ni1 | 2.22 |
| F36 | 0.85 | 0.400 0.859 0.417 | 0.54 | Ni2 | 2.31 |
| F9 | 0.85 | 0.660 0.359 0.167 | 0.57 | Ni3 | 2.26 |
| F34 | 0.85 | 0.760 0.578 0.056 | 0.57 | Ni3 | 2.32 |
| F16 | 0.85 | 0.260 0.578 0.556 | 0.55 | Zn4 | 2.31 |
| F6 | 0.85 | 0.340 0.641 0.833 | 0.57 | Zn2 | 2.26 |
| F27 | 0.85 | 0.160 0.359 0.667 | 0.55 | Zn2 | 2.25 |
| F25 | 0.85 | 0.520 0.078 0.306 | 0.58 | Ni2 | 2.31 |
| F17 | 0.85 | 0.460 0.578 0.347 | 0.54 | Zn1 | 2.24 |
| F8 | 0.85 | 0.260 0.156 0.556 | 0.57 | Ni2 | 2.27 |
| F35 | 0.85 | 0.960 0.578 0.847 | 0.54 | Zn4 | 2.27 |
| F18 | 0.85 | 0.900 0.859 0.917 | 0.55 | Mg2 | 2.29 |
| F24 | 0.85 | 0.840 0.641 0.333 | 0.57 | Ni3 | 2.25 |
| F33 | 0.85 | 0.100 0.141 0.083 | 0.56 | Mg1 | 2.29 |
| F15 | 0.85 | 0.600 0.141 0.583 | 0.54 | Mg3 | 2.28 |
| F31 | 0.85 | 0.740 0.422 0.444 | 0.57 | Mg4 | 2.30 |
| F7 | 0.85 | 0.020 0.094 0.806 | 0.55 | Ni4 | 2.34 |
| F4 | 0.85 | 0.980 0.906 0.194 | 0.56 | Ni4 | 2.35 |
| F22 | 0.85 | 0.480 0.906 0.694 | 0.54 | Ni2 | 2.35 |
| F23 | 0.85 | 0.280 0.906 0.889 | 0.57 | Ni4 | 2.35 |
| F14 | 0.85 | 0.020 0.406 0.139 | 0.57 | Ni3 | 2.30 |
| F26 | 0.85 | 0.760 0.141 0.083 | 0.55 | Ni4 | 2.25 |
| F5 | 0.85 | 0.740 0.859 0.417 | 0.54 | Ni2 | 2.25 |
| F11 | 0.85 | 0.540 0.453 0.014 | 0.55 | Zn1 | 2.08 |
| F28 | 0.85 | 0.720 0.547 0.764 | 0.54 | Zn4 | 2.10 |
| F3 | 0.84 | 0.160 0.266 0.403 | 0.55 | Zn3 | 2.09 |
| F2 | 0.84 | 0.300 0.031 0.222 | 0.55 | Mg1 | 2.04 |
| F21 | 0.84 | 0.640 0.250 0.917 | 0.55 | Mg2 | 2.00 |
| F10 | 0.84 | 0.200 0.547 0.250 | 0.56 | Mg4 | 1.98 |
| F12 | 0.84 | 0.440 0.766 0.097 | 0.56 | Mg1 | 2.05 |
| F30 | 0.84 | 0.940 0.766 0.611 | 0.55 | Mg3 | 2.08 |
| F29 | 0.84 | 0.980 0.547 0.472 | 0.56 | Mg4 | 1.97 |
| F1 | 0.84 | 0.020 0.984 0.542 | 0.55 | Mg3 | 2.07 |
| F19 | 0.84 | 0.540 0.969 0.028 | 0.56 | Mg2 | 2.03 |
| F20 | 0.84 | 0.800 0.031 0.736 | 0.56 | Mg2 | 2.00 |

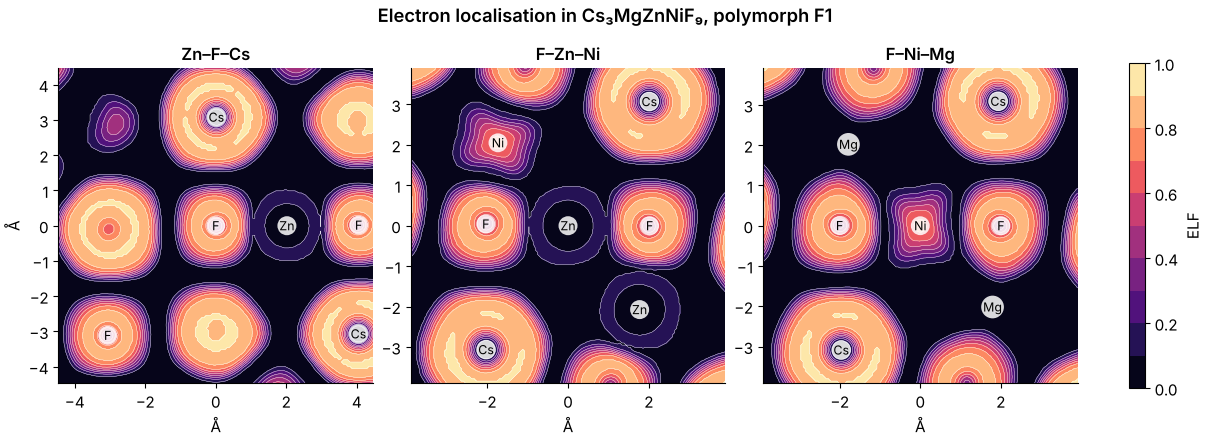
Ordering F1-200 (P1). The electron localisation function of the valence electrons in planes through Zn–F–Cs, F–Zn–Ni and F–Ni–Mg. Atoms within 0.35 Å of a plane are labelled, and values inside their cores mean nothing. Any specks or ragged edges where the density is low are numerical noise.

VASP averages an electron's electrostatic energy in the smooth density over a small sphere round each nucleus. Between atoms of one element, a lower energy tends to bind the core electrons more tightly. It isn't a core level, which also feels exchange and correlation, and the true shape of the atom's own shells inside its sphere. So calculated core levels can split by more or less. These are VASP's values in eV, with the atoms in order of atomic number.

```
 average (electrostatic) potential at core
       1-119.1894       2-119.1948       3-119.2089       4-118.8473       5-118.8329
       6-119.0689       7-118.8440       8-118.9639       9-118.9646      10-119.2165
      11-119.2419      12-119.2099      13-119.0659      14-118.8454      15-118.8478
      16-118.9937      17-118.9766      18-118.8438      19-119.0478      20-119.0396
      21-119.0909      22-118.8528      23-118.8662      24-118.8615      25-118.9587
      26-118.8420      27-118.9838      28-119.2402      29-119.2168      30-119.2155
      31-118.8547      32-119.0740      33-118.8566      34-118.9674      35-118.9892
      36-118.9589      37 -40.2546      38 -40.2405      39 -40.2403      40 -40.2384
      41 -90.9556      42 -90.6228      43 -90.6211      44 -90.6382      45 -69.8652
      46 -69.6697      47 -69.8588      48 -69.8858      49 -74.1934      50 -74.0274
      51 -74.1838      52 -74.2003      53 -74.0173      54 -74.1611      55 -74.1515
      56 -74.0593      57 -74.1663      58 -74.1935      59 -74.0353      60 -74.1714
```

| Site | Energy at the core (eV) | Below the element's mean (eV) | Madelung potential of the Bader charges (V) | Of the nominal charges (V) |
| --- | --- | --- | --- | --- |
| Cs1 | -74.193 | +0.06 | -7.85 | -8.76 |
| Cs2 | -74.027 | -0.10 | -8.19 | -9.27 |
| Cs3 | -74.184 | +0.05 | -7.88 | -8.82 |
| Cs4 | -74.200 | +0.07 | -7.85 | -8.74 |
| Cs5 | -74.017 | -0.11 | -8.20 | -9.29 |
| Cs6 | -74.161 | +0.03 | -7.93 | -8.85 |
| Cs7 | -74.151 | +0.02 | -7.88 | -8.86 |
| Cs8 | -74.059 | -0.07 | -8.16 | -9.23 |
| Cs9 | -74.166 | +0.04 | -7.91 | -8.82 |
| Cs10 | -74.194 | +0.06 | -7.86 | -8.77 |
| Cs11 | -74.035 | -0.09 | -8.19 | -9.25 |
| Cs12 | -74.171 | +0.04 | -7.93 | -8.79 |
| Mg1 | -40.255 | +0.01 | -18.46 | -21.60 |
| Mg2 | -40.240 | 0.00 | -18.51 | -21.61 |
| Mg3 | -40.240 | 0.00 | -18.47 | -21.63 |
| Mg4 | -40.238 | -0.01 | -18.44 | -21.63 |
| Zn1 | -69.865 | +0.05 | -16.24 | -20.83 |
| Zn2 | -69.670 | -0.15 | -15.40 | -20.12 |
| Zn3 | -69.859 | +0.04 | -16.25 | -20.84 |
| Zn4 | -69.886 | +0.07 | -16.18 | -20.81 |
| Ni1 | -90.956 | +0.25 | -16.40 | -21.17 |
| Ni2 | -90.623 | -0.09 | -15.69 | -20.64 |
| Ni3 | -90.621 | -0.09 | -15.68 | -20.61 |
| Ni4 | -90.638 | -0.07 | -15.61 | -20.61 |
| F1 | -119.189 | +0.18 | +9.59 | +11.58 |
| F2 | -119.195 | +0.19 | +9.60 | +11.60 |
| F3 | -119.209 | +0.20 | +9.62 | +11.64 |
| F4 | -118.847 | -0.16 | +9.32 | +11.47 |
| F5 | -118.833 | -0.17 | +9.30 | +11.42 |
| F6 | -119.069 | +0.06 | +8.72 | +11.52 |
| F7 | -118.844 | -0.16 | +9.29 | +11.43 |
| F8 | -118.964 | -0.04 | +8.60 | +11.38 |
| F9 | -118.965 | -0.04 | +8.62 | +11.40 |
| F10 | -119.216 | +0.21 | +9.63 | +11.65 |
| F11 | -119.242 | +0.23 | +8.86 | +11.61 |
| F12 | -119.210 | +0.20 | +9.61 | +11.63 |
| F13 | -119.066 | +0.06 | +8.70 | +11.51 |
| F14 | -118.845 | -0.16 | +9.32 | +11.46 |
| F15 | -118.848 | -0.16 | +9.34 | +11.43 |
| F16 | -118.994 | -0.01 | +8.67 | +11.38 |
| F17 | -118.977 | -0.03 | +8.60 | +11.40 |
| F18 | -118.844 | -0.16 | +9.31 | +11.42 |
| F19 | -119.048 | +0.04 | +10.31 | +11.53 |
| F20 | -119.040 | +0.03 | +10.29 | +11.50 |
| F21 | -119.091 | +0.08 | +9.52 | +11.50 |
| F22 | -118.853 | -0.15 | +9.34 | +11.44 |
| F23 | -118.866 | -0.14 | +9.36 | +11.49 |
| F24 | -118.862 | -0.15 | +9.37 | +11.48 |
| F25 | -118.959 | -0.05 | +8.60 | +11.38 |
| F26 | -118.842 | -0.17 | +9.28 | +11.43 |
| F27 | -118.984 | -0.02 | +8.67 | +11.39 |
| F28 | -119.240 | +0.23 | +8.86 | +11.61 |
| F29 | -119.217 | +0.21 | +9.63 | +11.64 |
| F30 | -119.216 | +0.21 | +9.62 | +11.63 |
| F31 | -118.855 | -0.15 | +9.34 | +11.46 |
| F32 | -119.074 | +0.07 | +8.71 | +11.51 |
| F33 | -118.857 | -0.15 | +9.35 | +11.47 |
| F34 | -118.967 | -0.04 | +8.59 | +11.40 |
| F35 | -118.989 | -0.02 | +8.67 | +11.40 |
| F36 | -118.959 | -0.05 | +8.59 | +11.36 |

The Madelung potentials are Ewald sums over point charges at the other nuclei. A higher one binds electrons more tightly, but it leaves out the atom's own charge and the shapes of its neighbours, so it need not follow small shifts. Their energy, E = ½ Σ qV, is -5.61 eV per atom with the Bader charges and -8.54 with the nominal ones.

### Means over the orderings

The weights are scaled to add to one: 0.698, 0.177 and 0.125. The spread is the weighted standard deviation.

| Element | Bader charge (e) | Spread between orderings (e) | Volume (Å³) |
| --- | --- | --- | --- |
| Cs | +0.920 | 0.000 | 30.46 |
| Mg | +1.718 | 0.000 | 4.67 |
| Zn | +1.484 | 0.003 | 8.75 |
| Ni | +1.438 | 0.002 | 8.55 |
| F | -0.822 | 0.000 | 13.85 |

| Pair | Distance (Å) | Least density (e/Å³) | Orderings that have it |
| --- | --- | --- | --- |
| Ni–F | 2.006 | 0.455 | F1-8 (C2/m), S5 (P21/m) and F1-200 (P1) |
| Zn–F | 2.055 | 0.429 | F1-8 (C2/m), S5 (P21/m) and F1-200 (P1) |
| Mg–F | 2.011 | 0.271 | F1-8 (C2/m), S5 (P21/m) and F1-200 (P1) |
| Zn–Ni | 2.722 | 0.159 | F1-8 (C2/m), S5 (P21/m) and F1-200 (P1) |
| Mg–Ni | 2.692 | 0.119 | F1-8 (C2/m), S5 (P21/m) and F1-200 (P1) |
| Cs–F | 3.101 | 0.083 | F1-8 (C2/m), S5 (P21/m) and F1-200 (P1) |
| Cs–Ni | 3.658 | 0.047 | F1-8 (C2/m), S5 (P21/m) and F1-200 (P1) |
| Cs–Zn | 3.652 | 0.043 | F1-8 (C2/m), S5 (P21/m) and F1-200 (P1) |
| Cs–Mg | 3.684 | 0.033 | F1-8 (C2/m), S5 (P21/m) and F1-200 (P1) |
| Cs–Cs | 4.055 | 0.028 | F1-8 (C2/m), S5 (P21/m) and F1-200 (P1) |
| Zn–Zn | 2.728 | 0.152 | F1-200 (P1) |

## Elastic constants of Cs3MgZnNiF9, polymorph F1

The elastic tensor says how hard the crystal is to deform in each way, and so whether it is mechanically stable, how stiff a polycrystal or a film of it would be, and how fast sound travels in it. It is found here by straining the cell a little, relaxing the atoms and reading the stress.

### Ordering 1 of polymorph F1, which stands for 67% of the weight at 300 K

The calculations are in VASP, with the projector augmented-wave method, plane waves up to 600 eV and r²SCAN+rVV10 with a Hubbard U of 2.6 eV on Ni's d shell (fitted to HSE06's moment). The cell has 30 atoms, and its k-mesh is 3×3×2, centred on Γ. There is no spin–orbit coupling. Every distorted cell keeps that mesh and the same Fourier grids, of which the finer is 128×180×216, so that the errors of the grids cancel between cells. VASP calculates one fixed geometry at a time, which is called a point, and a quasi-Newton optimiser outside it moves the atoms between points, with a first guess at the curvatures that it corrects as it goes. The U comes from a separate calculation on this compound, and is held fixed as the cell is strained. No error bar here covers its uncertainty. The spins are in the lowest collinear order that was found for this structure. The cell's moment is 0.00 μB, and the moments within the atoms' spheres are -1.75, 1.75 μB on Ni.

The U and these settings move the minimum a little, so the cell was relaxed again, from where an earlier relaxation had ended, and then the atoms alone. The points' volumes were 476.03, 485.61, 476.84, 476.84, 476.84, 476.84, 476.84, 476.84, 476.84, 476.84, 476.84, 476.84 and 476.84 Å³. The second is a deliberate change, which tests the stress against the energy. A soft crystal's stress depends strongly on where its atoms sit, so the limit on forces is 3 meV/Å, or 6 after eight points. VASP's input for the last of these points was:

```
ENCUT = 600
PREC = Normal
LASPH = True
GGA_COMPAT = False
LMAXMIX = 6
LREAL = False
ISIF = 2
ALGO = Normal
EDIFF = 1.5e-06
NELM = 100
NELMIN = 14
NBANDS = 149
ISMEAR = 0
SIGMA = 0.03
NGXF = 128
NGYF = 180
NGZF = 216
NGX = 40
NGY = 54
NGZ = 72
AMIX = 0.2
AMIX_MAG = 0.6
BMIX_MAG = 0.3
AMIN = 0.03
ISPIN = 2
MAGMOM = 0.0 0.0 0.0 0.0 0.0 0.0 0.0 0.0 0.0 0.0 0.0 0.0 0.0 0.0 0.0 0.0 0.0 0.0 0.0 0.0 -1.743 1.743 0.0 0.0 0.0 0.0 0.0 0.0 0.0 0.0
LDAU = True
LDAUTYPE = 2
LDAUL = -1 -1 2 -1 -1
LDAUU = 0.0 0.0 2.6 0.0 0.0
LDAUJ = 0 0 0 0 0
METAGGA = R2SCAN
LUSE_VDW = True
IVDW_NL = 2
BPARAM = 11.95
CPARAM = 0.0093
```

At the first point the electrons settled in these cycles, whose columns are the step, the energy in eV, its change, the change of the band energy, the number of evaluations, and the residuals of the orbitals and of the density:

```
DAV:   1     0.472494083785E+04    0.47249E+04   -0.11938E+05  7395   0.311E+03
DAV:   2     0.870277910914E+03   -0.38547E+04   -0.36802E+04  8385   0.110E+03
DAV:   3    -0.287349738708E+03   -0.11576E+04   -0.11176E+04  9390   0.564E+02
DAV:   4    -0.432053231907E+03   -0.14470E+03   -0.14252E+03  9600   0.232E+02
DAV:   5    -0.439905763149E+03   -0.78525E+01   -0.76508E+01  9285   0.489E+01
DAV:   6    -0.440698390898E+03   -0.79263E+00   -0.76495E+00  9015   0.127E+01    0.459E+01
DAV:   7    -0.349622208730E+03    0.91076E+02   -0.15896E+02  8880   0.168E+02    0.204E+01
DAV:   8    -0.347460313481E+03    0.21619E+01   -0.14785E+01  9210   0.778E+01    0.127E+01
DAV:   9    -0.346217647554E+03    0.12427E+01   -0.11892E+01  9195   0.797E+01    0.699E+00
DAV:  10    -0.346741079403E+03   -0.52343E+00   -0.36858E+00  9555   0.180E+01    0.384E+00
DAV:  11    -0.346813090085E+03   -0.72011E-01   -0.68429E-01  8730   0.128E+01    0.143E+00
DAV:  12    -0.346833744905E+03   -0.20655E-01   -0.83305E-02  9150   0.127E+01    0.763E-01
DAV:  13    -0.346834159556E+03   -0.41465E-03   -0.35005E-02  9345   0.447E+00    0.554E-01
DAV:  14    -0.346834589821E+03   -0.43027E-03   -0.10589E-02  8730   0.389E+00    0.300E-01
DAV:  15    -0.346834871842E+03   -0.28202E-03   -0.44131E-03  9120   0.721E-01    0.206E-01
DAV:  16    -0.346834637701E+03    0.23414E-03   -0.23281E-03  9015   0.115E+00    0.823E-02
DAV:  17    -0.346834592529E+03    0.45172E-04   -0.25006E-04  9390   0.372E-01    0.442E-02
DAV:  18    -0.346834567613E+03    0.24917E-04   -0.11646E-04  9030   0.211E-01    0.166E-02
DAV:  19    -0.346834570382E+03   -0.27695E-05   -0.16396E-05  7365   0.157E-01    0.965E-03
DAV:  20    -0.346834575947E+03   -0.55652E-05   -0.85653E-06  5085   0.412E-02    0.601E-03
DAV:  21    -0.346834573063E+03    0.28844E-05   -0.42166E-06  4665   0.659E-02    0.468E-03
DAV:  22    -0.346834574074E+03   -0.10106E-05   -0.35558E-06  4515   0.233E-02
```

For each point the next listing has VASP's last cycle, its energy in eV and its stress, and then the largest force. The stress is in kbar, in the order xx, yy, zz, xy, yz, zx, and is positive in compression. Below, stresses are multiplied by −0.1, to be in GPa and positive in tension, and are put in the order xx, yy, zz, yz, xz, xy.

```
point 1
DAV:  22    -0.346834574074E+03   -0.10106E-05   -0.35558E-06  4515   0.233E-02
   1 F= -.34683457E+03 E0= -.34683457E+03  d E =-.320979E-62  mag=    -0.0000
  in kB      -3.40980    -3.22820    -3.29895     0.00000    -0.00000    -0.01431
  largest force 22.3 meV/Å
point 2
DAV:  17    -0.346809293862E+03    0.89921E-06   -0.54456E-07  3120   0.133E-02
   1 F= -.34680929E+03 E0= -.34680929E+03  d E =-.531183E-17  mag=    -0.0000
  in kB     -13.69990   -13.30722   -13.48215     0.00000    -0.00000    -0.04863
  largest force 18.6 meV/Å
point 3
DAV:  14    -0.346835353219E+03   -0.13759E-05   -0.12372E-06  3840   0.260E-02
   1 F= -.34683535E+03 E0= -.34683535E+03  d E =-.114147E-35  mag=     0.0000
  in kB      -4.46631    -4.45703    -4.46693     0.00000    -0.00000    -0.00393
  largest force 3.2 meV/Å
point 4
DAV:   5    -0.346835346332E+03   -0.52668E-06   -0.32194E-07  3120   0.104E-02
   1 F= -.34683535E+03 E0= -.34683535E+03  d E =-.137948E-34  mag=    -0.0000
  in kB      -4.47724    -4.48697    -4.49599     0.00000     0.00000    -0.00068
  largest force 3.2 meV/Å
point 5
DAV:   6    -0.346835363021E+03   -0.35850E-06   -0.12829E-05  6915   0.518E-02
   1 F= -.34683536E+03 E0= -.34683536E+03  d E =-.940720E-34  mag=    -0.0000
  in kB      -4.52570    -4.51555    -4.52740     0.00000     0.00000    -0.00958
  largest force 5.0 meV/Å
point 6
DAV:  12    -0.346827428274E+03    0.32060E-06   -0.10496E-05  7410   0.327E-02
   1 F= -.34682743E+03 E0= -.34682743E+03  d E =-.397155E-36  mag=     0.0000
  in kB      -4.95533    -4.56333    -4.59852     0.00000     0.00000    -0.17209
  largest force 58.3 meV/Å
point 7
DAV:  12    -0.346835326827E+03   -0.65639E-06   -0.14908E-05  8715   0.300E-02
   1 F= -.34683533E+03 E0= -.34683533E+03  d E =-.140342E-32  mag=    -0.0000
  in kB      -4.54967    -4.51465    -4.53714     0.00000     0.00000    -0.01831
  largest force 12.4 meV/Å
point 8
DAV:  14    -0.346833833345E+03    0.85036E-06   -0.14570E-06  3750   0.256E-02
   1 F= -.34683383E+03 E0= -.34683383E+03  d E =-.296169E-33  mag=    -0.0000
  in kB      -4.71592    -4.61168    -4.69182     0.00000     0.00000    -0.06629
  largest force 22.2 meV/Å
point 9
DAV:  14    -0.346835194143E+03    0.26227E-06   -0.14906E-06  3750   0.222E-02
   1 F= -.34683519E+03 E0= -.34683519E+03  d E =-.286737E-32  mag=     0.0000
  in kB      -4.68615    -4.66368    -4.69832     0.00000     0.00000    -0.01973
  largest force 13.5 meV/Å
point 10
DAV:  14    -0.346835293076E+03   -0.39618E-07   -0.28473E-07  3105   0.101E-02
   1 F= -.34683529E+03 E0= -.34683529E+03  d E =-.523520E-32  mag=     0.0000
  in kB      -4.57212    -4.54738    -4.58052     0.00000     0.00000    -0.01686
  largest force 5.5 meV/Å
point 11
DAV:  14    -0.346835306365E+03   -0.27339E-07   -0.20999E-07  3030   0.538E-03
   1 F= -.34683531E+03 E0= -.34683531E+03  d E =-.658042E-32  mag=    -0.0000
  in kB      -4.53517    -4.51046    -4.54019     0.00000     0.00000    -0.01447
  largest force 6.8 meV/Å
point 12
DAV:  14    -0.346835299464E+03   -0.14224E-07   -0.68045E-07  3120   0.103E-02
   1 F= -.34683530E+03 E0= -.34683530E+03  d E =-.238404E-31  mag=     0.0000
  in kB      -4.60087    -4.56676    -4.58751     0.00000     0.00000     0.03564
  largest force 5.6 meV/Å
point 13
DAV:  14    -0.346835299330E+03    0.77853E-08   -0.36193E-08  3015   0.362E-03
   1 F= -.34683530E+03 E0= -.34683530E+03  d E =-.238984E-31  mag=     0.0000
  in kB      -4.59351    -4.55521    -4.57996     0.00000     0.00000     0.03596
  largest force 5.3 meV/Å
```

The last point's cell, and its atoms' positions in Å and forces in eV/Å, follow. The atoms are in the order 18 F, 2 Mg, 2 Ni, 2 Zn and 6 Cs.

```
  volume of cell :      476.84
      direct lattice vectors                 reciprocal lattice vectors
     0.000000000 -6.109148324  0.000000000    -0.065907641 -0.163688938 -0.015756226
    -7.586433770  3.054574162  0.000250943    -0.131815282 -0.000000000 -0.031512451
     2.459657860  0.000000000-10.288647179    -0.000003215 -0.000000000 -0.097195277

 POSITION                                       TOTAL-FORCE (eV/Angst)
 -----------------------------------------------------------------------------------
     -6.96444     -1.55552     -2.60085         0.002011      0.001053      0.002216
      0.00000     -3.05457      0.00000         0.000000     -0.000000      0.000000
     -6.96444      1.55552     -2.60085         0.002011     -0.001053      0.002216
     -4.30268      1.75515     -3.62030        -0.000809     -0.000128      0.001865
     -3.56804      0.00000     -6.52892        -0.002633      0.000000     -0.004488
     -4.30268     -1.75515     -3.62030        -0.000809      0.000128      0.001865
     -2.08635     -1.73716     -1.53452         0.003485     -0.000805     -0.001703
     -1.55873     -3.05457     -3.75948         0.002633     -0.000000      0.004488
     -0.82409     -1.29942     -6.66810         0.000809     -0.000128     -0.001865
      1.83767     -1.49905     -7.68754        -0.002011     -0.001053     -0.002216
      1.22983      0.00000     -5.14432         0.000000     -0.000000      0.000000
      1.83767     -4.61010     -7.68754        -0.002011      0.001053     -0.002216
     -3.04043     -1.31742     -8.75388        -0.003485      0.000805      0.001703
     -0.82409     -4.80972     -6.66810         0.000809      0.000128     -0.001865
     -4.83181     -3.05457     -1.43578         0.002553     -0.000000      0.004622
     -3.04043      1.31742     -8.75388        -0.003485     -0.000805      0.001703
     -0.29497      0.00000     -8.85262        -0.002553      0.000000     -0.004622
     -2.08635     -4.37199     -1.53452         0.003485      0.000805     -0.001703
     -5.79651     -3.05457     -3.22328         0.000045      0.000000     -0.000666
      0.66973     -0.00000     -7.06512        -0.000045     -0.000000      0.000666
     -1.94451      0.00000     -7.71178         0.002889     -0.000000      0.000034
     -3.18226     -3.05457     -2.57662        -0.002889      0.000000     -0.000034
     -0.52630     -3.05457     -1.96594        -0.000665      0.000000     -0.001165
     -4.60047      0.00000     -8.32246         0.000665     -0.000000      0.001165
      1.22983     -3.05457     -5.14432         0.000000     -0.000000      0.000000
     -0.54812     -3.05457     -9.20292         0.001226     -0.000000      0.002302
     -4.57865      0.00000     -1.08547        -0.001226      0.000000     -0.002302
     -1.80409      0.00000     -4.04650         0.000886      0.000000     -0.001648
     -3.32269     -3.05457     -6.24190        -0.000886     -0.000000      0.001648
      0.00000      0.00000      0.00000         0.000000     -0.000000      0.000000
 -----------------------------------------------------------------------------------
    total drift:                               -0.000000      0.000000      0.000000
```

This is the unstrained structure of ordering 1 of polymorph F1. Reduced by its symmetry, with the conventional cell in Å and degrees and one atom of each site, it is:

```
C2/m; a 15.173, b 6.109, c 10.579, α 90.0, β 103.4, γ 90.0
Cs 2d 0.000 0.500 0.500
Cs 4i 0.819 0.500 0.106
Cs 4i 0.817 0.000 0.607
Cs 2a 0.000 0.000 0.000
Mg 4i 0.567 0.500 0.687
Zn 4i 0.934 0.500 0.809
Ni 4i 0.750 0.000 0.250
F 8j 0.500 0.745 0.747
F 2b 0.000 0.500 0.000
F 8j 0.659 0.287 0.648
F 4i 0.662 0.000 0.365
F 8j 0.838 0.716 0.851
F 2c 0.000 0.000 0.500
F 4i 0.659 0.500 0.860
Cs has 12 F at 3.04–3.23 Å; Mg has 6 F at 2.00–2.03 Å; Zn has 6 F at 2.04–2.09 Å; Ni has 6 F at 2.01 Å.
```

Tensors and directions refer to the frame that has x along a and y along b. In it the conventional cell's vectors, in Å, are:

```
a = 15.1729 0.0000 -0.0005
b = 0.0000 6.1091 0.0000
c = -2.4597 0.0000 10.2886
```

### The strained cells

Hooke's law in Voigt's notation is σ = C ε, where the indices 1 to 6 stand for xx, yy, zz, yz, xz and xy, and a shear is the engineering strain, twice the tensor's entry. The symmetry of this cell leaves 13 independent constants. Each strain gives six stresses, and 4 strains fix them all. Each is taken with both signs, and half the difference of the two stresses is used, which cancels the stress at rest and the term of second order. In each run the first point has the atoms carried along by the strain, and the later ones relax them at a fixed cell. The last geometry is calculated again, from its own orbitals, since the stress settles later than the energy. The forces' change between such repeats is their noise, and can take them a little over the limit.

Strain 1 is ε₁ = 1%.

```
point 1
DAV:  21    -0.346816019227E+03   -0.28945E-06   -0.30719E-06  4590   0.483E-02
   1 F= -.34681602E+03 E0= -.34681602E+03  d E =-.125520E-76  mag=     0.0000
  in kB     -17.55254    -8.75406    -9.19442     0.00000     0.00000    -0.40378
  largest force 92.3 meV/Å
point 2
DAV:  10    -0.346819473195E+03   -0.21046E-07   -0.20475E-06  4035   0.233E-02
   1 F= -.34681947E+03 E0= -.34681947E+03  d E =-.962576E-43  mag=    -0.0000
  in kB     -15.24235    -7.53894    -7.68237     0.00000     0.00000    -0.70192
  largest force 7.4 meV/Å
point 3
DAV:   8    -0.346819533184E+03    0.27102E-06   -0.23964E-06  4290   0.348E-02
   1 F= -.34681953E+03 E0= -.34681953E+03  d E =-.378112E-33  mag=     0.0000
  in kB     -15.24851    -7.47268    -7.63401     0.00000     0.00000    -0.67128
  largest force 6.9 meV/Å
point 4
DAV:   5    -0.346819537445E+03    0.75658E-06   -0.12369E-05  7440   0.759E-02
   1 F= -.34681954E+03 E0= -.34681954E+03  d E =-.227509E-29  mag=    -0.0000
  in kB     -15.04657    -7.29360    -7.45216     0.00000     0.00000    -0.69248
  largest force 4.2 meV/Å
point 5
DAV:  14    -0.346819539180E+03   -0.33058E-07   -0.10139E-07  3120   0.557E-03
   1 F= -.34681954E+03 E0= -.34681954E+03  d E =-.333924E-24  mag=    -0.0000
  in kB     -15.33134    -7.59863    -7.76134     0.00000     0.00000    -0.68936
  largest force 2.0 meV/Å
point 6
DAV:  14    -0.346819539397E+03   -0.35470E-08   -0.92029E-09  3030   0.170E-03
   1 F= -.34681954E+03 E0= -.34681954E+03  d E =-.222647E-22  mag=    -0.0000
  in kB     -15.33515    -7.60259    -7.76431     0.00000     0.00000    -0.68938
  largest force 1.5 meV/Å
```

The last point's cell, positions and forces are:

```
  volume of cell :      481.61
      direct lattice vectors                 reciprocal lattice vectors
    -0.000000020 -6.109148300 -0.000000005    -0.065255091 -0.163688938 -0.015756226
    -7.662298090  3.054574175  0.000250902    -0.130510180  0.000000000 -0.031512452
     2.484254500  0.000000000-10.288647200    -0.000003183  0.000000000 -0.097195276

 POSITION                                       TOTAL-FORCE (eV/Angst)
 -----------------------------------------------------------------------------------
     -7.03095     -1.55384     -2.59818        -0.000098     -0.000083     -0.000473
     -0.00000     -3.05457     -0.00000        -0.000000     -0.000000      0.000000
     -7.03095      1.55384     -2.59818        -0.000098      0.000083     -0.000473
     -4.34674      1.75739     -3.61738        -0.000003      0.000076     -0.000549
     -3.59732      0.00000     -6.53329        -0.000839      0.000000      0.000292
     -4.34674     -1.75739     -3.61738        -0.000003     -0.000076     -0.000549
     -2.10570     -1.74035     -1.53843         0.000741      0.000351     -0.000138
     -1.58073     -3.05457     -3.75511         0.000839     -0.000000     -0.000292
     -0.83131     -1.29719     -6.67101         0.000003      0.000076      0.000549
      1.85290     -1.50073     -7.69021         0.000098      0.000083      0.000473
      1.24213      0.00000     -5.14432        -0.000000     -0.000000      0.000000
      1.85290     -4.60842     -7.69021         0.000098     -0.000083      0.000473
     -3.07234     -1.31423     -8.74996        -0.000741     -0.000351      0.000138
     -0.83131     -4.81196     -6.67101         0.000003     -0.000076      0.000549
     -4.87160     -3.05457     -1.43657        -0.000386      0.000000      0.000255
     -3.07234      1.31423     -8.74996        -0.000741      0.000351      0.000138
     -0.30644      0.00000     -8.85183         0.000386     -0.000000     -0.000255
     -2.10570     -4.36880     -1.53843         0.000741     -0.000351     -0.000138
     -5.84840     -3.05457     -3.21973         0.000339     -0.000000      0.000753
      0.67036      0.00000     -7.06866        -0.000339      0.000000     -0.000753
     -1.96309      0.00000     -7.71166        -0.001137      0.000000     -0.000935
     -3.21495     -3.05457     -2.57674         0.001137     -0.000000      0.000935
     -0.53808     -3.05457     -1.96769         0.000622     -0.000000      0.000061
     -4.63996      0.00000     -8.32071        -0.000622      0.000000     -0.000061
      1.24213     -3.05457     -5.14432        -0.000000     -0.000000      0.000000
     -0.54928     -3.05457     -9.20157        -0.000642      0.000000      0.000082
     -4.62877      0.00000     -1.08682         0.000642     -0.000000     -0.000082
     -1.81624      0.00000     -4.04564        -0.000055      0.000000     -0.000482
     -3.36180     -3.05457     -6.24276         0.000055     -0.000000      0.000482
      0.00000      0.00000      0.00000        -0.000000     -0.000000      0.000000
 -----------------------------------------------------------------------------------
    total drift:                                0.000000      0.000000     -0.000000
```

Strain 1 reversed is ε₁ = −1%.

```
point 1
DAV:  21    -0.346815174839E+03    0.42608E-06   -0.38614E-06  4380   0.526E-02
   1 F= -.34681517E+03 E0= -.34681517E+03  d E =-.354289E-97  mag=    -0.0000
  in kB       9.08423    -0.04640     0.34792    -0.00000    -0.00000     0.37708
  largest force 92.1 meV/Å
point 2
DAV:   9    -0.346818403760E+03    0.11515E-05   -0.31216E-06  4230   0.335E-02
   1 F= -.34681840E+03 E0= -.34681840E+03  d E =-.357397E-84  mag=     0.0000
  in kB       7.00145    -1.02245    -0.88720    -0.00000    -0.00000     0.61652
  largest force 12.8 meV/Å
point 3
DAV:   7    -0.346818421967E+03    0.20989E-06   -0.55600E-06  5130   0.329E-02
   1 F= -.34681842E+03 E0= -.34681842E+03  d E =-.546488E-74  mag=     0.0000
  in kB       6.81942    -1.16809    -1.06114    -0.00000    -0.00000     0.56644
  largest force 6.9 meV/Å
point 4
DAV:   7    -0.346818430845E+03    0.17345E-06   -0.47029E-06  4605   0.266E-02
   1 F= -.34681843E+03 E0= -.34681843E+03  d E =-.392656E-69  mag=     0.0000
  in kB       6.87021    -1.05551    -0.96995    -0.00000    -0.00000     0.53606
  largest force 6.8 meV/Å
point 5
DAV:  14    -0.346818459010E+03    0.88094E-07   -0.18308E-07  3105   0.805E-03
   1 F= -.34681846E+03 E0= -.34681846E+03  d E =-.676077E-64  mag=     0.0000
  in kB       6.81675    -1.12928    -1.03251    -0.00000    -0.00000     0.57234
  largest force 2.5 meV/Å
point 6
DAV:  14    -0.346818453025E+03   -0.17353E-08   -0.20232E-07  3105   0.751E-03
   1 F= -.34681845E+03 E0= -.34681845E+03  d E =-.131462E-57  mag=    -0.0000
  in kB       6.80333    -1.16381    -1.06017    -0.00000    -0.00000     0.58308
  largest force 3.0 meV/Å
point 7
DAV:  14    -0.346818452871E+03    0.31832E-08   -0.15539E-08  2985   0.252E-03
   1 F= -.34681845E+03 E0= -.34681845E+03  d E =-.138267E-51  mag=     0.0000
  in kB       6.82660    -1.13928    -1.03573    -0.00000    -0.00000     0.58361
  largest force 4.1 meV/Å
```

The last point's cell, positions and forces are:

```
  volume of cell :      472.07
      direct lattice vectors                 reciprocal lattice vectors
    -0.000000020 -6.109148300 -0.000000005    -0.066573375 -0.163688938 -0.015756226
    -7.510569490  3.054574175  0.000250902    -0.133146748  0.000000000 -0.031512451
     2.435061300 -0.000000000-10.288647200    -0.000003247  0.000000000 -0.097195276

 POSITION                                       TOTAL-FORCE (eV/Angst)
 -----------------------------------------------------------------------------------
     -6.89301     -1.55672     -2.60175        -0.000045      0.000023      0.002196
     -0.00000     -3.05457     -0.00000         0.000000     -0.000000     -0.000000
     -6.89301      1.55672     -2.60175        -0.000045     -0.000023      0.002196
     -4.25660      1.75299     -3.62258         0.001025     -0.000557      0.000885
     -3.54271      0.00000     -6.52447         0.000658     -0.000000     -0.000321
     -4.25660     -1.75299     -3.62258         0.001025      0.000557      0.000885
     -2.06263     -1.73369     -1.53273        -0.000766      0.000442      0.001456
     -1.53280     -3.05457     -3.76393        -0.000658      0.000000      0.000321
     -0.81891     -1.30159     -6.66582        -0.001025     -0.000557     -0.000885
      1.81751     -1.49785     -7.68665         0.000045     -0.000023     -0.002196
      1.21753     -0.00000     -5.14432         0.000000     -0.000000     -0.000000
      1.81751     -4.61130     -7.68665         0.000045      0.000023     -0.002196
     -3.01287     -1.32088     -8.75567         0.000766     -0.000442     -0.001456
     -0.81891     -4.80756     -6.66582        -0.001025      0.000557     -0.000885
     -4.78657     -3.05457     -1.43312         0.000157     -0.000000      0.001148
     -3.01287      1.32088     -8.75567         0.000766      0.000442     -0.001456
     -0.28894      0.00000     -8.85528        -0.000157      0.000000     -0.001148
     -2.06263     -4.37546     -1.53273        -0.000766     -0.000442      0.001456
     -5.74143     -3.05457     -3.22596        -0.001994      0.000000     -0.000558
      0.66592      0.00000     -7.06244         0.001994     -0.000000      0.000558
     -1.92946      0.00000     -7.71122         0.001352     -0.000000     -0.003827
     -3.14605     -3.05457     -2.57717        -0.001352      0.000000      0.003827
     -0.51097     -3.05457     -1.96404         0.002984     -0.000000      0.000647
     -4.56453      0.00000     -8.32435        -0.002984      0.000000     -0.000647
      1.21753     -3.05457     -5.14432         0.000000     -0.000000     -0.000000
     -0.54701     -3.05457     -9.20367        -0.000145      0.000000     -0.000722
     -4.52850      0.00000     -1.08473         0.000145     -0.000000      0.000722
     -1.78852      0.00000     -4.04865        -0.000230      0.000000      0.000960
     -3.28699     -3.05457     -6.23974         0.000230     -0.000000     -0.000960
      0.00000      0.00000      0.00000         0.000000     -0.000000     -0.000000
 -----------------------------------------------------------------------------------
    total drift:                                0.000000     -0.000000     -0.000000
```

Strain 2 is ε₂ = 1%.

```
point 1
DAV:  21    -0.346817175894E+03   -0.42249E-06   -0.41109E-06  4890   0.473E-02
   1 F= -.34681718E+03 E0= -.34681718E+03  d E =-.146808E-37  mag=     0.0000
  in kB      -8.83235   -16.28284    -9.08118    -0.00000    -0.00000    -0.26968
  largest force 110.3 meV/Å
point 2
DAV:  10    -0.346822414577E+03    0.17878E-06   -0.28346E-06  4320   0.101E-02
   1 F= -.34682241E+03 E0= -.34682241E+03  d E =-.123131E-21  mag=    -0.0000
  in kB      -7.08291   -12.26135    -7.43349     0.00000    -0.00000     0.10947
  largest force 8.5 meV/Å
point 3
DAV:   8    -0.346822409909E+03   -0.45150E-06   -0.85850E-07  3840   0.276E-02
   1 F= -.34682241E+03 E0= -.34682241E+03  d E =-.108286E-19  mag=     0.0000
  in kB      -7.50725   -12.50999    -7.83444     0.00000    -0.00000     0.10621
  largest force 12.0 meV/Å
point 4
DAV:   7    -0.346822460312E+03   -0.69249E-06   -0.18410E-06  3855   0.315E-02
   1 F= -.34682246E+03 E0= -.34682246E+03  d E =-.191105E-19  mag=    -0.0000
  in kB      -7.51796   -12.62775    -7.84360     0.00000    -0.00000     0.08392
  largest force 6.2 meV/Å
point 5
DAV:  14    -0.346822464917E+03    0.31057E-07   -0.95764E-08  3120   0.502E-03
   1 F= -.34682246E+03 E0= -.34682246E+03  d E =-.701611E-19  mag=     0.0000
  in kB      -7.66089   -12.90627    -7.99917     0.00000    -0.00000     0.03745
  largest force 4.6 meV/Å
point 6
DAV:  14    -0.346822470331E+03   -0.21766E-07   -0.85050E-08  3030   0.405E-03
   1 F= -.34682247E+03 E0= -.34682247E+03  d E =-.125171E-18  mag=     0.0000
  in kB      -7.65657   -12.87577    -7.97906     0.00000    -0.00000     0.05000
  largest force 1.4 meV/Å
point 7
DAV:  14    -0.346822470291E+03   -0.52387E-09   -0.98954E-09  2895   0.159E-03
   1 F= -.34682247E+03 E0= -.34682247E+03  d E =-.156484E-18  mag=    -0.0000
  in kB      -7.64642   -12.86579    -7.96930     0.00000    -0.00000     0.04997
  largest force 1.0 meV/Å
```

The last point's cell, positions and forces are:

```
  volume of cell :      481.61
      direct lattice vectors                 reciprocal lattice vectors
     0.000000000 -6.170239800 -0.000000000    -0.065907641 -0.162068255 -0.015756226
    -7.586433800  3.085119900  0.000250900    -0.131815281  0.000000000 -0.031512452
     2.459657900 -0.000000000-10.288647200    -0.000003214  0.000000000 -0.097195276

 POSITION                                       TOTAL-FORCE (eV/Angst)
 -----------------------------------------------------------------------------------
     -6.96198     -1.57085     -2.59920        -0.000412     -0.000025     -0.000598
      0.00000     -3.08512     -0.00000        -0.000000      0.000000     -0.000000
     -6.96198      1.57085     -2.59920        -0.000412      0.000025     -0.000598
     -4.30082      1.78408     -3.61984        -0.000346      0.000113     -0.000371
     -3.57371      0.00000     -6.53074         0.000058     -0.000000     -0.000051
     -4.30082     -1.78408     -3.61984        -0.000346     -0.000113     -0.000371
     -2.08342     -1.76559     -1.53518        -0.000005      0.000161     -0.000642
     -1.55306     -3.08512     -3.75766        -0.000058      0.000000      0.000051
     -0.82596     -1.30104     -6.66856         0.000346      0.000113      0.000371
      1.83521     -1.51427     -7.68920         0.000412      0.000025      0.000598
      1.22983     -0.00000     -5.14432        -0.000000      0.000000     -0.000000
      1.83521     -4.65597     -7.68920         0.000412     -0.000025      0.000598
     -3.04335     -1.31953     -8.75322         0.000005     -0.000161      0.000642
     -0.82596     -4.86920     -6.66856         0.000346     -0.000113      0.000371
     -4.83056     -3.08512     -1.43472        -0.000158     -0.000000     -0.000340
     -3.04335      1.31953     -8.75322         0.000005      0.000161      0.000642
     -0.29622     -0.00000     -8.85367         0.000158      0.000000      0.000340
     -2.08342     -4.40465     -1.53518        -0.000005     -0.000161     -0.000642
     -5.79731     -3.08512     -3.22170         0.000091     -0.000000     -0.000044
      0.67053     -0.00000     -7.06670        -0.000091      0.000000      0.000044
     -1.94691     -0.00000     -7.71231        -0.000839      0.000000      0.000583
     -3.17987     -3.08512     -2.57609         0.000839     -0.000000     -0.000583
     -0.52092     -3.08512     -1.96680        -0.000125     -0.000000     -0.000070
     -4.60585     -0.00000     -8.32160         0.000125      0.000000      0.000070
      1.22983     -3.08512     -5.14432        -0.000000      0.000000     -0.000000
     -0.55318     -3.08512     -9.19761         0.000069      0.000000      0.000148
     -4.57359     -0.00000     -1.09078        -0.000069     -0.000000     -0.000148
     -1.80731     -0.00000     -4.04168         0.000107     -0.000000     -0.000146
     -3.31946     -3.08512     -6.24672        -0.000107      0.000000      0.000146
      0.00000      0.00000      0.00000        -0.000000      0.000000     -0.000000
 -----------------------------------------------------------------------------------
    total drift:                                0.000000      0.000000     -0.000000
```

Strain 2 reversed is ε₂ = −1%.

```
point 1
DAV:  21    -0.346817325853E+03   -0.57603E-06   -0.55742E-06  4830   0.460E-02
   1 F= -.34681733E+03 E0= -.34681733E+03  d E =-.265402E-80  mag=     0.0000
  in kB       0.00715     7.97892     0.19916     0.00000     0.00000     0.34241
  largest force 114.8 meV/Å
point 2
DAV:   9    -0.346822310109E+03    0.38408E-06   -0.22796E-06  4095   0.223E-02
   1 F= -.34682231E+03 E0= -.34682231E+03  d E =-.127339E-86  mag=     0.0000
  in kB      -1.14991     4.36698    -0.86670     0.00000     0.00000    -0.06250
  largest force 5.6 meV/Å
point 3
DAV:   7    -0.346822363761E+03    0.23670E-06   -0.26922E-06  4290   0.301E-02
   1 F= -.34682236E+03 E0= -.34682236E+03  d E =-.188168E-81  mag=    -0.0000
  in kB      -1.16697     4.40205    -0.87915     0.00000     0.00000    -0.04373
  largest force 2.6 meV/Å
point 4
DAV:   6    -0.346822357246E+03   -0.13071E-05   -0.12687E-05  6945   0.488E-02
   1 F= -.34682236E+03 E0= -.34682236E+03  d E =-.406994E-77  mag=    -0.0000
  in kB      -1.07204     4.48236    -0.80477     0.00000     0.00000    -0.05745
  largest force 1.6 meV/Å
point 5
DAV:  14    -0.346822357337E+03   -0.40855E-08   -0.38825E-08  3120   0.329E-03
   1 F= -.34682236E+03 E0= -.34682236E+03  d E =-.237871E-66  mag=     0.0000
  in kB      -1.18017     4.37798    -0.90617     0.00000     0.00000    -0.05592
  largest force 2.7 meV/Å
point 6
DAV:  14    -0.346822357449E+03   -0.12369E-08   -0.80212E-09  3030   0.156E-03
   1 F= -.34682236E+03 E0= -.34682236E+03  d E =-.480988E-57  mag=    -0.0000
  in kB      -1.17156     4.38752    -0.89643     0.00000     0.00000    -0.05567
  largest force 2.3 meV/Å
```

The last point's cell, positions and forces are:

```
  volume of cell :      472.07
      direct lattice vectors                 reciprocal lattice vectors
     0.000000000 -6.048056800 -0.000000000    -0.065907641 -0.165342363 -0.015756226
    -7.586433800  3.024028400  0.000250900    -0.131815281  0.000000000 -0.031512452
     2.459657900 -0.000000000-10.288647200    -0.000003214  0.000000000 -0.097195276

 POSITION                                       TOTAL-FORCE (eV/Angst)
 -----------------------------------------------------------------------------------
     -6.96197     -1.53956     -2.60015        -0.000614     -0.000172     -0.000246
      0.00000     -3.02403     -0.00000        -0.000000     -0.000000      0.000000
     -6.96197      1.53956     -2.60015        -0.000614      0.000172     -0.000246
     -4.30265      1.72636     -3.62034         0.001087     -0.000143      0.000691
     -3.56641     -0.00000     -6.52711         0.000763     -0.000000     -0.002124
     -4.30265     -1.72636     -3.62034         0.001087      0.000143      0.000691
     -2.08554     -1.70836     -1.53618        -0.000144      0.000635      0.002071
     -1.56037     -3.02403     -3.76129        -0.000763      0.000000      0.002124
     -0.82412     -1.29767     -6.66806        -0.001087     -0.000143     -0.000691
      1.83520     -1.48447     -7.68824         0.000614      0.000172      0.000246
      1.22983     -0.00000     -5.14432        -0.000000     -0.000000      0.000000
      1.83520     -4.56359     -7.68824         0.000614     -0.000172      0.000246
     -3.04123     -1.31567     -8.75222         0.000144     -0.000635     -0.002071
     -0.82412     -4.75039     -6.66806        -0.001087      0.000143     -0.000691
     -4.82820     -3.02403     -1.43507        -0.001263      0.000000      0.001515
     -3.04123      1.31567     -8.75222         0.000144      0.000635     -0.002071
     -0.29858     -0.00000     -8.85333         0.001263     -0.000000     -0.001515
     -2.08554     -4.33969     -1.53618        -0.000144     -0.000635      0.002071
     -5.79291     -3.02403     -3.22405         0.000510      0.000000      0.000396
      0.66614     -0.00000     -7.06435        -0.000510     -0.000000     -0.000396
     -1.94498     -0.00000     -7.71071        -0.000376      0.000000      0.000078
     -3.18180     -3.02403     -2.57769         0.000376     -0.000000     -0.000078
     -0.52933     -3.02403     -1.96498        -0.000517      0.000000      0.000543
     -4.59745     -0.00000     -8.32342         0.000517     -0.000000     -0.000543
      1.22983     -3.02403     -5.14432        -0.000000     -0.000000      0.000000
     -0.54339     -3.02403     -9.20836         0.000651     -0.000000     -0.000121
     -4.58339      0.00000     -1.08004        -0.000651      0.000000      0.000121
     -1.79813     -0.00000     -4.05274         0.000198     -0.000000     -0.001017
     -3.32865     -3.02403     -6.23565        -0.000198      0.000000      0.001017
      0.00000      0.00000      0.00000        -0.000000     -0.000000      0.000000
 -----------------------------------------------------------------------------------
    total drift:                                0.000000     -0.000000     -0.000000
```

Strain 3 is ε₃ = 1%, ε₄ = 1.5%.

```
point 1
DAV:  21    -0.346804366999E+03   -0.65726E-06   -0.42012E-06  6000   0.494E-02
   1 F= -.34680437E+03 E0= -.34680437E+03  d E =-.191988E-39  mag=     0.0000
  in kB      -9.18993    -8.96107   -15.94313    -0.32248    -5.74928     0.43521
  largest force 141.0 meV/Å
point 2
DAV:  10    -0.346813708183E+03    0.12334E-05   -0.10207E-05  8235   0.274E-02
   1 F= -.34681371E+03 E0= -.34681371E+03  d E =-.629402E-20  mag=     0.0000
  in kB      -7.43237    -7.62426   -12.52116    -0.00793    -3.57756     0.06011
  largest force 9.6 meV/Å
point 3
DAV:   8    -0.346813763267E+03   -0.31510E-06   -0.16287E-06  4890   0.333E-02
   1 F= -.34681376E+03 E0= -.34681376E+03  d E =-.109336E-18  mag=    -0.0000
  in kB      -7.49776    -7.71605   -12.59280    -0.01440    -3.55810     0.07405
  largest force 10.1 meV/Å
point 4
DAV:   7    -0.346813782008E+03    0.47018E-06   -0.17399E-06  4890   0.210E-02
   1 F= -.34681378E+03 E0= -.34681378E+03  d E =-.281091E-18  mag=    -0.0000
  in kB      -7.61868    -7.85212   -12.80208    -0.04714    -3.64474     0.08335
  largest force 5.6 meV/Å
point 5
DAV:  14    -0.346813793202E+03    0.24778E-07   -0.81614E-08  3900   0.595E-03
   1 F= -.34681379E+03 E0= -.34681379E+03  d E =-.248774E-17  mag=    -0.0000
  in kB      -7.66507    -7.86571   -12.84360    -0.06528    -3.68457     0.08797
  largest force 2.8 meV/Å
point 6
DAV:  14    -0.346813793194E+03    0.54570E-08   -0.99995E-09  3810   0.222E-03
   1 F= -.34681379E+03 E0= -.34681379E+03  d E =-.408592E-17  mag=    -0.0000
  in kB      -7.66029    -7.86153   -12.84010    -0.06538    -3.68517     0.08753
  largest force 3.2 meV/Å
```

The last point's cell, positions and forces are:

```
  volume of cell :      481.58
      direct lattice vectors                 reciprocal lattice vectors
    -0.000000000 -6.109148300 -0.045818600    -0.065907642 -0.163581047 -0.014385512
    -7.586433800  3.054576100  0.023162700    -0.131815281  0.000234016 -0.031202185
     2.459657900 -0.077164900-10.391533700    -0.000003214  0.000721787 -0.096238306

 POSITION                                       TOTAL-FORCE (eV/Angst)
 -----------------------------------------------------------------------------------
      0.62177     -4.63228     -2.66234        -0.000407      0.000142     -0.000605
      0.00000     -3.05457     -0.02291         0.000000      0.000000     -0.000000
     -6.96381      1.53056     -2.61410         0.000144      0.000045      0.000270
     -4.30116      1.73018     -3.62840         0.000371      0.001247      0.000798
     -3.56838     -0.05611     -6.60592         0.000259     -0.000687     -0.000792
     -4.30570     -1.78082     -3.67368         0.000066      0.000703     -0.000132
     -2.08794     -1.75655     -1.57995        -0.000033     -0.000023     -0.000418
     -1.55839     -3.07563     -3.80827        -0.000259      0.000687      0.000792
     -0.82108     -1.35092     -6.74051        -0.000066     -0.000703      0.000132
     -5.74855      1.50054     -7.75185         0.000407     -0.000142      0.000605
      1.22983     -0.03858     -5.19577         0.000000      0.000000     -0.000000
      1.83703     -4.66230     -7.80009        -0.000144     -0.000045     -0.000270
     -3.03883     -1.37518     -8.83424         0.000033      0.000023      0.000418
     -0.82561     -4.86192     -6.78579        -0.000371     -0.001247     -0.000798
     -4.83144     -3.07825     -1.48540         0.000247      0.000176     -0.000768
     -3.04539      1.25776     -8.83367         0.000503     -0.000273      0.000207
     -0.29533     -0.05348     -8.92879        -0.000247     -0.000176      0.000768
     -2.08139     -4.38950     -1.58052        -0.000503      0.000273     -0.000207
     -5.79805     -3.08035     -3.28057        -0.000381      0.000084      0.000084
      0.67127     -0.05138     -7.13362         0.000381     -0.000084     -0.000084
     -1.94440     -0.05528     -7.78746        -0.000031      0.003098     -0.000642
     -3.18237     -3.07646     -2.62673         0.000031     -0.003098      0.000642
     -0.52563     -3.07483     -2.00562         0.000307     -0.000176      0.000985
     -4.60114     -0.05691     -8.40857        -0.000307      0.000176     -0.000985
      1.22983     -3.09316     -5.21868         0.000000      0.000000     -0.000000
     -0.54749     -3.11326     -9.32438        -0.000149     -0.000870      0.000655
     -4.57928     -0.01848     -1.08981         0.000149      0.000870     -0.000655
     -1.80514     -0.02372     -4.09463        -0.000234      0.000227     -0.000180
     -3.32164     -3.10802     -6.31956         0.000234     -0.000227      0.000180
      0.00000      0.00000      0.00000         0.000000      0.000000     -0.000000
 -----------------------------------------------------------------------------------
    total drift:                               -0.000000      0.000000      0.000000
```

Strain 3 reversed is ε₃ = −1%, ε₄ = −1.5%.

```
point 1
DAV:  21    -0.346803609969E+03   -0.37538E-06   -0.36018E-06  5490   0.496E-02
   1 F= -.34680361E+03 E0= -.34680361E+03  d E =-.398097E-66  mag=     0.0000
  in kB       0.45415     0.30390     7.88264     0.30819     6.15804    -0.28142
  largest force 152.3 meV/Å
point 2
DAV:  10    -0.346813012165E+03   -0.57338E-06   -0.28477E-06  4800   0.267E-02
   1 F= -.34681301E+03 E0= -.34681301E+03  d E =-.955932E-75  mag=    -0.0000
  in kB      -0.94442    -0.75711     4.53888     0.02900     3.95410    -0.03313
  largest force 9.8 meV/Å
point 3
DAV:   8    -0.346813036515E+03    0.15830E-06   -0.43088E-06  6105   0.349E-02
   1 F= -.34681304E+03 E0= -.34681304E+03  d E =-.429514E-72  mag=    -0.0000
  in kB      -0.80603    -0.63054     4.80037     0.07802     4.08674    -0.03370
  largest force 6.4 meV/Å
point 4
DAV:   7    -0.346813074994E+03    0.22776E-06   -0.18798E-06  4710   0.199E-02
   1 F= -.34681307E+03 E0= -.34681307E+03  d E =-.649437E-70  mag=     0.0000
  in kB      -0.91053    -0.71979     4.65962     0.05834     4.03853    -0.04757
  largest force 6.0 meV/Å
point 5
DAV:  14    -0.346801314548E+03   -0.12060E-05   -0.49176E-06  5400   0.315E-02
   1 F= -.34680131E+03 E0= -.34680131E+03  d E =-.109344E-59  mag=     0.0000
  in kB      -1.45961    -0.98048     3.55538    -0.14042     3.09069    -0.29428
  largest force 77.6 meV/Å
point 6
DAV:  15    -0.346813044150E+03   -0.40299E-06   -0.69001E-06  4755   0.378E-02
   1 F= -.34681304E+03 E0= -.34681304E+03  d E =-.791763E-62  mag=     0.0000
  in kB      -1.04704    -0.83464     4.44998     0.03626     3.94378    -0.06919
  largest force 7.9 meV/Å
point 7
DAV:  14    -0.346813077329E+03    0.10613E-06   -0.26841E-07  3885   0.106E-02
   1 F= -.34681308E+03 E0= -.34681308E+03  d E =-.160041E-57  mag=    -0.0000
  in kB      -0.97761    -0.77352     4.52848     0.03714     3.95989    -0.05806
  largest force 2.0 meV/Å
point 8
DAV:  14    -0.346813077140E+03   -0.37144E-08   -0.13808E-08  3810   0.216E-03
   1 F= -.34681308E+03 E0= -.34681308E+03  d E =-.313905E-54  mag=    -0.0000
  in kB      -0.97078    -0.76597     4.53603     0.03707     3.96049    -0.05750
  largest force 2.1 meV/Å
```

The last point's cell, positions and forces are:

```
  volume of cell :      472.05
      direct lattice vectors                 reciprocal lattice vectors
    -0.000000000 -6.109148300  0.045818600    -0.065907641 -0.163817612 -0.017156423
    -7.586433800  3.054572300 -0.022660900    -0.131815281 -0.000238744 -0.031832568
     2.459657900  0.077164900-10.185760700    -0.000003215 -0.000736369 -0.098182626

 POSITION                                       TOTAL-FORCE (eV/Angst)
 -----------------------------------------------------------------------------------
     -6.95895     -1.53338     -2.55972        -0.000902     -0.000550     -0.000390
      0.00000     -3.05457      0.02291        -0.000000     -0.000000     -0.000000
     -6.96118      1.57941     -2.58584         0.000002     -0.000721      0.000128
     -4.30322      1.77818     -3.61180         0.000544      0.000002      0.000609
     -3.57116      0.05920     -6.45099         0.000308     -0.001224     -0.000925
     -4.29775     -1.73150     -3.56693        -0.000710     -0.000001      0.000057
     -2.08180     -1.71932     -1.49262        -0.000083     -0.000184     -0.000094
     -1.55562     -3.03661     -3.71162        -0.000308      0.001224      0.000925
     -0.82903     -1.24591     -6.59567         0.000710      0.000001     -0.000057
      1.83218     -1.44403     -7.60288         0.000902      0.000550      0.000390
      1.22983      0.03858     -5.09288        -0.000000     -0.000000     -0.000000
      1.83440     -4.55682     -7.57676        -0.000002      0.000721     -0.000128
     -3.04497     -1.25809     -8.66998         0.000083      0.000184      0.000094
     -0.82355     -4.75559     -6.55081        -0.000544     -0.000002     -0.000609
     -4.82705     -3.03194     -1.38433        -0.000785     -0.001112     -0.000689
     -3.03922      1.37892     -8.67204        -0.000553      0.000253     -0.000729
     -0.29972      0.05453     -8.77827         0.000785      0.001112      0.000689
     -2.08756     -4.35633     -1.49057         0.000553     -0.000253      0.000729
     -5.79240     -3.02981     -3.16450         0.000090     -0.000104      0.000337
      0.66563      0.05240     -6.99810        -0.000090      0.000104     -0.000337
     -1.94711      0.05786     -7.63443         0.000368     -0.000454     -0.001993
     -3.17967     -3.03527     -2.52818        -0.000368      0.000454      0.001993
     -0.52525     -3.03563     -1.92732        -0.000059     -0.000184      0.000995
     -4.60153      0.05822     -8.23529         0.000059      0.000184     -0.000995
      1.22983     -3.01599     -5.06997        -0.000000     -0.000000     -0.000000
     -0.54827     -2.99585     -9.08057        -0.000206      0.000502     -0.000450
     -4.57851      0.01843     -1.08204         0.000206     -0.000502      0.000450
     -1.80004      0.02117     -3.99892         0.000109      0.000237      0.000009
     -3.32674     -2.99858     -6.16369        -0.000109     -0.000237     -0.000009
      0.00000      0.00000      0.00000        -0.000000     -0.000000     -0.000000
 -----------------------------------------------------------------------------------
    total drift:                                0.000000     -0.000000      0.000000
```

Strain 4 is ε₅ = 1.5%, ε₆ = 1.5%.

```
point 1
DAV:  21    -0.346812104234E+03   -0.88319E-07   -0.11381E-05  7080   0.663E-02
   1 F= -.34681210E+03 E0= -.34681210E+03  d E =-.219701E-44  mag=     0.0000
  in kB      -4.78055    -4.70122    -3.80669    -5.00863    -0.20591    -5.55642
  largest force 90.6 meV/Å
point 2
DAV:  11    -0.346818000328E+03   -0.83731E-06   -0.30875E-06  5055   0.292E-02
   1 F= -.34681800E+03 E0= -.34681800E+03  d E =-.594775E-39  mag=     0.0000
  in kB      -5.12062    -4.11751    -4.17362    -3.76790     0.01501    -4.06254
  largest force 7.5 meV/Å
point 3
DAV:   7    -0.346818059416E+03   -0.11681E-05   -0.71875E-06  6465   0.264E-02
   1 F= -.34681806E+03 E0= -.34681806E+03  d E =-.304290E-36  mag=    -0.0000
  in kB      -5.17028    -4.16667    -4.22521    -3.77345    -0.01349    -4.10491
  largest force 2.1 meV/Å
point 4
DAV:   7    -0.346818048270E+03    0.27395E-06   -0.39486E-06  5460   0.204E-02
   1 F= -.34681805E+03 E0= -.34681805E+03  d E =-.165020E-34  mag=     0.0000
  in kB      -5.27466    -4.27766    -4.32589    -3.78049    -0.02352    -4.12385
  largest force 1.9 meV/Å
point 5
DAV:  14    -0.346818047444E+03    0.26110E-07   -0.14719E-07  3900   0.547E-03
   1 F= -.34681805E+03 E0= -.34681805E+03  d E =-.323845E-32  mag=    -0.0000
  in kB      -5.03754    -4.03429    -4.08899    -3.77877    -0.02215    -4.12040
  largest force 4.4 meV/Å
point 6
DAV:  14    -0.346818047466E+03    0.26670E-07   -0.13338E-08  3810   0.229E-03
   1 F= -.34681805E+03 E0= -.34681805E+03  d E =-.265710E-31  mag=     0.0000
  in kB      -5.23554    -4.23419    -4.28847    -3.77789    -0.02220    -4.12025
  largest force 5.0 meV/Å
point 7
DAV:  14    -0.346818047554E+03   -0.25611E-08   -0.34842E-09  3675   0.970E-04
   1 F= -.34681805E+03 E0= -.34681805E+03  d E =-.541756E-31  mag=    -0.0000
  in kB      -5.23411    -4.23251    -4.28742    -3.77804    -0.02229    -4.12058
  largest force 4.7 meV/Å
```

The last point's cell, positions and forces are:

```
  volume of cell :      476.79
      direct lattice vectors                 reciprocal lattice vectors
    -0.045818600 -6.109148300 -0.000000000    -0.064569066 -0.163204671 -0.015271957
    -7.563522600  2.997675900 -0.056647400    -0.131593742  0.000986953 -0.030525498
     2.382493000  0.018447400-10.270199800     0.000725832 -0.000005444 -0.097200719

 POSITION                                       TOTAL-FORCE (eV/Angst)
 -----------------------------------------------------------------------------------
      0.56559     -4.60289     -2.59454         0.000388      0.000145     -0.002270
     -0.02291     -3.05457     -0.00000        -0.000000     -0.000000      0.000000
     -6.97101      1.50564     -2.65122        -0.000251     -0.000931     -0.001755
     -4.29857      1.72265     -3.65214        -0.000606      0.000636     -0.000578
     -3.62757     -0.02786     -6.55509        -0.000240     -0.000145      0.001194
     -4.34776     -1.79192     -3.65538        -0.000452     -0.000197     -0.001765
     -2.12941     -1.75462     -1.55139        -0.001059     -0.000855     -0.001953
     -1.59928     -3.06517     -3.77175         0.000240      0.000145     -0.001194
     -0.87909     -1.30111     -6.67147         0.000452      0.000197      0.001765
     -5.79244      1.50986     -7.73231        -0.000388     -0.000145      0.002270
      1.19125      0.00922     -5.13510        -0.000000     -0.000000      0.000000
      1.74416     -4.59867     -7.67562         0.000251      0.000931      0.001755
     -3.09744     -1.33841     -8.77546         0.001059      0.000855      0.001953
     -0.92828     -4.81568     -6.67470         0.000606     -0.000636      0.000578
     -4.87840     -3.09144     -1.47073         0.000884     -0.000174     -0.001211
     -3.09783      1.29152     -8.77955         0.000723     -0.000682      0.001511
     -0.34845     -0.00158     -8.85612        -0.000884      0.000174      0.001211
     -2.12902     -4.38455     -1.54730        -0.000723      0.000682     -0.001511
     -5.84108     -3.10083     -3.26814         0.000305     -0.000991      0.000862
      0.61423      0.00780     -7.05871        -0.000305      0.000991     -0.000862
     -2.00072     -0.01318     -7.72645         0.001966     -0.000260      0.004296
     -3.22612     -3.07984     -2.60040        -0.001966      0.000260     -0.004296
     -0.56947     -3.05104     -1.96778        -0.000329      0.000150      0.001538
     -4.65737     -0.04198     -8.35907         0.000329     -0.000150     -0.001538
      1.16834     -3.04535     -5.13510        -0.000000     -0.000000      0.000000
     -0.63534     -3.06329     -9.20485         0.000433     -0.000580      0.001612
     -4.59151     -0.02974     -1.12200        -0.000433      0.000580     -0.001612
     -1.83232     -0.01709     -4.05903         0.000469     -0.000630     -0.001827
     -3.39453     -3.07593     -6.26782        -0.000469      0.000630      0.001827
      0.00000      0.00000     -0.00000        -0.000000     -0.000000      0.000000
 -----------------------------------------------------------------------------------
    total drift:                               -0.000000     -0.000000      0.000000
```

Strain 4 reversed is ε₅ = −1.5%, ε₆ = −1.5%.

```
point 1
DAV:  21    -0.346811657384E+03    0.95424E-07   -0.77856E-06  6405   0.621E-02
   1 F= -.34681166E+03 E0= -.34681166E+03  d E =-.112036E-44  mag=     0.0000
  in kB      -3.59589    -3.85293    -4.84001     5.01683     0.43054     5.67615
  largest force 97.4 meV/Å
point 2
DAV:  14    -0.346817893648E+03   -0.14325E-05   -0.48284E-06  4170   0.382E-02
   1 F= -.34681789E+03 E0= -.34681789E+03  d E =-.241685E-34  mag=    -0.0000
  in kB      -3.18296    -4.41710    -4.27979     3.76397     0.10467     4.06687
  largest force 20.7 meV/Å
point 3
DAV:   7    -0.346817998360E+03   -0.10362E-06   -0.64577E-06  7245   0.360E-02
   1 F= -.34681800E+03 E0= -.34681800E+03  d E =-.130495E-32  mag=    -0.0000
  in kB      -3.42055    -4.62461    -4.49620     3.81778     0.08509     4.13239
  largest force 5.1 meV/Å
point 4
DAV:   7    -0.346818005418E+03   -0.32401E-06   -0.22224E-06  5295   0.188E-02
   1 F= -.34681801E+03 E0= -.34681801E+03  d E =-.366378E-31  mag=    -0.0000
  in kB      -3.31273    -4.50213    -4.41529     3.81037     0.08027     4.12042
  largest force 2.7 meV/Å
point 5
DAV:  14    -0.346817945685E+03   -0.11844E-06   -0.53682E-07  3900   0.103E-02
   1 F= -.34681795E+03 E0= -.34681795E+03  d E =-.133955E-29  mag=     0.0000
  in kB      -3.37295    -4.52908    -4.48993     3.78562     0.07337     4.08720
  largest force 5.6 meV/Å
point 6
DAV:  14    -0.346818007727E+03    0.87897E-07   -0.47030E-07  3900   0.108E-02
   1 F= -.34681801E+03 E0= -.34681801E+03  d E =-.174494E-28  mag=     0.0000
  in kB      -3.31450    -4.50212    -4.42012     3.79962     0.08142     4.10848
  largest force 3.2 meV/Å
point 7
DAV:  14    -0.346818001170E+03   -0.51048E-07   -0.28935E-07  3900   0.105E-02
   1 F= -.34681800E+03 E0= -.34681800E+03  d E =-.844784E-28  mag=     0.0000
  in kB      -3.33803    -4.52290    -4.43530     3.80503     0.08374     4.11701
  largest force 3.4 meV/Å
point 8
DAV:  14    -0.346818008317E+03   -0.33051E-07   -0.20080E-07  3765   0.760E-03
   1 F= -.34681801E+03 E0= -.34681801E+03  d E =-.114132E-27  mag=     0.0000
  in kB      -3.32980    -4.51304    -4.42240     3.79811     0.08120     4.11003
  largest force 2.7 meV/Å
point 9
DAV:  15    -0.346811685726E+03   -0.44161E-06   -0.40975E-06  5490   0.403E-02
   1 F= -.34681169E+03 E0= -.34681169E+03  d E =-.490649E-31  mag=     0.0000
  in kB      -3.55628    -4.55642    -4.47236     3.50026    -0.00168     3.82673
  largest force 87.1 meV/Å
point 10
DAV:  14    -0.346818002712E+03   -0.15055E-06   -0.97467E-06  6510   0.381E-02
   1 F= -.34681800E+03 E0= -.34681800E+03  d E =-.107624E-27  mag=     0.0000
  in kB      -3.37762    -4.56417    -4.47542     3.78468     0.08008     4.10213
  largest force 12.7 meV/Å
point 11
DAV:  14    -0.346818010631E+03    0.48774E-07   -0.23397E-07  3840   0.773E-03
   1 F= -.34681801E+03 E0= -.34681801E+03  d E =-.139234E-27  mag=     0.0000
  in kB      -3.32455    -4.50563    -4.42076     3.79279     0.08166     4.10989
  largest force 6.0 meV/Å
point 12
DAV:  14    -0.346818005357E+03    0.66866E-08   -0.14105E-07  3810   0.695E-03
   1 F= -.34681801E+03 E0= -.34681801E+03  d E =-.175668E-27  mag=     0.0000
  in kB      -3.32676    -4.51874    -4.42330     3.79909     0.08285     4.11266
  largest force 2.4 meV/Å
point 13
DAV:  14    -0.346818005320E+03   -0.19463E-08   -0.14310E-08  3435   0.210E-03
   1 F= -.34681801E+03 E0= -.34681801E+03  d E =-.177989E-27  mag=    -0.0000
  in kB      -3.31269    -4.50414    -4.40947     3.79886     0.08261     4.11226
  largest force 1.7 meV/Å
```

The last point's cell, positions and forces are:

```
  volume of cell :      476.79
      direct lattice vectors                 reciprocal lattice vectors
     0.045818600 -6.109148300 -0.000000000    -0.067261048 -0.164193396 -0.016260685
    -7.609345000  3.111472500  0.057149200    -0.132066482 -0.000990498 -0.032502951
     2.536822800 -0.018447400-10.307094600    -0.000732262 -0.000005492 -0.097200769

 POSITION                                       TOTAL-FORCE (eV/Angst)
 -----------------------------------------------------------------------------------
     -6.92676     -1.50329     -2.54816         0.000679     -0.000085      0.000824
      0.02291     -3.05457     -0.00000        -0.000000     -0.000000      0.000000
     -6.95276      1.60726     -2.54822        -0.000139      0.000124      0.000624
     -4.30458      1.79020     -3.58681        -0.000659     -0.000645      0.000235
     -3.51165      0.02536     -6.50371        -0.000347      0.000660     -0.000495
     -4.25575     -1.71598     -3.58324        -0.000136     -0.000404      0.000769
     -2.03931     -1.71687     -1.51825        -0.000825     -0.000824      0.000421
     -1.51505     -3.04148     -3.74624         0.000347     -0.000660      0.000495
     -0.77095     -1.30014     -6.66671         0.000136      0.000404     -0.000769
      1.90005     -1.51283     -7.70179        -0.000679      0.000085     -0.000824
      1.26841     -0.00922     -5.15355        -0.000000     -0.000000      0.000000
      1.92606     -4.62338     -7.70172         0.000139     -0.000124     -0.000624
     -2.98739     -1.29926     -8.73169         0.000825      0.000824     -0.000421
     -0.72212     -4.80633     -6.66314         0.000659      0.000645     -0.000235
     -4.78041     -3.01533     -1.39826         0.000180     -0.000576      0.000668
     -2.98695      1.34188     -8.72622        -0.000026      0.000130     -0.000629
     -0.24629     -0.00079     -8.85168        -0.000180      0.000576     -0.000668
     -2.03975     -4.35801     -1.52373         0.000026     -0.000130      0.000629
     -5.74922     -3.00610     -3.17725        -0.000011     -0.000074     -0.000013
      0.72251     -0.01002     -7.07269         0.000011      0.000074      0.000013
     -1.89136      0.01082     -7.69799        -0.001491      0.000338     -0.000771
     -3.13535     -3.02694     -2.55195         0.001491     -0.000338      0.000771
     -0.48029     -3.05463     -1.96366         0.000279     -0.000455      0.000209
     -4.54641      0.03851     -8.28629        -0.000279      0.000455     -0.000209
      1.29132     -3.06380     -5.15355        -0.000000     -0.000000      0.000000
     -0.46067     -3.04804     -9.19995         0.000085      0.000284     -0.000513
     -4.56603      0.03192     -1.04999        -0.000085     -0.000284      0.000513
     -1.77262      0.01832     -4.03432        -0.000089     -0.000451      0.000595
     -3.25408     -3.03444     -6.21563         0.000089      0.000451     -0.000595
      0.00000      0.00000      0.00000        -0.000000     -0.000000      0.000000
 -----------------------------------------------------------------------------------
    total drift:                                0.000000     -0.000000     -0.000000
```

### From the stresses to their changes

With a finite basis, VASP's normal stresses carry an offset, which its energies don't, and which falls as one over the volume. It can be read from any strain that changes the volume, provided that both its cells settled and stayed in the same state. Between the two signs, Simpson's rule gives the work per volume as (σ₊ + 4σ₀ + σ₋)·ε/3, and the excess of that over the rise in energy per volume, divided by the change in relative volume, is the offset.

| strain | work (MPa) | rise in energy (MPa) | change in relative volume | offset (GPa) |
| --- | --- | --- | --- | --- |
| 1 | 8.96 | -0.37 | 0.020 | 0.466 |
| 2 | 8.90 | -0.04 | 0.020 | 0.447 |
| 3 | 8.74 | -0.24 | 0.020 | 0.449 |

Their median, 0.449 GPa, times the unstrained volume over the cell's own, is taken off every normal stress from here on. The values span 0.019 GPa. That leaves the unstrained cell with a stress of 0.010 0.007 0.009 0.000 -0.004 0.000 GPa.

Strain 1. Less the offset, the relaxed stress is 1.089 0.316 0.332 0.000 0.069 0.000 GPa, and the opposite strain's -1.136 -0.339 -0.350 0.000 -0.058 0.000. Half their difference is 1.113 0.328 0.341 0.000 0.064 0.000 GPa. From the first points, with the atoms clamped, it is 1.336 0.440 0.482 0.000 0.039 0.000 GPa. The atoms relaxed away from where the strain put them. Taking half the difference between the two signs, the root mean square and the largest shift of each element are, in mÅ: F 4.8 and 9.5; Mg 5.5 and 5.5; Ni 2.6 and 2.6; Zn 8.5 and 8.5; Cs 3.6 and 4.5.

Strain 2. Less the offset, the relaxed stress is 0.320 0.842 0.352 0.000 -0.005 0.000 GPa, and the opposite strain's -0.336 -0.892 -0.364 0.000 0.006 0.000. Half their difference is 0.328 0.867 0.358 0.000 -0.005 0.000 GPa. From the first points, with the atoms clamped, it is 0.446 1.218 0.469 0.000 0.031 0.000 GPa. The atoms relaxed away from where the strain put them. Taking half the difference between the two signs, the root mean square and the largest shift of each element are, in mÅ: F 7.7 and 11.3; Mg 2.5 and 2.5; Ni 1.3 and 1.3; Zn 4.3 and 4.3; Cs 5.9 and 7.3.

Strain 3. Less the offset, the relaxed stress is 0.322 0.342 0.840 0.369 -0.009 0.007 GPa, and the opposite strain's -0.356 -0.377 -0.907 -0.396 0.006 -0.004. Half their difference is 0.339 0.359 0.873 0.382 -0.007 0.005 GPa. From the first points, with the atoms clamped, it is 0.487 0.468 1.196 0.595 -0.036 0.032 GPa. The atoms relaxed away from where the strain put them. Taking half the difference between the two signs, the root mean square and the largest shift of each element are, in mÅ: F 11.6 and 18.3; Mg 4.2 and 4.2; Ni 2.0 and 2.0; Zn 5.9 and 5.9; Cs 9.6 and 12.5.

Strain 4. Less the offset, the relaxed stress is 0.074 -0.026 -0.020 0.002 0.412 0.378 GPa, and the opposite strain's -0.118 0.001 -0.008 -0.008 -0.411 -0.380. Half their difference is 0.096 -0.014 -0.006 0.005 0.412 0.379 GPa. From the first points, with the atoms clamped, it is 0.059 0.042 -0.052 0.032 0.562 0.501 GPa. The atoms relaxed away from where the strain put them. Taking half the difference between the two signs, the root mean square and the largest shift of each element are, in mÅ: F 11.4 and 20.8; Mg 4.5 and 4.5; Ni 4.1 and 4.1; Zn 9.2 and 9.2; Cs 4.3 and 6.0.

### Checks

The energies give a second estimate of each strain's stiffness, ε·Cε/|ε|², which owes nothing to the stresses. It can be much noisier, since the number of plane waves changes in steps with the cell, and so is only a check against gross errors. The sag is the work done on a cell, by the trapezoid rule, less its rise in energy, as a mean over the two signs. It is near zero if the response is linear, and large if the atoms or electrons fell into another state.

| strain | stiffness from the stresses (GPa) | from the energies (GPa) | mean sag (meV/atom) | largest shift of an atom (mÅ) | largest stress that the fit misses (GPa) |
| --- | --- | --- | --- | --- | --- |
| 1 | 111.3 | 109.6 | 0.008 | 11.3 | 0.001 |
| 2 | 86.7 | 86.6 | 0.001 | 11.6 | 0.003 |
| 3 | 44.5 | 45.2 | -0.011 | 19.1 | 0.002 |
| 4 | 26.3 | 25.8 | 0.012 | 23.0 | 0.002 |

To test the k-mesh, strain 1's relaxed cells were calculated again on a 4×3×3 mesh, without relaxing further. Less the offset, the stress came out, in GPa, as:

```
strain 1          1.0977 0.3263 0.3404 0.0000 0.0694 0.0000
strain 1 reversed -1.1256 -0.3265 -0.3385 0.0000 -0.0585 0.0000
```

Divided by the strain's smallest component, 1%, the change in half their difference moves a constant by at most 0.15 GPa.

To test the strain's size, strain 4 was repeated at half of it.

For ε₅ = 0.75%, ε₆ = 0.75%, the points were:

```
point 1
DAV:  21    -0.346829659044E+03    0.15718E-06   -0.76855E-06  7095   0.557E-02
   1 F= -.34682966E+03 E0= -.34682966E+03  d E =-.588329-100  mag=    -0.0000
  in kB      -4.77455    -4.70444    -4.25691    -2.51085    -0.13125    -2.75497
  largest force 45.3 meV/Å
point 2
DAV:   8    -0.346831107599E+03    0.16146E-06   -0.20247E-06  4800   0.270E-02
   1 F= -.34683111E+03 E0= -.34683111E+03  d E =-.121701E-87  mag=    -0.0000
  in kB      -5.01896    -4.49650    -4.51621    -1.87824     0.00220    -2.01082
  largest force 8.0 meV/Å
point 3
DAV:   7    -0.346831090594E+03   -0.71952E-07   -0.14137E-06  4830   0.150E-02
   1 F= -.34683109E+03 E0= -.34683109E+03  d E =-.497543E-70  mag=     0.0000
  in kB      -5.00692    -4.40022    -4.48379    -1.78113     0.02827    -1.91997
  largest force 9.4 meV/Å
point 4
DAV:   6    -0.346831134615E+03   -0.77187E-06   -0.80963E-06  7080   0.274E-02
   1 F= -.34683113E+03 E0= -.34683113E+03  d E =-.187869E-55  mag=     0.0000
  in kB      -4.95954    -4.39840    -4.45777    -1.83347    -0.00032    -1.98971
  largest force 8.9 meV/Å
point 5
DAV:  14    -0.346829639699E+03    0.35233E-06   -0.20997E-06  4845   0.241E-02
   1 F= -.34682964E+03 E0= -.34682964E+03  d E =-.139206E-37  mag=     0.0000
  in kB      -4.74841    -4.62368    -4.39436    -2.27386    -0.26315    -2.51244
  largest force 39.7 meV/Å
point 6
DAV:  14    -0.346831132882E+03    0.44857E-06   -0.32508E-06  5115   0.288E-02
   1 F= -.34683113E+03 E0= -.34683113E+03  d E =-.209581E-34  mag=     0.0000
  in kB      -4.94792    -4.48092    -4.48342    -1.92328    -0.04917    -2.08817
  largest force 6.0 meV/Å
point 7
DAV:  14    -0.346831135786E+03   -0.69085E-08   -0.30308E-07  3885   0.904E-03
   1 F= -.34683114E+03 E0= -.34683114E+03  d E =-.850811E-33  mag=     0.0000
  in kB      -4.91758    -4.44477    -4.45036    -1.91605    -0.04158    -2.07857
  largest force 7.3 meV/Å
point 8
DAV:  14    -0.346831140115E+03    0.10412E-06   -0.20430E-07  3810   0.802E-03
   1 F= -.34683114E+03 E0= -.34683114E+03  d E =-.291114E-32  mag=     0.0000
  in kB      -4.95150    -4.43364    -4.45482    -1.86988    -0.01851    -2.02715
  largest force 2.7 meV/Å
point 9
DAV:  14    -0.346831140025E+03    0.12991E-07   -0.25962E-08  3675   0.247E-03
   1 F= -.34683114E+03 E0= -.34683114E+03  d E =-.547457E-32  mag=     0.0000
  in kB      -4.94621    -4.42784    -4.44961    -1.87077    -0.02009    -2.02703
  largest force 1.6 meV/Å
```

For ε₅ = −0.75%, ε₆ = −0.75%, the points were:

```
point 1
DAV:  21    -0.346829269063E+03    0.13336E-05   -0.38303E-06  5085   0.592E-02
   1 F= -.34682927E+03 E0= -.34682927E+03  d E =-.161973E-71  mag=    -0.0000
  in kB      -4.21247    -4.29839    -4.79517     2.48772     0.18286     2.84843
  largest force 48.4 meV/Å
point 2
DAV:  10    -0.346830884102E+03   -0.60706E-06   -0.55183E-06  6465   0.154E-02
   1 F= -.34683088E+03 E0= -.34683088E+03  d E =-.943251E-53  mag=     0.0000
  in kB      -3.82930    -4.42500    -4.37731     1.86234     0.03412     2.02600
  largest force 9.8 meV/Å
point 3
DAV:   8    -0.346830930651E+03    0.53304E-06   -0.26540E-06  5295   0.377E-02
   1 F= -.34683093E+03 E0= -.34683093E+03  d E =-.101106E-45  mag=     0.0000
  in kB      -3.84814    -4.43702    -4.37638     1.87762     0.02469     2.05512
  largest force 8.7 meV/Å
point 4
DAV:   7    -0.346830960453E+03   -0.35103E-06   -0.46631E-06  6135   0.201E-02
   1 F= -.34683096E+03 E0= -.34683096E+03  d E =-.147983E-41  mag=     0.0000
  in kB      -3.95506    -4.51288    -4.49438     1.88999     0.03404     2.06211
  largest force 2.2 meV/Å
point 5
DAV:  14    -0.346830936011E+03   -0.12398E-07   -0.23671E-07  3900   0.898E-03
   1 F= -.34683094E+03 E0= -.34683094E+03  d E =-.116058E-35  mag=    -0.0000
  in kB      -4.04148    -4.55773    -4.58092     1.89864     0.04003     2.05759
  largest force 6.6 meV/Å
point 6
DAV:  14    -0.346830971495E+03    0.58044E-07   -0.96971E-08  3810   0.800E-03
   1 F= -.34683097E+03 E0= -.34683097E+03  d E =-.264860E-32  mag=    -0.0000
  in kB      -4.00350    -4.56161    -4.54695     1.88218     0.03348     2.05002
  largest force 3.1 meV/Å
point 7
DAV:  14    -0.346830969991E+03   -0.50175E-07   -0.17301E-07  3810   0.728E-03
   1 F= -.34683097E+03 E0= -.34683097E+03  d E =-.399897E-31  mag=    -0.0000
  in kB      -4.01015    -4.56734    -4.55532     1.88224     0.03277     2.04609
  largest force 1.5 meV/Å
point 8
DAV:  14    -0.346830970128E+03   -0.41982E-08   -0.27770E-08  3675   0.224E-03
   1 F= -.34683097E+03 E0= -.34683097E+03  d E =-.138660E-30  mag=    -0.0000
  in kB      -3.98995    -4.54798    -4.53462     1.88254     0.03271     2.04594
  largest force 1.2 meV/Å
```

Less the offset, the relaxed stress is 0.046 -0.006 -0.004 0.002 0.203 0.187 GPa, and the opposite strain's -0.050 0.006 0.005 -0.003 -0.205 -0.188. Half their difference is 0.048 -0.006 -0.004 0.003 0.204 0.188 GPa. Doubled, that is 0.096 -0.012 -0.009 0.005 0.407 0.375 GPa, against the whole strain's 0.096 -0.014 -0.006 0.005 0.412 0.379. The difference has a part of 0.0004 GPa that is common to the three normal stresses, and at most 0.0043 GPa besides. The first is read as noise in the pressure, which any strain would have, and over a normal strain of 1% it is 0.04 GPa in a constant. The second holds noise as well as any curvature, and over the whole strain's smallest component, 1.5%, it is 0.29 GPa.

### The tensor

A least-squares fit of a tensor with the crystal's symmetry to all these stresses has 7 to spare. It leaves at most 0.26 GPa unexplained in a constant, and a standard deviation of 0.15 GPa. With the atoms relaxed it is, in GPa:

```
   111.3     32.8     34.0      0.0      6.4      0.0
    32.8     86.7     35.9      0.0     -0.8      0.0
    34.0     35.9     87.3      0.0     -0.5      0.0
     0.0      0.0      0.0     25.5      0.0      0.3
     6.4     -0.8     -0.5      0.0     27.4      0.0
     0.0      0.0      0.0      0.3      0.0     25.3
```

With the atoms clamped it is:

```
   133.6     44.3     48.4      0.0      3.9      0.0
    44.3    121.8     46.8      0.0      2.9      0.0
    48.4     46.8    119.6      0.0     -3.5      0.0
     0.0      0.0      0.0     39.7      0.0      2.1
     3.9      2.9     -3.5      0.0     37.4      0.0
     0.0      0.0      0.0      2.1      0.0     33.4
```

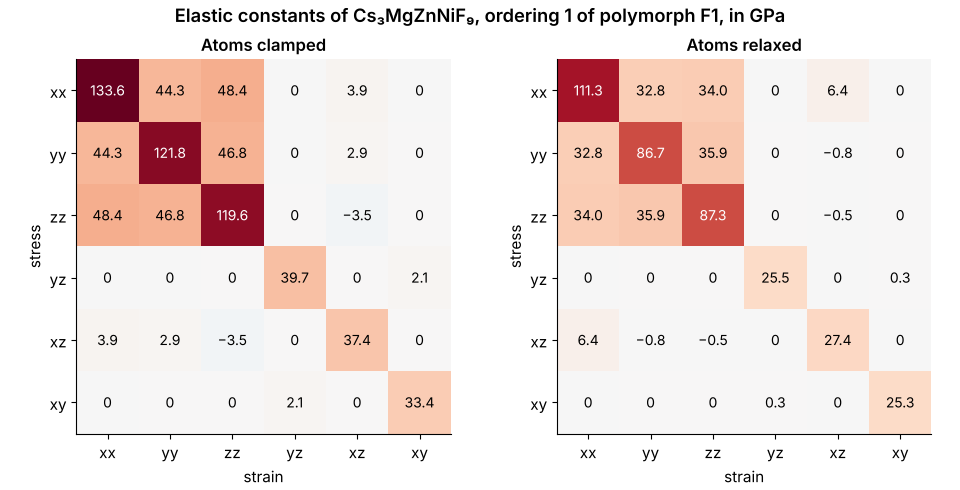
The elastic constants of ordering 1 of polymorph F1 in GPa, with the atoms carried along by the strain (left) and after they relax (right). The atoms' own relaxation lowers the six diagonal constants by 17 to 36%.

The error bar of a constant is taken as the root of the summed squares of the fit's scatter, the change with the mesh and the change with the size of the strain, which is √(0.15² + 0.15² + 0.29²) = 0.36 GPa. A constant with an index of 1, 2 or 3 also has the noise in the pressure, which makes √(0.36² + 0.04²) = 0.36 GPa. It covers those alone, as far as the runs here test them. It leaves out the cutoff, the Fourier grids, the limit on forces, the stress left in the unstrained cell, the functional's error and the effect of temperature.

A crystal is mechanically stable if every strain costs energy, which needs all six eigenvalues to be positive in Kelvin's form, where each shear's row and column is multiplied by √2. They are 50.0, 51.1, 51.5, 51.5, 72.7 and 164.9 GPa. It is mechanically stable, since the tensor's least eigenvalue is 50.0 GPa, for a strain in the proportions ε₄ = −0.72, ε₆ = 1. This tests uniform strains only. The atoms relax within each strained cell's own size and symmetry, so an unstable vibration need not show.

### A polycrystal's moduli

The compliance is the tensor's inverse. In 1/TPa it is:

```
   10.94    -2.88    -3.09     0.00    -2.69     0.00
   -2.88    14.65    -4.89     0.00     1.00     0.00
   -3.09    -4.89    14.67     0.00     0.85     0.00
    0.00     0.00     0.00    39.25     0.00    -0.54
   -2.69     1.00     0.85     0.00    37.11     0.00
    0.00     0.00     0.00    -0.54     0.00    39.60
```

Voigt's bound gives every grain the same strain. With A = C₁₁ + C₂₂ + C₃₃ = 285.3, B = C₁₂ + C₁₃ + C₂₃ = 102.7 and D = C₄₄ + C₅₅ + C₆₆ = 78.2 GPa, the bulk modulus is (A + 2B)/9 = 54.5 GPa and the shear modulus (A − B + 3D)/15 = 27.8 GPa. Reuss's bound gives every grain the same stress. The same sums of the compliance are A′ = 40.26, B′ = -10.86 and D′ = 115.96 per TPa, so the bulk modulus is 1/(A′ + 2B′) = 54.0 GPa and the shear modulus 15/(4A′ − 4B′ + 3D′) = 27.2 GPa.

Hill's means of the two bounds are K = 54.2 GPa and G = 27.5 GPa. Young's modulus is then 9KG/(3K + G) = 70.5 GPa, and Poisson's ratio (3K − 2G)/(6K + 2G) = 0.283. The universal index of anisotropy comes from the ratios of the bounds, as 5 × 27.813/27.157 + 54.513/53.959 − 6 = 0.13, where an isotropic solid has 0.

Pugh's ratio K/G is 1.97. The larger it is, the more easily the crystal shears for its resistance to compression.

### How it depends on direction

Written with four indices, C_ijkl is the entry of Voigt's matrix, and S_ijkl is that of the compliance above, halved for each of its two pairs of indices that is a shear. Along a unit vector n, Young's modulus is 1/(S_ijkl n_i n_j n_k n_l), and the linear compressibility, by which a pressure shortens that direction, is S_ijkk n_i n_j. The shear modulus and Poisson's ratio also depend on a second direction at right angles, so the table has their ranges. The squares of the three sound speeds are the eigenvalues of C_ijkl n_j n_l over the density. The directions are those of the conventional cell.

| direction | Young's modulus (GPa) | linear compressibility (1/TPa) | shear modulus (GPa) | Poisson's ratio | sound speeds (km/s) |
| --- | --- | --- | --- | --- | --- |
| [1 0 0] | 91.4 | 4.96 | 25.3 to 26.9 | 0.26 to 0.28 | 2.25, 2.32, 4.73 |
| [0 1 0] | 68.2 | 6.88 | 25.0 to 25.7 | 0.19 to 0.34 | 2.24, 2.27, 4.16 |
| [0 0 1] | 69.2 | 6.78 | 25.3 to 25.7 | 0.18 to 0.35 | 2.25, 2.27, 4.19 |
| [1 1 0] | 80.4 | 5.23 | 25.7 to 29.3 | 0.26 to 0.32 | 2.27, 2.42, 4.59 |
| [1 0 1] | 80.5 | 5.24 | 25.7 to 29.9 | 0.26 to 0.32 | 2.27, 2.44, 4.59 |
| [1 0 −1] | 69.2 | 5.77 | 25.0 to 33.3 | 0.26 to 0.34 | 2.24, 2.59, 4.34 |
| [0 1 1] | 68.6 | 6.81 | 25.5 to 25.7 | 0.18 to 0.35 | 2.26, 2.27, 4.18 |
| [1 1 1] | 75.3 | 5.44 | 25.6 to 31.5 | 0.25 to 0.34 | 2.26, 2.51, 4.49 |
| [1 1 −1] | 68.0 | 5.86 | 25.2 to 33.2 | 0.27 to 0.33 | 2.25, 2.59, 4.30 |

Over all directions, given as Cartesian unit vectors, Young's modulus runs from 65.1 GPa along (0.59, 0.74, -0.32) to 97.3 GPa along (0.97, 0.00, 0.23), and the linear compressibility runs from 4.87 per TPa along (0.97, 0.00, 0.22) to 6.88 per TPa along (0.00, 1.00, 0.00). The shear modulus runs from 25.0 to 33.3 GPa, and Poisson's ratio from 0.18 to 0.35.

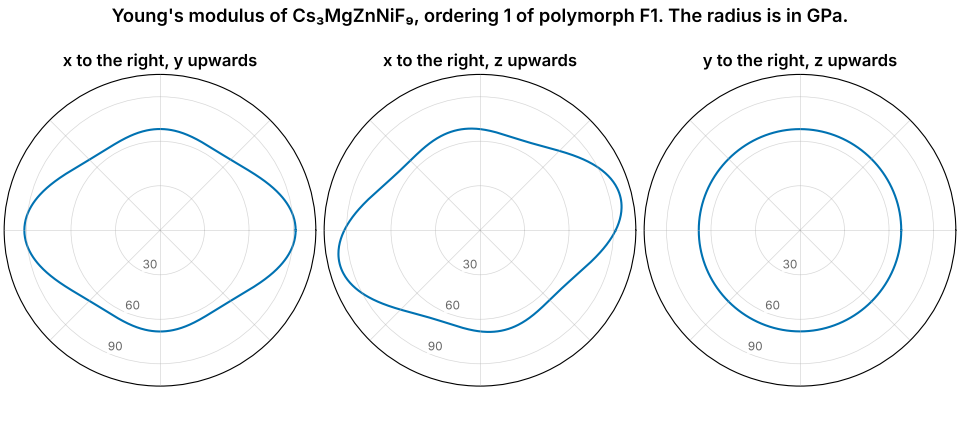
Young's modulus of ordering 1 of polymorph F1 along each direction in the three Cartesian planes. An isotropic solid would give three equal circles. Over all directions, in these planes or not, it runs from 65.1 to 97.3 GPa.

### Sound and the Debye temperature

With the standard atomic masses, the cell's 1436.16 u in 476.84 Å³ make a density ρ of 5.001 g/cm³. In a polycrystal the longitudinal speed is √((K + 4G/3)/ρ) = 4.263 km/s and the transverse √(G/ρ) = 2.344 km/s. With these as v_l and v_t, Debye's mean speed is v = [(2/v_t³ + 1/v_l³)/3]^(−1/3) = 2.613 km/s. Averaging the single crystal's own 1/v³ over directions gives 2.605 km/s instead. With 30 atoms in the cell, Debye's wave number is k_D = (6π² N/V)^(1/3) = 1.5502 per Å, and the Debye temperature is ħ k_D v/k_B = 309 K. It governs the lattice's heat capacity at low temperatures, and ignores the optical branches.

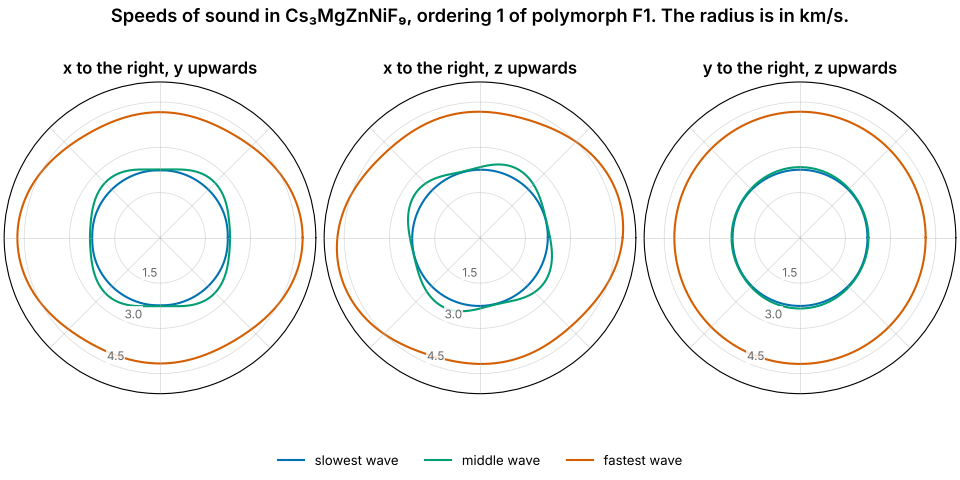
The phase speeds of the three sound waves of ordering 1 of polymorph F1 along each direction in the three Cartesian planes. In these planes the slowest falls to 2.24 km/s, and the fastest reaches 4.78 km/s.

For error bars, the working above was repeated on 1,000 tensors. In each, every independent constant was shifted by a Gaussian draw with a standard deviation of 0.36 GPa. The noise in the pressure, 0.04 GPa, was drawn once for all the constants whose indices are both at most 3, and separately for each that has one such index. Half the range that holds the middle 68% of the results gives K = 54.2 ± 0.2 GPa, G = 27.5 ± 0.1 GPa, a Young's modulus of 70.5 ± 0.3 GPa, a Poisson's ratio of 0.283 ± 0.001, a longitudinal speed of 4.26 ± 0.01 km/s, a transverse speed of 2.34 ± 0.01 km/s and a Debye temperature of 309 ± 1 K. These leave out the uncertainty of Hill's mean itself, which the bounds put within ±0.3 GPa for K and ±0.3 GPa for G.

### Films

A film that is held to a substrate has an equal strain e in its plane and no stress on its faces. Its energy per volume is M e², where M is the plane's biaxial modulus, and its strain along the normal is proportional to e. The tensor gives these for the low-index planes:

| plane | biaxial modulus (GPa) | normal strain over e | energy at a misfit of 2% (meV/atom) |
| --- | --- | --- | --- |
| (1 0 0) | 104.8 | -0.57 | 4.2 |
| (0 1 0) | 106.1 | -0.79 | 4.2 |
| (0 0 1) | 103.2 | -0.80 | 4.1 |
| (1 1 0) | 98.5 | -0.84 | 3.9 |
| (1 0 1) | 93.3 | -0.82 | 3.7 |
| (1 0 −1) | 97.3 | -0.83 | 3.9 |
| (0 1 1) | 105.2 | -0.80 | 4.2 |
| (1 1 1) | 97.7 | -0.83 | 3.9 |
| (1 1 −1) | 102.0 | -0.82 | 4.0 |

### Ordering 2 of polymorph F1, which stands for 17% of the weight at 300 K

The calculations are in VASP, with the projector augmented-wave method, plane waves up to 600 eV and r²SCAN+rVV10 with a Hubbard U of 2.6 eV on Ni's d shell (fitted to HSE06's moment). The cell has 30 atoms, and its k-mesh is 3×2×2, centred on Γ. There is no spin–orbit coupling. Every distorted cell keeps that mesh and the same Fourier grids, of which the finer is 128×180×216, so that the errors of the grids cancel between cells. VASP calculates one fixed geometry at a time, which is called a point, and a quasi-Newton optimiser outside it moves the atoms between points, with a first guess at the curvatures that it corrects as it goes. The U comes from a separate calculation on this compound, and is held fixed as the cell is strained. No error bar here covers its uncertainty. The spins are in the lowest collinear order that fits this cell. A larger cell may hold a lower one. The cell's moment is 0.00 μB, and the moments within the atoms' spheres are -1.75, 1.75 μB on Ni.

The U and these settings move the minimum a little, so the cell was relaxed again, from where an earlier relaxation had ended, and then the atoms alone. The points' volumes were 476.54, 486.14, 476.73, 476.73, 476.73, 476.73, 476.73, 476.73 and 476.73 Å³. The second is a deliberate change, which tests the stress against the energy. A soft crystal's stress depends strongly on where its atoms sit, so the limit on forces is 3 meV/Å, or 6 after eight points. VASP's input for the last of these points was:

```
ENCUT = 600
PREC = Normal
LASPH = True
GGA_COMPAT = False
LMAXMIX = 6
LREAL = False
ISIF = 2
ALGO = Normal
EDIFF = 1.5e-06
NELM = 100
NELMIN = 14
NBANDS = 149
ISMEAR = 0
SIGMA = 0.03
NGXF = 128
NGYF = 180
NGZF = 216
NGX = 40
NGY = 54
NGZ = 64
AMIX = 0.2
AMIX_MAG = 0.6
BMIX_MAG = 0.3
AMIN = 0.03
ISPIN = 2
MAGMOM = 0.0 0.0 0.0 0.0 0.0 0.0 0.0 0.0 0.0 0.0 0.0 0.0 0.0 0.0 0.0 0.0 0.0 0.0 0.0 0.0 -1.743 1.743 0.0 0.0 0.0 0.0 0.0 0.0 0.0 0.0
LDAU = True
LDAUTYPE = 2
LDAUL = -1 -1 2 -1 -1
LDAUU = 0.0 0.0 2.6 0.0 0.0
LDAUJ = 0 0 0 0 0
METAGGA = R2SCAN
LUSE_VDW = True
IVDW_NL = 2
BPARAM = 11.95
CPARAM = 0.0093
```

At the first point the electrons settled in these cycles, whose columns are the step, the energy in eV, its change, the change of the band energy, the number of evaluations, and the residuals of the orbitals and of the density:

```
DAV:   1     0.469510779834E+04    0.46951E+04   -0.11973E+05  7485   0.310E+03
DAV:   2     0.851609752034E+03   -0.38435E+04   -0.36724E+04  8325   0.111E+03
DAV:   3    -0.292807736815E+03   -0.11444E+04   -0.11060E+04  9435   0.555E+02
DAV:   4    -0.432167580093E+03   -0.13936E+03   -0.13726E+03  9585   0.229E+02
DAV:   5    -0.439833260333E+03   -0.76657E+01   -0.74371E+01  9360   0.480E+01
DAV:   6    -0.440589910645E+03   -0.75665E+00   -0.73451E+00  8985   0.127E+01    0.425E+01
DAV:   7    -0.349828330183E+03    0.90762E+02   -0.11663E+02  8640   0.155E+02    0.194E+01
DAV:   8    -0.347414290791E+03    0.24140E+01   -0.15111E+01  9555   0.575E+01    0.121E+01
DAV:   9    -0.346278482589E+03    0.11358E+01   -0.10737E+01  9150   0.584E+01    0.710E+00
DAV:  10    -0.346751210204E+03   -0.47273E+00   -0.30857E+00  9330   0.176E+01    0.339E+00
DAV:  11    -0.346818916522E+03   -0.67706E-01   -0.55535E-01  8925   0.102E+01    0.115E+00
DAV:  12    -0.346833017249E+03   -0.14101E-01   -0.54708E-02  9405   0.757E+00    0.742E-01
DAV:  13    -0.346831928327E+03    0.10889E-02   -0.23050E-02  9360   0.347E+00    0.479E-01
DAV:  14    -0.346832145771E+03   -0.21744E-03   -0.71854E-03  9315   0.258E+00    0.284E-01
DAV:  15    -0.346832004372E+03    0.14140E-03   -0.21946E-03  9120   0.691E-01    0.180E-01
DAV:  16    -0.346831885145E+03    0.11923E-03   -0.14425E-03  9255   0.102E+00    0.641E-02
DAV:  17    -0.346831865323E+03    0.19822E-04   -0.22397E-04  9330   0.220E-01    0.432E-02
DAV:  18    -0.346831836911E+03    0.28412E-04   -0.14607E-04  8430   0.327E-01    0.150E-02
DAV:  19    -0.346831839817E+03   -0.29063E-05   -0.25326E-05  7710   0.515E-02    0.152E-02
DAV:  20    -0.346831841513E+03   -0.16958E-05   -0.66965E-06  5895   0.449E-02    0.630E-03
DAV:  21    -0.346831844307E+03   -0.27938E-05   -0.16203E-06  3975   0.594E-02    0.279E-03
DAV:  22    -0.346831842922E+03    0.13851E-05   -0.28581E-06  4350   0.250E-02
```

For each point the next listing has VASP's last cycle, its energy in eV and its stress, and then the largest force. The stress is in kbar, in the order xx, yy, zz, xy, yz, zx, and is positive in compression. Below, stresses are multiplied by −0.1, to be in GPa and positive in tension, and are put in the order xx, yy, zz, yz, xz, xy.

```
point 1
DAV:  22    -0.346831842922E+03    0.13851E-05   -0.28581E-06  4350   0.250E-02
   1 F= -.34683184E+03 E0= -.34683184E+03  d E =-.506294E-45  mag=     0.0000
  in kB      -3.41259    -3.83249    -3.36249     0.00000     0.00000     0.05054
  largest force 24.1 meV/Å
point 2
DAV:  16    -0.346801937441E+03    0.37353E-06   -0.93823E-07  3195   0.222E-02
   1 F= -.34680194E+03 E0= -.34680194E+03  d E =-.192601E-28  mag=     0.0000
  in kB     -13.87254   -14.07962   -13.67006     0.00000     0.00000     0.10907
  largest force 23.9 meV/Å
point 3
DAV:  14    -0.346832342966E+03    0.28054E-06   -0.69734E-07  3840   0.219E-02
   1 F= -.34683234E+03 E0= -.34683234E+03  d E =-.471074E-25  mag=    -0.0000
  in kB      -4.18960    -4.20007    -4.17631     0.00000     0.00000     0.00070
  largest force 4.1 meV/Å
point 4
DAV:   5    -0.346832335025E+03   -0.22939E-06   -0.20955E-07  3105   0.907E-03
   1 F= -.34683234E+03 E0= -.34683234E+03  d E =-.120480E-24  mag=    -0.0000
  in kB      -4.25219    -4.28698    -4.25264    -0.00000     0.00000    -0.00838
  largest force 5.3 meV/Å
point 5
DAV:   5    -0.346832353057E+03   -0.77712E-06   -0.26842E-06  4560   0.435E-02
   1 F= -.34683235E+03 E0= -.34683235E+03  d E =-.295943E-24  mag=    -0.0000
  in kB      -4.52075    -4.54099    -4.51360    -0.00000     0.00000     0.00519
  largest force 5.6 meV/Å
point 6
DAV:  12    -0.346828493480E+03    0.67626E-06   -0.66450E-06  5550   0.254E-02
   1 F= -.34682849E+03 E0= -.34682849E+03  d E =-.452077E-25  mag=    -0.0000
  in kB      -4.54114    -4.08913    -4.41612    -0.00000     0.00000     0.30956
  largest force 92.3 meV/Å
point 7
DAV:  11    -0.346832362615E+03    0.57470E-06   -0.69327E-06  6405   0.492E-02
   1 F= -.34683236E+03 E0= -.34683236E+03  d E =-.213177E-23  mag=    -0.0000
  in kB      -4.17505    -4.16534    -4.16631    -0.00000     0.00000     0.02450
  largest force 5.4 meV/Å
point 8
DAV:  14    -0.346832362822E+03   -0.57044E-07   -0.16370E-07  3120   0.821E-03
   1 F= -.34683236E+03 E0= -.34683236E+03  d E =-.964602E-23  mag=    -0.0000
  in kB      -4.30877    -4.30892    -4.29347    -0.00000     0.00000     0.01357
  largest force 2.7 meV/Å
point 9
DAV:  14    -0.346832362817E+03   -0.28635E-07   -0.27595E-08  2985   0.257E-03
   1 F= -.34683236E+03 E0= -.34683236E+03  d E =-.244157E-22  mag=    -0.0000
  in kB      -4.27135    -4.27219    -4.25446    -0.00000     0.00000     0.01372
  largest force 2.4 meV/Å
```

The last point's cell, and its atoms' positions in Å and forces in eV/Å, follow. The atoms are in the order 18 F, 2 Mg, 2 Ni, 2 Zn and 6 Cs.

```
  volume of cell :      476.73
      direct lattice vectors                 reciprocal lattice vectors
    -0.000000000 -6.104826802  0.000000000     0.000000000 -0.163804811 -0.000000000
    -8.179800156  0.000000000 -0.000410268    -0.122250052 -0.000000000 -0.046326335
     3.617649337  0.000000000 -9.546574726     0.000005254 -0.000000000 -0.104747621

 POSITION                                       TOTAL-FORCE (eV/Angst)
 -----------------------------------------------------------------------------------
      0.68356     -1.52621     -7.11149        -0.000270     -0.000000      0.000213
     -4.08990      0.00000     -0.00021         0.000000     -0.000000      0.000000
     -4.08990     -3.05241     -0.00021         0.000000     -0.000000      0.000000
     -1.65811     -4.57862     -0.46486         0.000768      0.000000     -0.000770
     -4.95609     -0.22934     -7.24857        -0.000325      0.000497      0.000329
     -4.95609     -2.82308     -7.24857        -0.000325     -0.000497      0.000329
     -2.90404     -1.52621     -9.08212        -0.000768     -0.000000      0.000770
     -1.92091     -2.84668     -7.02470        -0.000165      0.000518      0.000490
      0.39394     -3.28175     -2.29841         0.000325      0.000497     -0.000329
     -2.64124     -3.25814     -2.52228         0.000165     -0.000518     -0.000490
     -2.64124     -5.89910     -2.52228         0.000165      0.000518     -0.000490
      0.39394     -5.87549     -2.29841         0.000325     -0.000497     -0.000329
     -1.92091     -0.20573     -7.02470        -0.000165     -0.000518      0.000490
     -5.24571     -4.57862     -2.43550         0.000270      0.000000     -0.000213
      1.80882     -3.05241     -4.77329         0.000000     -0.000000      0.000000
      1.80882      0.00000     -4.77329         0.000000     -0.000000      0.000000
     -3.98342     -1.52621     -5.21638         0.000562     -0.000000      0.000261
     -0.57873     -4.57862     -4.33061        -0.000562      0.000000     -0.000261
     -5.85541     -1.52621     -5.96798         0.000435     -0.000000      0.000007
      1.29326     -4.57862     -3.57901        -0.000435     -0.000000     -0.000007
     -3.43072     -1.52621     -7.14673         0.001249      0.000000     -0.002071
     -1.13143     -4.57862     -2.40025        -0.001249     -0.000000      0.002071
     -3.59614     -4.57862     -1.24614         0.000860      0.000000     -0.000691
     -0.96601     -1.52621     -8.30084        -0.000860     -0.000000      0.000691
      0.67024     -4.57862     -7.17853         0.000225     -0.000000      0.000489
     -3.27243     -4.57862     -9.18636         0.000711      0.000000     -0.000212
     -1.28972     -1.52621     -0.36063        -0.000711     -0.000000      0.000212
     -5.23239     -1.52621     -2.36845        -0.000225      0.000000     -0.000489
     -0.99505     -1.52621     -4.41115         0.000206      0.000000     -0.000665
     -3.56711     -4.57862     -5.13584        -0.000206     -0.000000      0.000665
 -----------------------------------------------------------------------------------
    total drift:                               -0.000000     -0.000000     -0.000000
```

This is the unstrained structure of ordering 2 of polymorph F1. Reduced by its symmetry, with the conventional cell in Å and degrees and one atom of each site, it is:

```
P21/m; a 8.180, b 6.105, c 10.209, α 90.0, β 110.8, γ 90.0
Cs 2e 0.749 0.750 0.248
Cs 2e 0.174 0.750 0.038
Cs 2e 0.674 0.250 0.538
Mg 2e 0.008 0.250 0.375
Zn 2e 0.503 0.750 0.869
Ni 2e 0.250 0.250 0.251
F 2e 0.754 0.250 0.255
F 2b 0.500 0.500 0.000
F 2e 0.776 0.750 0.951
F 4f 0.058 0.462 0.241
F 4f 0.440 0.034 0.264
F 2c 0.000 0.000 0.500
F 2e 0.271 0.250 0.454
Cs has 12 F at 3.04–3.24 Å; Mg has 6 F at 2.00–2.03 Å; Zn has 6 F at 2.03–2.09 Å; Ni has 6 F at 2.00–2.01 Å.
```

Tensors and directions refer to the frame that has x along a and y along b. In it the conventional cell's vectors, in Å, are:

```
a = 8.1798 0.0000 0.0004
b = 0.0000 6.1048 0.0000
c = -3.6176 0.0000 9.5466
```

### The strained cells

Hooke's law in Voigt's notation is σ = C ε, where the indices 1 to 6 stand for xx, yy, zz, yz, xz and xy, and a shear is the engineering strain, twice the tensor's entry. The symmetry of this cell leaves 13 independent constants. Each strain gives six stresses, and 4 strains fix them all. Each is taken with both signs, and half the difference of the two stresses is used, which cancels the stress at rest and the term of second order. In each run the first point has the atoms carried along by the strain, and the later ones relax them at a fixed cell. The last geometry is calculated again, from its own orbitals, since the stress settles later than the energy. The forces' change between such repeats is their noise, and can take them a little over the limit.

Strain 1 is ε₁ = 1%.

```
point 1
DAV:  21    -0.346813459482E+03    0.16425E-06   -0.33202E-06  4725   0.716E-02
   1 F= -.34681346E+03 E0= -.34681346E+03  d E =-.964505E-34  mag=     0.0000
  in kB     -16.75590    -8.93327    -8.99162     0.00000     0.00000     0.79333
  largest force 83.2 meV/Å
point 2
DAV:  10    -0.346817075084E+03   -0.61009E-06   -0.13611E-06  3930   0.191E-02
   1 F= -.34681708E+03 E0= -.34681708E+03  d E =-.872925E-18  mag=     0.0000
  in kB     -14.35840    -7.38863    -7.90919     0.00000     0.00000     0.98712
  largest force 6.7 meV/Å
point 3
DAV:   8    -0.346817112855E+03   -0.56357E-06   -0.17954E-06  4275   0.252E-02
   1 F= -.34681711E+03 E0= -.34681711E+03  d E =-.152351E-15  mag=    -0.0000
  in kB     -14.31882    -7.35937    -7.83060     0.00000     0.00000     0.97413
  largest force 2.5 meV/Å
point 4
DAV:   5    -0.346817115122E+03   -0.32505E-06   -0.34879E-07  3120   0.969E-03
   1 F= -.34681712E+03 E0= -.34681712E+03  d E =-.107106E-14  mag=    -0.0000
  in kB     -14.42699    -7.46863    -7.94352     0.00000     0.00000     0.97509
  largest force 4.3 meV/Å
point 5
DAV:  14    -0.346817116883E+03    0.41895E-07   -0.63592E-08  3120   0.417E-03
   1 F= -.34681712E+03 E0= -.34681712E+03  d E =-.379322E-14  mag=    -0.0000
  in kB     -14.49643    -7.53926    -8.01589     0.00000     0.00000     0.97518
  largest force 1.7 meV/Å
```

The last point's cell, positions and forces are:

```
  volume of cell :      481.50
      direct lattice vectors                 reciprocal lattice vectors
     0.000000000 -6.104826800  0.000000000    -0.000000000 -0.163804811  0.000000000
    -8.261598200  0.000000000 -0.000410300    -0.121039655 -0.000000000 -0.046326334
     3.653825800 -0.000000000 -9.546574700     0.000005202  0.000000000 -0.104747621

 POSITION                                       TOTAL-FORCE (eV/Angst)
 -----------------------------------------------------------------------------------
      0.69136     -1.52621     -7.11387         0.000122     -0.000000     -0.000198
     -4.13080      0.00000     -0.00021         0.000000     -0.000000     -0.000000
     -4.13080     -3.05241     -0.00021        -0.000000     -0.000000     -0.000000
     -1.68041     -4.57862     -0.46784        -0.000511     -0.000000     -0.001372
     -5.00096     -0.23203     -7.24946         0.000431      0.000611     -0.000736
     -5.00096     -2.82038     -7.24946         0.000431     -0.000611     -0.000736
     -2.92737     -1.52621     -9.07915         0.000511     -0.000000      0.001372
     -1.94602     -2.84234     -7.02447        -0.001186      0.001047      0.000611
      0.39319     -3.28445     -2.29752        -0.000431      0.000611      0.000736
     -2.66175     -3.26249     -2.52252         0.001186     -0.001047     -0.000611
     -2.66175     -5.89475     -2.52252         0.001186      0.001047     -0.000611
      0.39319     -5.87279     -2.29752        -0.000431     -0.000611      0.000736
     -1.94602     -0.21008     -7.02447        -0.001186     -0.001047      0.000611
     -5.29913     -4.57862     -2.43311        -0.000122     -0.000000      0.000198
      1.82691     -3.05241     -4.77329        -0.000000     -0.000000     -0.000000
      1.82691      0.00000     -4.77329         0.000000     -0.000000     -0.000000
     -4.03137     -1.52621     -5.21870         0.001059     -0.000000      0.000051
     -0.57640     -4.57862     -4.32829        -0.001059     -0.000000     -0.000051
     -5.91087     -1.52621     -5.97234        -0.000477     -0.000000      0.000303
      1.30310     -4.57862     -3.57464         0.000477     -0.000000     -0.000303
     -3.46669     -1.52621     -7.14676         0.000051     -0.000000      0.001583
     -1.14108     -4.57862     -2.40023        -0.000051     -0.000000     -0.001583
     -3.62711     -4.57862     -1.25098        -0.000009     -0.000000      0.000182
     -0.98066     -1.52621     -8.29601         0.000009     -0.000000     -0.000182
      0.67728     -4.57862     -7.17937         0.000147     -0.000000     -0.000374
     -3.30300     -4.57862     -9.18966         0.000646     -0.000000     -0.000818
     -1.30477     -1.52621     -0.35732        -0.000646     -0.000000      0.000818
     -5.28506     -1.52621     -2.36762        -0.000147     -0.000000      0.000374
     -1.00219     -1.52621     -4.41418         0.001048     -0.000000     -0.000799
     -3.60559     -4.57862     -5.13281        -0.001048     -0.000000      0.000799
 -----------------------------------------------------------------------------------
    total drift:                                0.000000     -0.000000      0.000000
```

Strain 1 reversed is ε₁ = −1%.

```
point 1
DAV:  20    -0.346812546593E+03   -0.14282E-05   -0.63562E-06  5700   0.470E-02
   1 F= -.34681255E+03 E0= -.34681255E+03  d E =-.343009E-76  mag=     0.0000
  in kB       9.24036     0.91335     0.88980     0.00000     0.00000    -0.68422
  largest force 87.4 meV/Å
point 2
DAV:  10    -0.346815927922E+03   -0.10763E-05   -0.27133E-06  3960   0.313E-02
   1 F= -.34681593E+03 E0= -.34681593E+03  d E =-.949886E-67  mag=     0.0000
  in kB       6.57684    -0.79475    -0.30133     0.00000     0.00000    -0.94978
  largest force 6.3 meV/Å
point 3
DAV:   6    -0.346815919496E+03    0.79035E-06   -0.14481E-05  7290   0.653E-02
   1 F= -.34681592E+03 E0= -.34681592E+03  d E =-.130713E-54  mag=    -0.0000
  in kB       6.69265    -0.68470    -0.23132     0.00000     0.00000    -0.94374
  largest force 3.5 meV/Å
point 4
DAV:   7    -0.346815811516E+03   -0.27878E-06   -0.29597E-06  4530   0.346E-02
   1 F= -.34681581E+03 E0= -.34681581E+03  d E =-.137086E-43  mag=    -0.0000
  in kB       6.35944    -1.03453    -0.63430     0.00000     0.00000    -0.94483
  largest force 8.3 meV/Å
point 5
DAV:  14    -0.346815913057E+03    0.26333E-06   -0.17008E-07  3105   0.736E-03
   1 F= -.34681591E+03 E0= -.34681591E+03  d E =-.162407E-35  mag=     0.0000
  in kB       6.48158    -0.90308    -0.45539     0.00000     0.00000    -0.94556
  largest force 2.5 meV/Å
point 6
DAV:  14    -0.346815912363E+03    0.42975E-07   -0.17048E-08  3075   0.252E-03
   1 F= -.34681591E+03 E0= -.34681591E+03  d E =-.516146E-33  mag=     0.0000
  in kB       6.50599    -0.87892    -0.43178     0.00000     0.00000    -0.94537
  largest force 4.1 meV/Å
```

The last point's cell, positions and forces are:

```
  volume of cell :      471.96
      direct lattice vectors                 reciprocal lattice vectors
    -0.000000000 -6.104826800  0.000000000    -0.000000000 -0.163804811  0.000000000
    -8.098002200  0.000000000 -0.000410300    -0.123484900  0.000000000 -0.046326334
     3.581472800 -0.000000000 -9.546574700     0.000005307 -0.000000000 -0.104747621

 POSITION                                       TOTAL-FORCE (eV/Angst)
 -----------------------------------------------------------------------------------
      0.67534     -1.52621     -7.10916        -0.000360     -0.000000      0.000785
     -4.04900      0.00000     -0.00021         0.000000     -0.000000      0.000000
     -4.04900     -3.05241     -0.00021         0.000000     -0.000000      0.000000
     -1.63501     -4.57862     -0.46228        -0.001240     -0.000000      0.001572
     -4.91125     -0.22652     -7.24749        -0.001874      0.000383      0.000748
     -4.91125     -2.82590     -7.24749        -0.001874     -0.000383      0.000748
     -2.88152     -1.52621     -9.08471         0.001240     -0.000000     -0.001572
     -1.89673     -2.85120     -7.02424         0.001678     -0.000015     -0.002209
      0.39472     -3.27893     -2.29950         0.001874      0.000383     -0.000748
     -2.61980     -3.25363     -2.52274        -0.001678      0.000015      0.002209
     -2.61980     -5.90361     -2.52274        -0.001678     -0.000015      0.002209
      0.39472     -5.87831     -2.29950         0.001874     -0.000383     -0.000748
     -1.89673     -0.20122     -7.02424         0.001678      0.000015     -0.002209
     -5.19187     -4.57862     -2.43782         0.000360     -0.000000     -0.000785
      1.79074     -3.05241     -4.77329         0.000000     -0.000000      0.000000
      1.79074      0.00000     -4.77329         0.000000     -0.000000      0.000000
     -3.93552     -1.52621     -5.21383        -0.001756     -0.000000      0.000113
     -0.58101     -4.57862     -4.33315         0.001756     -0.000000     -0.000113
     -5.79992     -1.52621     -5.96328         0.001558     -0.000000      0.000002
      1.28339     -4.57862     -3.58370        -0.001558     -0.000000     -0.000002
     -3.39540     -1.52621     -7.14656        -0.002025     -0.000000     -0.003604
     -1.12113     -4.57862     -2.40043         0.002025     -0.000000      0.003604
     -3.56400     -4.57862     -1.24188         0.000984     -0.000000      0.000109
     -0.95253     -1.52621     -8.30510        -0.000984     -0.000000     -0.000109
      0.66313     -4.57862     -7.17788         0.000500     -0.000000      0.000144
     -3.24066     -4.57862     -9.18308         0.000661     -0.000000      0.000532
     -1.27587     -1.52621     -0.36390        -0.000661     -0.000000     -0.000532
     -5.17966     -1.52621     -2.36911        -0.000500     -0.000000     -0.000144
     -0.98741     -1.52621     -4.40813         0.001184     -0.000000      0.000004
     -3.52912     -4.57862     -5.13886        -0.001184     -0.000000     -0.000004
 -----------------------------------------------------------------------------------
    total drift:                                0.000000     -0.000000      0.000000
```

Strain 2 is ε₂ = 1%.

```
point 1
DAV:  21    -0.346814148488E+03    0.89586E-06   -0.34234E-06  4710   0.726E-02
   1 F= -.34681415E+03 E0= -.34681415E+03  d E =-.878811E-23  mag=     0.0000
  in kB      -8.96253   -16.09502    -8.41464     0.00000     0.00000    -0.17731
  largest force 110.2 meV/Å
point 2
DAV:  10    -0.346819338301E+03    0.33883E-06   -0.11766E-06  3825   0.662E-03
   1 F= -.34681934E+03 E0= -.34681934E+03  d E =-.507265E-36  mag=    -0.0000
  in kB      -7.15517   -12.32984    -7.40901     0.00000     0.00000    -0.16058
  largest force 6.0 meV/Å
point 3
DAV:   7    -0.346819378457E+03   -0.11673E-05   -0.92130E-06  5910   0.331E-02
   1 F= -.34681938E+03 E0= -.34681938E+03  d E =-.439052E-36  mag=     0.0000
  in kB      -7.41219   -12.59290    -7.60633     0.00000     0.00000    -0.16728
  largest force 4.0 meV/Å
point 4
DAV:  11    -0.346818473212E+03   -0.25197E-07   -0.51967E-06  4710   0.360E-02
   1 F= -.34681847E+03 E0= -.34681847E+03  d E =-.230404E-15  mag=     0.0000
  in kB      -7.42016   -12.93322    -7.33063     0.00000     0.00000    -0.18232
  largest force 25.9 meV/Å
point 5
DAV:  14    -0.346819360778E+03   -0.70527E-06   -0.15454E-06  3660   0.175E-02
   1 F= -.34681936E+03 E0= -.34681936E+03  d E =-.260758E-35  mag=     0.0000
  in kB      -7.50314   -12.73841    -7.64991     0.00000     0.00000    -0.16653
  largest force 8.1 meV/Å
point 6
DAV:  14    -0.346819367608E+03   -0.12407E-06   -0.12104E-07  3105   0.564E-03
   1 F= -.34681937E+03 E0= -.34681937E+03  d E =-.867943E-35  mag=    -0.0000
  in kB      -7.45937   -12.70991    -7.59985     0.00000     0.00000    -0.17107
  largest force 1.6 meV/Å
point 7
DAV:  14    -0.346819368249E+03    0.29322E-08   -0.13536E-08  2985   0.178E-03
   1 F= -.34681937E+03 E0= -.34681937E+03  d E =-.201458E-34  mag=     0.0000
  in kB      -7.47786   -12.72866    -7.61856     0.00000     0.00000    -0.17050
  largest force 1.8 meV/Å
```

The last point's cell, positions and forces are:

```
  volume of cell :      481.50
      direct lattice vectors                 reciprocal lattice vectors
    -0.000000000 -6.165875100  0.000000000     0.000000000 -0.162182980  0.000000000
    -8.179800200 -0.000000000 -0.000410300    -0.122250051  0.000000000 -0.046326334
     3.617649300  0.000000000 -9.546574700     0.000005254 -0.000000000 -0.104747621

 POSITION                                       TOTAL-FORCE (eV/Angst)
 -----------------------------------------------------------------------------------
      0.68149     -1.54147     -7.11260        -0.000015     -0.000000      0.000183
     -4.08990      0.00000     -0.00021         0.000000      0.000000      0.000000
     -4.08990     -3.08294     -0.00021         0.000000      0.000000     -0.000000
     -1.66048     -4.62441     -0.46342         0.000809      0.000000     -0.001054
     -4.95694     -0.24267     -7.24883         0.001119     -0.000576     -0.000307
     -4.95694     -2.84027     -7.24883         0.001119      0.000576     -0.000307
     -2.90167     -1.54147     -9.08356        -0.000809     -0.000000      0.001054
     -1.92163     -2.86383     -7.02536        -0.000976      0.000588      0.000746
      0.39478     -3.32561     -2.29816        -0.001119     -0.000576      0.000307
     -2.64052     -3.30204     -2.52163         0.000976     -0.000588     -0.000746
     -2.64052     -5.94677     -2.52163         0.000976      0.000588     -0.000746
      0.39478     -5.92321     -2.29816        -0.001119      0.000576      0.000307
     -1.92163     -0.21910     -7.02536        -0.000976     -0.000588      0.000746
     -5.24364     -4.62441     -2.43438         0.000015     -0.000000     -0.000183
      1.80882     -3.08294     -4.77329         0.000000      0.000000     -0.000000
      1.80882      0.00000     -4.77329         0.000000      0.000000      0.000000
     -3.98537     -1.54147     -5.21586         0.000509      0.000000     -0.000423
     -0.57678     -4.62441     -4.33113        -0.000509      0.000000      0.000423
     -5.85764     -1.54147     -5.96650        -0.000758     -0.000000      0.000495
      1.29549     -4.62441     -3.58049         0.000758     -0.000000     -0.000495
     -3.43145     -1.54147     -7.14714         0.001607      0.000000      0.000681
     -1.13070     -4.62441     -2.39984        -0.001607     -0.000000     -0.000681
     -3.59652     -4.62441     -1.24217        -0.001130     -0.000000      0.000903
     -0.96563     -1.54147     -8.30481         0.001130      0.000000     -0.000903
      0.66937     -4.62441     -7.17832        -0.000144     -0.000000      0.000456
     -3.27155     -4.62441     -9.18054        -0.000121     -0.000000      0.001431
     -1.29060     -1.54147     -0.36645         0.000121      0.000000     -0.001431
     -5.23153     -1.54147     -2.36867         0.000144     -0.000000     -0.000456
     -0.99570     -1.54147     -4.40423        -0.000111     -0.000000      0.000752
     -3.56645     -4.62441     -5.14275         0.000111      0.000000     -0.000752
 -----------------------------------------------------------------------------------
    total drift:                               -0.000000     -0.000000     -0.000000
```

Strain 2 reversed is ε₂ = −1%.

```
point 1
DAV:  21    -0.346813861052E+03   -0.45440E-06   -0.29097E-06  4620   0.656E-02
   1 F= -.34681386E+03 E0= -.34681386E+03  d E =-.142786E-41  mag=     0.0000
  in kB       0.64246     8.28726     0.05606     0.00000     0.00000     0.15880
  largest force 114.2 meV/Å
point 2
DAV:  12    -0.346818808113E+03   -0.10386E-06   -0.11692E-06  3585   0.167E-02
   1 F= -.34681881E+03 E0= -.34681881E+03  d E =-.127164E-42  mag=     0.0000
  in kB      -0.84171     4.70084    -0.72289     0.00000     0.00000     0.15656
  largest force 7.8 meV/Å
point 3
DAV:   7    -0.346818843461E+03   -0.50764E-06   -0.24163E-06  4410   0.206E-02
   1 F= -.34681884E+03 E0= -.34681884E+03  d E =-.379277E-41  mag=    -0.0000
  in kB      -0.88061     4.73774    -0.75721     0.00000     0.00000     0.18558
  largest force 4.5 meV/Å
point 4
DAV:  21    -0.346806253362E+03    0.12498E-06   -0.25071E-06  4545   0.137E-02
   1 F= -.34680625E+03 E0= -.34680625E+03  d E =-.120620E-30  mag=     0.0000
  in kB      -1.32694     5.91779    -1.40147     0.00000     0.00000     0.58630
  largest force 138.4 meV/Å
point 5
DAV:  14    -0.346818844676E+03    0.39823E-06   -0.14820E-06  3840   0.197E-02
   1 F= -.34681884E+03 E0= -.34681884E+03  d E =-.319701E-38  mag=     0.0000
  in kB      -0.89395     4.78010    -0.76273     0.00000     0.00000     0.21001
  largest force 6.3 meV/Å
point 6
DAV:  14    -0.346818848749E+03    0.55636E-06   -0.22488E-07  3120   0.719E-03
   1 F= -.34681885E+03 E0= -.34681885E+03  d E =-.177203E-37  mag=     0.0000
  in kB      -0.85519     4.76599    -0.73635     0.00000     0.00000     0.19791
  largest force 2.9 meV/Å
point 7
DAV:  14    -0.346818848083E+03    0.38945E-07   -0.27495E-08  3030   0.214E-03
   1 F= -.34681885E+03 E0= -.34681885E+03  d E =-.112301E-36  mag=    -0.0000
  in kB      -0.85673     4.76358    -0.73982     0.00000     0.00000     0.19697
  largest force 2.5 meV/Å
```

The last point's cell, positions and forces are:

```
  volume of cell :      471.96
      direct lattice vectors                 reciprocal lattice vectors
     0.000000000 -6.043778500  0.000000000    -0.000000000 -0.165459406  0.000000000
    -8.179800200  0.000000000 -0.000410300    -0.122250051 -0.000000000 -0.046326334
     3.617649300 -0.000000000 -9.546574700     0.000005254  0.000000000 -0.104747621

 POSITION                                       TOTAL-FORCE (eV/Angst)
 -----------------------------------------------------------------------------------
      0.68528     -1.51094     -7.11037        -0.000341      0.000000      0.000549
     -4.08990      0.00000     -0.00021        -0.000000      0.000000     -0.000000
     -4.08990     -3.02189     -0.00021        -0.000000      0.000000     -0.000000
     -1.65572     -4.53283     -0.46540         0.000212      0.000000     -0.000223
     -4.95591     -0.21592     -7.24906        -0.001131      0.000093      0.001957
     -4.95591     -2.80597     -7.24906        -0.001131     -0.000093      0.001957
     -2.90643     -1.51094     -9.08159        -0.000212      0.000000      0.000223
     -1.92100     -2.82937     -7.02430         0.000415     -0.000975     -0.000637
      0.39376     -3.23781     -2.29793         0.001131      0.000093     -0.001957
     -2.64115     -3.21441     -2.52268        -0.000415      0.000975      0.000637
     -2.64115     -5.85126     -2.52268        -0.000415     -0.000975      0.000637
      0.39376     -5.82785     -2.29793         0.001131     -0.000093     -0.001957
     -1.92100     -0.19252     -7.02430         0.000415      0.000975     -0.000637
     -5.24743     -4.53283     -2.43662         0.000341      0.000000     -0.000549
      1.80882     -3.02189     -4.77329        -0.000000      0.000000     -0.000000
      1.80882      0.00000     -4.77329        -0.000000      0.000000     -0.000000
     -3.98163     -1.51094     -5.21799        -0.000279      0.000000      0.001304
     -0.58052     -4.53283     -4.32899         0.000279      0.000000     -0.001304
     -5.85318     -1.51094     -5.96995         0.001284      0.000000     -0.001524
      1.29103     -4.53283     -3.57703        -0.001284      0.000000      0.001524
     -3.43087     -1.51094     -7.14766        -0.000507      0.000000     -0.000045
     -1.13128     -4.53283     -2.39932         0.000507      0.000000      0.000045
     -3.59541     -4.53283     -1.25045         0.002404      0.000000     -0.000696
     -0.96674     -1.51094     -8.29654        -0.002404      0.000000      0.000696
      0.67090     -4.53283     -7.17857        -0.000165      0.000000     -0.000373
     -3.27243     -4.53283     -9.19318        -0.000025      0.000000     -0.001258
     -1.28972     -1.51094     -0.35380         0.000025      0.000000      0.001258
     -5.23305     -1.51094     -2.36842         0.000165      0.000000      0.000373
     -0.99439     -1.51094     -4.41890        -0.000286      0.000000     -0.001068
     -3.56776     -4.53283     -5.12809         0.000286      0.000000      0.001068
 -----------------------------------------------------------------------------------
    total drift:                               -0.000000      0.000000     -0.000000
```

Strain 3 is ε₃ = 1%, ε₄ = 1.5%.

```
point 1
DAV:  22    -0.346802973828E+03    0.76994E-06   -0.31747E-06  4320   0.184E-02
   1 F= -.34680297E+03 E0= -.34680297E+03  d E =-.258193E-34  mag=     0.0000
  in kB      -8.77322    -8.11627   -15.97863    -0.54084    -5.05033    -0.02615
  largest force 144.2 meV/Å
point 2
DAV:   9    -0.346811747426E+03   -0.60748E-06   -0.88657E-06  5280   0.523E-02
   1 F= -.34681175E+03 E0= -.34681175E+03  d E =-.355173E-19  mag=     0.0000
  in kB      -7.83077    -7.48834   -12.20059     0.01958    -3.63214     0.09944
  largest force 10.5 meV/Å
point 3
DAV:   7    -0.346811804792E+03   -0.10428E-05   -0.91495E-06  4755   0.376E-02
   1 F= -.34681180E+03 E0= -.34681180E+03  d E =-.241003E-19  mag=     0.0000
  in kB      -7.88141    -7.54398   -12.46463    -0.02561    -3.69157     0.12367
  largest force 3.9 meV/Å
point 4
DAV:   7    -0.346811792517E+03   -0.20164E-06   -0.47232E-06  4755   0.211E-02
   1 F= -.34681179E+03 E0= -.34681179E+03  d E =-.715746E-19  mag=     0.0000
  in kB      -7.90323    -7.55858   -12.48870    -0.03283    -3.69535     0.13165
  largest force 4.6 meV/Å
point 5
DAV:  14    -0.346811796903E+03    0.39533E-06   -0.18030E-07  3120   0.814E-03
   1 F= -.34681180E+03 E0= -.34681180E+03  d E =-.117141E-17  mag=    -0.0000
  in kB      -7.89116    -7.55000   -12.44761    -0.02891    -3.68442     0.12704
  largest force 5.7 meV/Å
point 6
DAV:  14    -0.346811789502E+03    0.12505E-06   -0.22611E-07  3120   0.900E-03
   1 F= -.34681179E+03 E0= -.34681179E+03  d E =-.422046E-16  mag=     0.0000
  in kB      -7.90683    -7.56474   -12.38752    -0.02039    -3.64447     0.11624
  largest force 8.9 meV/Å
point 7
DAV:  14    -0.346811807792E+03   -0.63726E-07   -0.13950E-07  3000   0.678E-03
   1 F= -.34681181E+03 E0= -.34681181E+03  d E =-.631409E-15  mag=    -0.0000
  in kB      -7.89000    -7.54568   -12.41763    -0.02462    -3.67087     0.12410
  largest force 3.6 meV/Å
point 8
DAV:  14    -0.346811807627E+03    0.14476E-07   -0.73835E-08  2970   0.519E-03
   1 F= -.34681181E+03 E0= -.34681181E+03  d E =-.360084E-14  mag=     0.0000
  in kB      -7.89941    -7.55623   -12.43229    -0.03171    -3.67468     0.11774
  largest force 2.0 meV/Å
point 9
DAV:  14    -0.346811807562E+03   -0.24593E-08   -0.11122E-08  2940   0.182E-03
   1 F= -.34681181E+03 E0= -.34681181E+03  d E =-.232793E-35  mag=     0.0000
  in kB      -7.88676    -7.54313   -12.41962    -0.03177    -3.67478     0.11737
  largest force 1.9 meV/Å
```

The last point's cell, positions and forces are:

```
  volume of cell :      481.47
      direct lattice vectors                 reciprocal lattice vectors
    -0.000000000 -6.104826800 -0.045786200     0.000000000 -0.163813934  0.001216440
    -8.179800200 -0.000003100 -0.000414400    -0.122250051  0.000344027 -0.045870213
     3.617649300 -0.071599300 -9.642040400     0.000005254  0.000777872 -0.103716293

 POSITION                                       TOTAL-FORCE (eV/Angst)
 -----------------------------------------------------------------------------------
      0.68055     -1.57775     -7.19283         0.000407     -0.000126     -0.000037
     -4.08990     -0.00000     -0.00021         0.000000      0.000000     -0.000000
     -4.08990     -3.05241     -0.02310         0.000000      0.000000      0.000000
     -1.65581     -4.59038     -0.51369         0.000175      0.000090     -0.000684
     -4.95804     -0.27684     -7.32401        -0.000018     -0.000700      0.000385
     -4.95903     -2.87168     -7.32849        -0.000114     -0.000591      0.000521
     -2.90634     -1.58605     -9.17455        -0.000175     -0.000090      0.000684
     -1.92096     -2.90226     -7.11987         0.000215     -0.000382      0.000417
      0.39687     -3.30475     -2.35975         0.000114      0.000591     -0.000521
     -2.64119     -3.27417     -2.56837        -0.000215      0.000382     -0.000417
     -2.64080     -5.91460     -2.57342         0.000151      0.000342     -0.000279
      0.39589     -5.89959     -2.36424         0.000018      0.000700     -0.000385
     -1.92135     -0.26183     -7.11482        -0.000151     -0.000342      0.000279
     -5.24270     -4.59868     -2.49542        -0.000407      0.000126      0.000037
      1.80882     -3.08821     -4.84391         0.000000      0.000000     -0.000000
      1.80882     -0.03580     -4.82102         0.000000      0.000000      0.000000
     -3.97947     -1.57212     -5.29788        -0.000400     -0.000068      0.000237
     -0.58268     -4.60431     -4.39036         0.000400      0.000068     -0.000237
     -5.85586     -1.56756     -6.03947        -0.000006      0.000068     -0.000070
      1.29371     -4.60887     -3.64877         0.000006     -0.000068      0.000070
     -3.43225     -1.57814     -7.23541        -0.000367      0.000437      0.001830
     -1.12990     -4.59829     -2.45283         0.000367     -0.000437     -0.001830
     -3.59604     -4.58354     -1.29032        -0.000079     -0.000076      0.000143
     -0.96611     -1.59289     -8.39792         0.000079      0.000076     -0.000143
      0.66857     -4.63143     -7.28327         0.000119     -0.000297      0.000401
     -3.27370     -4.63840     -9.31600        -0.000128     -0.000304      0.000232
     -1.28845     -1.53803     -0.37224         0.000128      0.000304     -0.000232
     -5.23073     -1.54500     -2.40497        -0.000119      0.000297     -0.000401
     -0.99939     -1.55030     -4.47014        -0.000084      0.000224      0.000045
     -3.56277     -4.62613     -5.21810         0.000084     -0.000224     -0.000045
 -----------------------------------------------------------------------------------
    total drift:                               -0.000000      0.000000     -0.000000
```

Strain 3 reversed is ε₃ = −1%, ε₄ = −1.5%.

```
point 1
DAV:  22    -0.346800497805E+03    0.84245E-06   -0.35163E-06  4440   0.206E-02
   1 F= -.34680050E+03 E0= -.34680050E+03  d E =-.602233E-30  mag=     0.0000
  in kB       0.77333     0.24859     8.77049     0.50394     5.53074    -0.05347
  largest force 157.4 meV/Å
point 2
DAV:  12    -0.346809292993E+03   -0.14549E-05   -0.27812E-06  3600   0.322E-02
   1 F= -.34680929E+03 E0= -.34680929E+03  d E =-.149290E-38  mag=     0.0000
  in kB      -0.28425    -0.59551     4.86663    -0.01852     3.93161    -0.14754
  largest force 9.2 meV/Å
point 3
DAV:   8    -0.346809338525E+03    0.13268E-06   -0.16898E-06  3840   0.375E-02
   1 F= -.34680934E+03 E0= -.34680934E+03  d E =-.578163E-37  mag=     0.0000
  in kB      -0.29175    -0.58113     4.98562     0.00743     3.99589    -0.13654
  largest force 11.1 meV/Å
point 4
DAV:   7    -0.346809353691E+03   -0.94076E-06   -0.23556E-06  4215   0.183E-02
   1 F= -.34680935E+03 E0= -.34680935E+03  d E =-.131232E-36  mag=    -0.0000
  in kB      -0.23473    -0.53050     5.01017     0.00526     3.99123    -0.11873
  largest force 3.3 meV/Å
point 5
DAV:  14    -0.346809356368E+03   -0.12436E-06   -0.14565E-07  3120   0.692E-03
   1 F= -.34680936E+03 E0= -.34680936E+03  d E =-.580554E-36  mag=    -0.0000
  in kB      -0.33553    -0.62596     4.86756     0.00724     3.96337    -0.12915
  largest force 6.1 meV/Å
point 6
DAV:  14    -0.346809350207E+03   -0.28556E-06   -0.13117E-07  3075   0.573E-03
   1 F= -.34680935E+03 E0= -.34680935E+03  d E =-.330277E-35  mag=    -0.0000
  in kB      -0.33934    -0.62836     4.79570     0.00233     3.93000    -0.12917
  largest force 3.8 meV/Å
point 7
DAV:  14    -0.346809359782E+03    0.11653E-06   -0.13855E-07  3030   0.623E-03
   1 F= -.34680936E+03 E0= -.34680936E+03  d E =-.398310E-34  mag=     0.0000
  in kB      -0.33887    -0.63178     4.84759     0.00608     3.95389    -0.12820
  largest force 2.8 meV/Å
point 8
DAV:  14    -0.346809359594E+03    0.52423E-08   -0.16360E-08  2940   0.210E-03
   1 F= -.34680936E+03 E0= -.34680936E+03  d E =-.305472E-33  mag=     0.0000
  in kB      -0.33481    -0.62816     4.85169     0.00643     3.95455    -0.12730
  largest force 2.9 meV/Å
```

The last point's cell, positions and forces are:

```
  volume of cell :      471.94
      direct lattice vectors                 reciprocal lattice vectors
     0.000000000 -6.104826800  0.045786200    -0.000000000 -0.163814119 -0.001241016
    -8.179800200  0.000003100 -0.000406200    -0.122250051 -0.000350977 -0.046796936
     3.617649300  0.071599300 -9.451109000     0.000005254 -0.000793588 -0.105811690

 POSITION                                       TOTAL-FORCE (eV/Angst)
 -----------------------------------------------------------------------------------
      0.68572     -1.47470     -7.02944         0.000015     -0.000054     -0.000369
     -4.08990      0.00000     -0.00020         0.000000     -0.000000     -0.000000
     -4.08990     -3.05241      0.02269         0.000000     -0.000000     -0.000000
     -1.65958     -4.56713     -0.41345        -0.000167     -0.000335     -0.000521
     -4.95495     -0.18137     -7.17385         0.000125      0.000222     -0.000474
     -4.95445     -2.77446     -7.17022         0.000077      0.000011      0.000115
     -2.90257     -1.46610     -8.99228         0.000167      0.000335      0.000521
     -1.92216     -2.79149     -6.93203         0.000027      0.000225     -0.000306
      0.39230     -3.25876     -2.23551        -0.000077     -0.000011     -0.000115
     -2.63999     -3.24173     -2.47370        -0.000027     -0.000225      0.000306
     -2.64068     -5.88345     -2.46994        -0.000071      0.000216      0.000778
      0.39279     -5.85185     -2.23188        -0.000125     -0.000222      0.000474
     -1.92147     -0.14978     -6.93579         0.000071     -0.000216     -0.000778
     -5.24787     -4.55852     -2.37629        -0.000015      0.000054      0.000369
      1.80882     -3.01661     -4.70266         0.000000     -0.000000     -0.000000
      1.80882      0.03580     -4.72555         0.000000     -0.000000     -0.000000
     -3.98611     -1.48052     -5.13810         0.000058     -0.000244     -0.000612
     -0.57604     -4.55270     -4.26763        -0.000058      0.000244      0.000612
     -5.85443     -1.48538     -5.89742        -0.000103      0.000102      0.000080
      1.29228     -4.54785     -3.50831         0.000103     -0.000102     -0.000080
     -3.43023     -1.47438     -7.06218        -0.001650      0.002381     -0.000472
     -1.13192     -4.55885     -2.34354         0.001650     -0.002381      0.000472
     -3.59578     -4.57447     -1.20195        -0.000133      0.000070      0.000131
     -0.96637     -1.45876     -8.20378         0.000133     -0.000070     -0.000131
      0.67146     -4.52559     -7.07318         0.000084     -0.000060     -0.000335
     -3.26915     -4.51951     -9.05713         0.000085      0.000049     -0.000026
     -1.29300     -1.51371     -0.34860        -0.000085     -0.000049      0.000026
     -5.23361     -1.50764     -2.33255        -0.000084      0.000060      0.000335
     -0.98978     -1.50303     -4.35221         0.000116     -0.000078      0.000043
     -3.57237     -4.53020     -5.05352        -0.000116      0.000078     -0.000043
 -----------------------------------------------------------------------------------
    total drift:                               -0.000000     -0.000000     -0.000000
```

Strain 4 is ε₅ = 1.5%, ε₆ = 1.5%.

```
point 1
DAV:  22    -0.346807777937E+03    0.27915E-06   -0.50258E-06  4995   0.217E-02
   1 F= -.34680778E+03 E0= -.34680778E+03  d E =-.181685E-30  mag=    -0.0000
  in kB      -2.79785    -4.27824    -3.96580    -5.72346    -0.44152    -5.59767
  largest force 100.4 meV/Å
point 2
DAV:  11    -0.346813884609E+03   -0.14016E-05   -0.29580E-06  3810   0.305E-02
   1 F= -.34681388E+03 E0= -.34681388E+03  d E =-.436561E-18  mag=     0.0000
  in kB      -2.56609    -4.30363    -3.81613    -3.84579     0.08555    -4.58526
  largest force 8.8 meV/Å
point 3
DAV:   7    -0.346813930396E+03   -0.11599E-05   -0.43286E-06  4680   0.295E-02
   1 F= -.34681393E+03 E0= -.34681393E+03  d E =-.928114E-18  mag=     0.0000
  in kB      -2.56625    -4.32898    -3.84006    -3.86662     0.06346    -4.63470
  largest force 3.9 meV/Å
point 4
DAV:   7    -0.346813893966E+03    0.24174E-06   -0.14607E-06  3825   0.219E-02
   1 F= -.34681389E+03 E0= -.34681389E+03  d E =-.209354E-17  mag=     0.0000
  in kB      -2.68960    -4.45555    -3.93379    -3.94458     0.03113    -4.67940
  largest force 5.7 meV/Å
point 5
DAV:  14    -0.346813936035E+03   -0.14787E-06   -0.16725E-07  3120   0.713E-03
   1 F= -.34681394E+03 E0= -.34681394E+03  d E =-.114603E-16  mag=    -0.0000
  in kB      -2.61566    -4.37633    -3.87443    -3.91765     0.04057    -4.65813
  largest force 1.8 meV/Å
point 6
DAV:  14    -0.346813936253E+03    0.73123E-09   -0.12951E-08  3030   0.208E-03
   1 F= -.34681394E+03 E0= -.34681394E+03  d E =-.799610E-16  mag=     0.0000
  in kB      -2.61868    -4.37964    -3.87698    -3.91809     0.04131    -4.65735
  largest force 2.2 meV/Å
```

The last point's cell, positions and forces are:

```
  volume of cell :      476.68
      direct lattice vectors                 reciprocal lattice vectors
    -0.045786200 -6.104826800 -0.000000000     0.001228674 -0.163814026 -0.000009216
    -8.179803300 -0.061348500 -0.061758800    -0.121916319  0.000914372 -0.045411962
     3.546050000  0.027132400 -9.519442300     0.000790950 -0.000005932 -0.104753554

 POSITION                                       TOTAL-FORCE (eV/Angst)
 -----------------------------------------------------------------------------------
      0.62005     -1.51992     -7.10570        -0.000072      0.000102      0.001490
     -4.08990     -0.03067     -0.03088         0.000000      0.000000     -0.000000
     -4.11279     -3.08309     -0.03088         0.000000      0.000000     -0.000000
     -1.70556     -4.59641     -0.47474        -0.000617     -0.000737     -0.000899
     -5.02140     -0.26522     -7.28650         0.000650     -0.000501      0.000531
     -5.01606     -2.86117     -7.28747         0.000255      0.000770      0.001678
     -2.97398     -1.54263     -9.10646         0.000617      0.000737      0.000899
     -1.98411     -2.86468     -7.04108         0.000062      0.000182      0.000883
      0.33652     -3.27788     -2.29373        -0.000255     -0.000770     -0.001678
     -2.69543     -3.27436     -2.54012        -0.000062     -0.000182     -0.000883
     -2.68973     -5.91697     -2.54008         0.000453      0.000664     -0.000383
      0.34186     -5.87382     -2.29470        -0.000650      0.000501     -0.000531
     -1.98981     -0.22207     -7.04112        -0.000453     -0.000664      0.000383
     -5.29959     -4.61912     -2.47550         0.000072     -0.000102     -0.001490
      1.75013     -3.03885     -4.75972         0.000000      0.000000     -0.000000
      1.77302      0.01357     -4.75972         0.000000      0.000000     -0.000000
     -4.04390     -1.56432     -5.24931         0.000130     -0.000261     -0.000298
     -0.63564     -4.57472     -4.33189        -0.000130      0.000261      0.000298
     -5.91657     -1.57263     -6.01247        -0.000283     -0.000368     -0.000780
      1.23703     -4.56641     -3.56873         0.000283      0.000368      0.000780
     -3.49562     -1.55358     -7.17606         0.000914     -0.002047      0.000239
     -1.18392     -4.58546     -2.40514        -0.000914      0.002047     -0.000239
     -3.64729     -4.60775     -1.27393        -0.000489     -0.000318     -0.000064
     -1.03225     -1.53129     -8.30727         0.000489      0.000318      0.000064
      0.58335     -4.57320     -7.17373        -0.000676      0.000490      0.000841
     -3.38165     -4.60157     -9.21399        -0.000338     -0.000007      0.000464
     -1.29789     -1.53748     -0.36721         0.000338      0.000007     -0.000464
     -5.26289     -1.56585     -2.40747         0.000676     -0.000490     -0.000841
     -1.04501     -1.53152     -4.42172        -0.000822     -0.000236     -0.000607
     -3.63452     -4.60752     -5.15948         0.000822      0.000236      0.000607
 -----------------------------------------------------------------------------------
    total drift:                               -0.000000      0.000000      0.000000
```

Strain 4 reversed is ε₅ = −1.5%, ε₆ = −1.5%.

```
point 1
DAV:  21    -0.346806852864E+03    0.10299E-05   -0.56758E-06  5190   0.756E-02
   1 F= -.34680685E+03 E0= -.34680685E+03  d E =-.279352E-40  mag=     0.0000
  in kB      -5.10514    -3.84992    -4.11801     5.68538     0.59935     5.61757
  largest force 105.8 meV/Å
point 2
DAV:  11    -0.346812979023E+03    0.56294E-06   -0.18982E-06  4020   0.165E-02
   1 F= -.34681298E+03 E0= -.34681298E+03  d E =-.481454E-35  mag=     0.0000
  in kB      -5.44249    -3.77279    -4.25645     3.84241     0.05374     4.54070
  largest force 11.2 meV/Å
point 3
DAV:   7    -0.346813043701E+03   -0.11332E-05   -0.72104E-06  6210   0.267E-02
   1 F= -.34681304E+03 E0= -.34681304E+03  d E =-.288133E-33  mag=    -0.0000
  in kB      -5.45730    -3.78647    -4.22694     3.89895     0.05703     4.60332
  largest force 2.1 meV/Å
point 4
DAV:   5    -0.346813041467E+03    0.91844E-07   -0.75987E-07  3120   0.137E-02
   1 F= -.34681304E+03 E0= -.34681304E+03  d E =-.276841E-32  mag=     0.0000
  in kB      -5.46952    -3.80638    -4.24282     3.89928     0.05778     4.60391
  largest force 10.5 meV/Å
```

The last point's cell, positions and forces are:

```
  volume of cell :      476.68
      direct lattice vectors                 reciprocal lattice vectors
     0.045786200 -6.104826800  0.000000000    -0.001228674 -0.163814026 -0.000009215
    -8.179797100  0.061348500  0.060938200    -0.122611293 -0.000919585 -0.047245919
     3.689248600 -0.027132400 -9.573707100    -0.000780441 -0.000005853 -0.104753474

 POSITION                                       TOTAL-FORCE (eV/Angst)
 -----------------------------------------------------------------------------------
      0.74612     -1.53258     -7.11673        -0.003769     -0.000823     -0.001573
     -4.08990      0.03067      0.03047        -0.000000     -0.000000     -0.000000
     -4.06701     -3.02174      0.03047        -0.000000     -0.000000     -0.000000
     -1.60959     -4.56021     -0.45318         0.004737      0.000793     -0.002084
     -4.89230     -0.19439     -7.21193        -0.002276      0.001691     -0.000771
     -4.89786     -2.78584     -7.21006        -0.001536      0.001479     -0.000866
     -2.83517     -1.51040     -9.05959        -0.004737     -0.000793      0.002084
     -1.85923     -2.82861     -7.00881        -0.004141      0.000061     -0.000048
      0.45310     -3.28477     -2.30271         0.001536     -0.001479      0.000866
     -2.58553     -3.24200     -2.50396         0.004141     -0.000061      0.000048
     -2.59032     -5.88059     -2.50348         0.000121     -0.000376     -0.000313
      0.44754     -5.87622     -2.30084         0.002276     -0.001691      0.000771
     -1.85445     -0.19002     -7.00929        -0.000121      0.000376      0.000313
     -5.19088     -4.53803     -2.39604         0.003769      0.000823      0.001573
      1.86752     -3.06598     -4.78685        -0.000000     -0.000000     -0.000000
      1.84462     -0.01357     -4.78685        -0.000000     -0.000000     -0.000000
     -3.92236     -1.48864     -5.18499        -0.001670      0.002367      0.001700
     -0.52240     -4.58197     -4.32778         0.001670     -0.002367     -0.001700
     -5.79417     -1.47993     -5.92322        -0.000456     -0.000356     -0.000181
      1.34940     -4.59068     -3.58955         0.000456      0.000356      0.000181
     -3.36793     -1.49996     -7.12001        -0.008224      0.002730      0.005954
     -1.07684     -4.57065     -2.39276         0.008224     -0.002730     -0.005954
     -3.54389     -4.54949     -1.21872        -0.001057     -0.000151     -0.000115
     -0.90087     -1.52112     -8.29405         0.001057      0.000151      0.000115
      0.75681     -4.58420     -7.18321        -0.000879     -0.000238     -0.000138
     -3.16133     -4.55762     -9.16028         0.000488      0.000250     -0.000464
     -1.28343     -1.51299     -0.35249        -0.000488     -0.000250      0.000464
     -5.20158     -1.48641     -2.32956         0.000879      0.000238      0.000138
     -0.94472     -1.52200     -4.40161         0.000631     -0.000638     -0.000127
     -3.50005     -4.54861     -5.11116        -0.000631      0.000638      0.000127
 -----------------------------------------------------------------------------------
    total drift:                                0.000000     -0.000000     -0.000000
```

### From the stresses to their changes

With a finite basis, VASP's normal stresses carry an offset, which its energies don't, and which falls as one over the volume. It can be read from any strain that changes the volume, provided that both its cells settled and stayed in the same state. Between the two signs, Simpson's rule gives the work per volume as (σ₊ + 4σ₀ + σ₋)·ε/3, and the excess of that over the rise in energy per volume, divided by the change in relative volume, is the offset.

| strain | work (MPa) | rise in energy (MPa) | change in relative volume | offset (GPa) |
| --- | --- | --- | --- | --- |
| 1 | 8.36 | -0.40 | 0.020 | 0.438 |
| 2 | 8.35 | -0.17 | 0.020 | 0.426 |
| 3 | 8.06 | -0.82 | 0.020 | 0.444 |

Their median, 0.438 GPa, times the unstrained volume over the cell's own, is taken off every normal stress from here on. The values span 0.018 GPa. That leaves the unstrained cell with a stress of -0.011 -0.011 -0.013 0.000 -0.001 0.000 GPa.

Strain 1. Less the offset, the relaxed stress is 1.016 0.320 0.368 0.000 -0.098 0.000 GPa, and the opposite strain's -1.093 -0.355 -0.399 0.000 0.095 0.000. Half their difference is 1.055 0.337 0.384 0.000 -0.096 0.000 GPa. From the first points, with the atoms clamped, it is 1.304 0.497 0.498 0.000 -0.074 0.000 GPa. The atoms relaxed away from where the strain put them. Taking half the difference between the two signs, the root mean square and the largest shift of each element are, in mÅ: F 5.6 and 8.4; Mg 5.5 and 5.5; Ni 1.3 and 1.3; Zn 6.3 and 6.3; Cs 3.1 and 4.0.

Strain 2. Less the offset, the relaxed stress is 0.314 0.839 0.328 0.000 0.017 0.000 GPa, and the opposite strain's -0.357 -0.919 -0.369 0.000 -0.020 0.000. Half their difference is 0.335 0.879 0.348 0.000 0.018 0.000 GPa. From the first points, with the atoms clamped, it is 0.485 1.223 0.428 0.000 0.017 0.000 GPa. The atoms relaxed away from where the strain put them. Taking half the difference between the two signs, the root mean square and the largest shift of each element are, in mÅ: F 7.6 and 11.3; Mg 2.8 and 2.8; Ni 0.4 and 0.4; Zn 4.2 and 4.2; Cs 5.6 and 7.4.

Strain 3. Less the offset, the relaxed stress is 0.355 0.320 0.808 0.367 -0.012 0.003 GPa, and the opposite strain's -0.409 -0.380 -0.928 -0.395 0.013 -0.001. Half their difference is 0.382 0.350 0.868 0.381 -0.012 0.002 GPa. From the first points, with the atoms clamped, it is 0.482 0.423 1.242 0.529 -0.001 0.052 GPa. The atoms relaxed away from where the strain put them. Taking half the difference between the two signs, the root mean square and the largest shift of each element are, in mÅ: F 11.4 and 18.0; Mg 3.7 and 3.7; Ni 4.2 and 4.2; Zn 5.5 and 5.5; Cs 8.8 and 11.1.

Strain 4. Less the offset, the relaxed stress is -0.176 0.000 -0.051 -0.004 0.466 0.392 GPa, and the opposite strain's 0.109 -0.058 -0.014 -0.006 -0.460 -0.390. Half their difference is -0.143 0.029 -0.018 0.001 0.463 0.391 GPa. From the first points, with the atoms clamped, it is -0.115 0.021 -0.008 0.052 0.561 0.570 GPa. The atoms relaxed away from where the strain put them. Taking half the difference between the two signs, the root mean square and the largest shift of each element are, in mÅ: F 10.5 and 16.5; Mg 5.6 and 5.6; Ni 2.8 and 2.8; Zn 8.3 and 8.3; Cs 6.0 and 7.7.

### Checks

The energies give a second estimate of each strain's stiffness, ε·Cε/|ε|², which owes nothing to the stresses. It can be much noisier, since the number of plane waves changes in steps with the cell, and so is only a check against gross errors. The sag is the work done on a cell, by the trapezoid rule, less its rise in energy, as a mean over the two signs. It is near zero if the response is linear, and large if the atoms or electrons fell into another state.

| strain | stiffness from the stresses (GPa) | from the energies (GPa) | mean sag (meV/atom) | largest shift of an atom (mÅ) | largest stress that the fit misses (GPa) |
| --- | --- | --- | --- | --- | --- |
| 1 | 105.5 | 106.5 | -0.005 | 8.5 | 0.001 |
| 2 | 87.9 | 89.1 | -0.006 | 11.4 | 0.001 |
| 3 | 44.3 | 45.0 | -0.012 | 19.5 | 0.001 |
| 4 | 28.5 | 28.2 | 0.006 | 17.4 | 0.001 |

To test the k-mesh, strain 1's relaxed cells were calculated again on a 4×3×3 mesh, without relaxing further. Less the offset, the stress came out, in GPa, as:

```
strain 1          1.0022 0.3094 0.3547 0.0000 -0.0967 0.0000
strain 1 reversed -1.0883 -0.3459 -0.3940 0.0000 0.0950 0.0000
```

Divided by the strain's smallest component, 1%, the change in half their difference moves a constant by at most 0.97 GPa.

To test the strain's size, strain 4 was repeated at half of it.

For ε₅ = 0.75%, ε₆ = 0.75%, the points were:

```
point 1
DAV:  22    -0.346826426105E+03    0.61388E-06   -0.36547E-06  4545   0.207E-02
   1 F= -.34682643E+03 E0= -.34682643E+03  d E =-.171174E-33  mag=     0.0000
  in kB      -3.60400    -4.33028    -4.16806    -2.85652    -0.24519    -2.79713
  largest force 51.2 meV/Å
point 2
DAV:  11    -0.346827958978E+03   -0.11939E-05   -0.30480E-06  3375   0.278E-02
   1 F= -.34682796E+03 E0= -.34682796E+03  d E =-.142348E-26  mag=     0.0000
  in kB      -3.48634    -4.36680    -4.10582    -1.92023     0.02120    -2.29631
  largest force 7.5 meV/Å
point 3
DAV:   7    -0.346827949367E+03   -0.39508E-06   -0.14765E-06  3930   0.171E-02
   1 F= -.34682795E+03 E0= -.34682795E+03  d E =-.544182E-25  mag=    -0.0000
  in kB      -3.48208    -4.34294    -4.06919    -2.04072    -0.00235    -2.36232
  largest force 4.0 meV/Å
point 4
DAV:   5    -0.346827971394E+03    0.44435E-06   -0.61956E-06  5250   0.337E-02
   1 F= -.34682797E+03 E0= -.34682797E+03  d E =-.250511E-24  mag=     0.0000
  in kB      -3.45426    -4.32932    -4.05848    -1.99260    -0.00358    -2.34486
  largest force 3.3 meV/Å
point 5
DAV:  14    -0.346827969290E+03   -0.25715E-06   -0.28826E-07  3120   0.819E-03
   1 F= -.34682797E+03 E0= -.34682797E+03  d E =-.785747E-23  mag=    -0.0000
  in kB      -3.47457    -4.38156    -4.15162    -1.89272    -0.00100    -2.30622
  largest force 8.3 meV/Å
point 6
DAV:  14    -0.346827983692E+03    0.94780E-07   -0.15394E-07  3120   0.726E-03
   1 F= -.34682798E+03 E0= -.34682798E+03  d E =-.970057E-22  mag=    -0.0000
  in kB      -3.48817    -4.37794    -4.11554    -1.94747     0.00060    -2.32603
  largest force 2.6 meV/Å
point 7
DAV:  14    -0.346827983311E+03    0.37398E-08   -0.14378E-08  2985   0.178E-03
   1 F= -.34682798E+03 E0= -.34682798E+03  d E =-.647670E-21  mag=     0.0000
  in kB      -3.50284    -4.39109    -4.13033    -1.94749     0.00005    -2.32628
  largest force 3.1 meV/Å
```

For ε₅ = −0.75%, ε₆ = −0.75%, the points were:

```
point 1
DAV:  21    -0.346825632214E+03   -0.45975E-06   -0.34413E-06  4545   0.670E-02
   1 F= -.34682563E+03 E0= -.34682563E+03  d E =-.333336E-36  mag=     0.0000
  in kB      -4.75293    -4.11195    -4.23358     2.84542     0.28026     2.81450
  largest force 52.0 meV/Å
point 2
DAV:   8    -0.346827115920E+03    0.12180E-05   -0.36871E-06  3840   0.397E-02
   1 F= -.34682712E+03 E0= -.34682712E+03  d E =-.507465E-32  mag=     0.0000
  in kB      -4.99503    -4.16871    -4.37883     1.90031     0.02823     2.29346
  largest force 8.4 meV/Å
point 3
DAV:   7    -0.346827101356E+03   -0.14249E-06   -0.23219E-06  4185   0.211E-02
   1 F= -.34682710E+03 E0= -.34682710E+03  d E =-.130266E-30  mag=    -0.0000
  in kB      -5.01296    -4.13134    -4.31044     1.80430     0.00311     2.27719
  largest force 7.6 meV/Å
point 4
DAV:   5    -0.346827123219E+03    0.10604E-06   -0.14925E-05  7800   0.729E-02
   1 F= -.34682712E+03 E0= -.34682712E+03  d E =-.652541E-30  mag=    -0.0000
  in kB      -5.13802    -4.26687    -4.41414     1.85668     0.00865     2.30518
  largest force 10.6 meV/Å
point 5
DAV:  14    -0.346827150497E+03   -0.19289E-07   -0.12371E-07  3120   0.564E-03
   1 F= -.34682715E+03 E0= -.34682715E+03  d E =-.449203E-29  mag=     0.0000
  in kB      -4.98099    -4.14976    -4.34696     1.95948     0.02861     2.32763
  largest force 2.2 meV/Å
point 6
DAV:  14    -0.346827150595E+03   -0.10063E-07   -0.11096E-08  3075   0.194E-03
   1 F= -.34682715E+03 E0= -.34682715E+03  d E =-.112188E-28  mag=     0.0000
  in kB      -4.95903    -4.12895    -4.32570     1.95925     0.02926     2.32730
  largest force 2.0 meV/Å
```

Less the offset, the relaxed stress is -0.088 0.001 -0.025 0.000 0.233 0.195 GPa, and the opposite strain's 0.058 -0.025 -0.006 -0.003 -0.233 -0.196. Half their difference is -0.073 0.013 -0.010 0.001 0.233 0.195 GPa. Doubled, that is -0.146 0.026 -0.020 0.003 0.465 0.391 GPa, against the whole strain's -0.143 0.029 -0.018 0.001 0.463 0.391. The difference has a part of 0.0023 GPa that is common to the three normal stresses, and at most 0.0023 GPa besides. The first is read as noise in the pressure, which any strain would have, and over a normal strain of 1% it is 0.23 GPa in a constant. The second holds noise as well as any curvature, and over the whole strain's smallest component, 1.5%, it is 0.15 GPa.

### The tensor

A least-squares fit of a tensor with the crystal's symmetry to all these stresses has 7 to spare. It leaves at most 0.10 GPa unexplained in a constant, and a standard deviation of 0.09 GPa. With the atoms relaxed it is, in GPa:

```
   105.5     33.6     38.3      0.0     -9.5      0.0
    33.6     87.9     34.9      0.0      1.9      0.0
    38.3     34.9     86.8      0.0     -1.2      0.0
     0.0      0.0      0.0     25.4      0.0      0.1
    -9.5      1.9     -1.2      0.0     30.9      0.0
     0.0      0.0      0.0      0.1      0.0     26.1
```

With the atoms clamped it is:

```
   130.4     49.1     49.0      0.0     -7.6      0.0
    49.1    122.3     42.5      0.0      1.5      0.0
    49.0     42.5    124.2      0.0     -0.4      0.0
     0.0      0.0      0.0     35.3      0.0      3.5
    -7.6      1.5     -0.4      0.0     37.4      0.0
     0.0      0.0      0.0      3.5      0.0     38.0
```

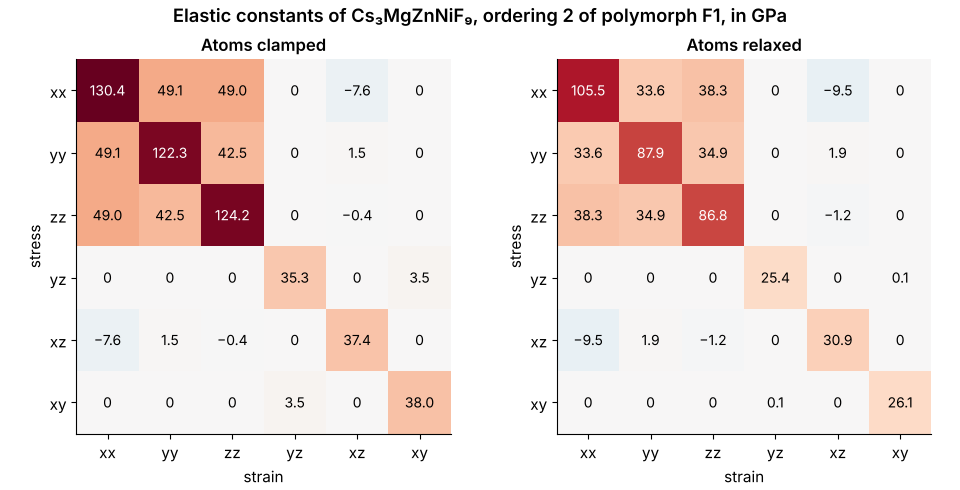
The elastic constants of ordering 2 of polymorph F1 in GPa, with the atoms carried along by the strain (left) and after they relax (right). The atoms' own relaxation lowers the six diagonal constants by 17 to 31%.

The error bar of a constant is taken as the root of the summed squares of the fit's scatter, the change with the mesh and the change with the size of the strain, which is √(0.09² + 0.97² + 0.15²) = 0.99 GPa. A constant with an index of 1, 2 or 3 also has the noise in the pressure, which makes √(0.99² + 0.23²) = 1.02 GPa. It covers those alone, as far as the runs here test them. It leaves out the cutoff, the Fourier grids, the limit on forces, the stress left in the unstrained cell, the functional's error and the effect of temperature.

A crystal is mechanically stable if every strain costs energy, which needs all six eigenvalues to be positive in Kelvin's form, where each shear's row and column is multiplied by √2. They are 50.8, 50.9, 51.6, 52.1, 73.2 and 166.1 GPa. It is mechanically stable, since the tensor's least eigenvalue is 50.8 GPa, for a strain in the proportions ε₄ = 1, ε₆ = −0.14. This tests uniform strains only. The atoms relax within each strained cell's own size and symmetry, so an unstable vibration need not show.

### A polycrystal's moduli

The compliance is the tensor's inverse. In 1/TPa it is:

```
   12.33    -3.17    -4.11     0.00     3.84     0.00
   -3.17    14.39    -4.42     0.00    -2.03     0.00
   -4.11    -4.42    15.11     0.00    -0.40     0.00
    0.00     0.00     0.00    39.32     0.00    -0.14
    3.84    -2.03    -0.40     0.00    33.69     0.00
    0.00     0.00     0.00    -0.14     0.00    38.38
```

Voigt's bound gives every grain the same strain. With A = C₁₁ + C₂₂ + C₃₃ = 280.1, B = C₁₂ + C₁₃ + C₂₃ = 106.8 and D = C₄₄ + C₅₅ + C₆₆ = 82.4 GPa, the bulk modulus is (A + 2B)/9 = 54.9 GPa and the shear modulus (A − B + 3D)/15 = 28.0 GPa. Reuss's bound gives every grain the same stress. The same sums of the compliance are A′ = 41.83, B′ = -11.70 and D′ = 111.39 per TPa, so the bulk modulus is 1/(A′ + 2B′) = 54.3 GPa and the shear modulus 15/(4A′ − 4B′ + 3D′) = 27.4 GPa.

Hill's means of the two bounds are K = 54.6 GPa and G = 27.7 GPa. Young's modulus is then 9KG/(3K + G) = 71.1 GPa, and Poisson's ratio (3K − 2G)/(6K + 2G) = 0.283. The universal index of anisotropy comes from the ratios of the bounds, as 5 × 28.025/27.358 + 54.870/54.260 − 6 = 0.13, where an isotropic solid has 0.

Pugh's ratio K/G is 1.97. The larger it is, the more easily the crystal shears for its resistance to compression.

### How it depends on direction

Written with four indices, C_ijkl is the entry of Voigt's matrix, and S_ijkl is that of the compliance above, halved for each of its two pairs of indices that is a shear. Along a unit vector n, Young's modulus is 1/(S_ijkl n_i n_j n_k n_l), and the linear compressibility, by which a pressure shortens that direction, is S_ijkk n_i n_j. The shear modulus and Poisson's ratio also depend on a second direction at right angles, so the table has their ranges. The squares of the three sound speeds are the eigenvalues of C_ijkl n_j n_l over the density. The directions are those of the conventional cell.

| direction | Young's modulus (GPa) | linear compressibility (1/TPa) | shear modulus (GPa) | Poisson's ratio | sound speeds (km/s) |
| --- | --- | --- | --- | --- | --- |
| [1 0 0] | 81.1 | 5.05 | 26.1 to 29.7 | 0.26 to 0.33 | 2.28, 2.44, 4.62 |
| [0 1 0] | 69.5 | 6.80 | 25.4 to 26.1 | 0.18 to 0.35 | 2.25, 2.28, 4.19 |
| [0 0 1] | 69.2 | 5.92 | 25.4 to 33.0 | 0.25 to 0.34 | 2.26, 2.58, 4.33 |
| [1 1 0] | 70.0 | 5.68 | 25.5 to 33.4 | 0.26 to 0.34 | 2.26, 2.60, 4.36 |
| [1 0 1] | 68.5 | 6.84 | 25.6 | 0.19 to 0.34 | 2.26, 2.26, 4.17 |
| [1 0 −1] | 92.2 | 4.97 | 25.7 to 26.8 | 0.25 to 0.30 | 2.27, 2.31, 4.75 |
| [0 1 1] | 66.3 | 6.15 | 25.8 to 32.8 | 0.27 to 0.32 | 2.27, 2.59, 4.24 |
| [1 1 1] | 68.7 | 6.83 | 25.5 to 25.9 | 0.19 to 0.34 | 2.26, 2.27, 4.18 |
| [1 1 −1] | 81.1 | 5.22 | 25.8 to 29.7 | 0.26 to 0.32 | 2.27, 2.43, 4.61 |

Over all directions, given as Cartesian unit vectors, Young's modulus runs from 65.6 GPa along (-0.20, 0.63, 0.75) to 98.3 GPa along (0.90, 0.00, -0.43), and the linear compressibility runs from 4.78 per TPa along (0.93, 0.00, -0.36) to 6.85 per TPa along (0.36, 0.00, 0.93). The shear modulus runs from 25.4 to 33.6 GPa, and Poisson's ratio from 0.18 to 0.35.

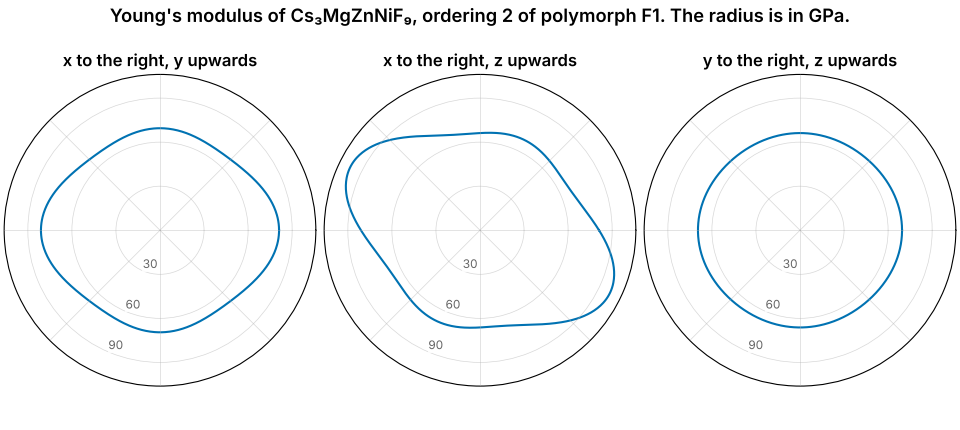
Young's modulus of ordering 2 of polymorph F1 along each direction in the three Cartesian planes. An isotropic solid would give three equal circles. Over all directions, in these planes or not, it runs from 65.6 to 98.3 GPa.

### Sound and the Debye temperature

With the standard atomic masses, the cell's 1436.16 u in 476.73 Å³ make a density ρ of 5.002 g/cm³. In a polycrystal the longitudinal speed is √((K + 4G/3)/ρ) = 4.277 km/s and the transverse √(G/ρ) = 2.353 km/s. With these as v_l and v_t, Debye's mean speed is v = [(2/v_t³ + 1/v_l³)/3]^(−1/3) = 2.622 km/s. Averaging the single crystal's own 1/v³ over directions gives 2.614 km/s instead. With 30 atoms in the cell, Debye's wave number is k_D = (6π² N/V)^(1/3) = 1.5504 per Å, and the Debye temperature is ħ k_D v/k_B = 311 K. It governs the lattice's heat capacity at low temperatures, and ignores the optical branches.

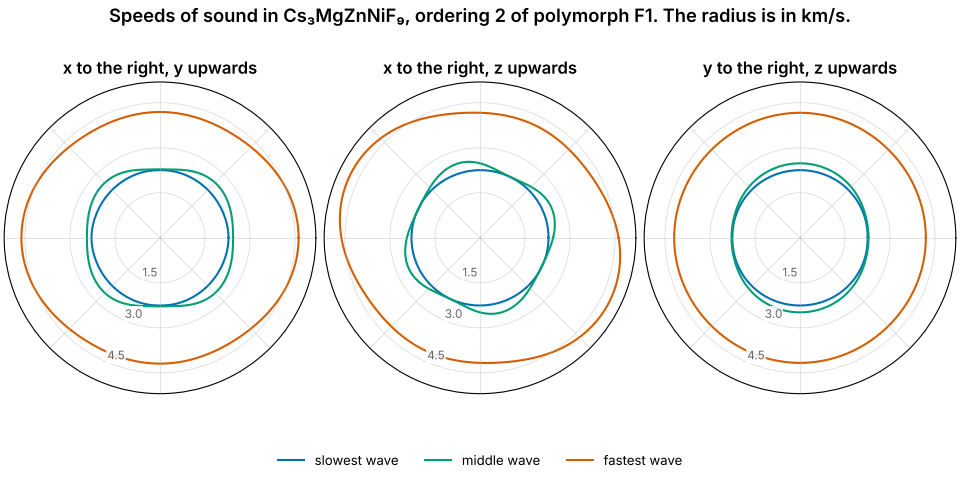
The phase speeds of the three sound waves of ordering 2 of polymorph F1 along each direction in the three Cartesian planes. In these planes the slowest falls to 2.25 km/s, and the fastest reaches 4.81 km/s.

For error bars, the working above was repeated on 1,000 tensors. In each, every independent constant was shifted by a Gaussian draw with a standard deviation of 0.99 GPa. The noise in the pressure, 0.23 GPa, was drawn once for all the constants whose indices are both at most 3, and separately for each that has one such index. Half the range that holds the middle 68% of the results gives K = 54.6 ± 0.5 GPa, G = 27.7 ± 0.4 GPa, a Young's modulus of 71.1 ± 0.9 GPa, a Poisson's ratio of 0.283 ± 0.003, a longitudinal speed of 4.28 ± 0.02 km/s, a transverse speed of 2.35 ± 0.02 km/s and a Debye temperature of 311 ± 2 K. These leave out the uncertainty of Hill's mean itself, which the bounds put within ±0.3 GPa for K and ±0.3 GPa for G.

### Films

A film that is held to a substrate has an equal strain e in its plane and no stress on its faces. Its energy per volume is M e², where M is the plane's biaxial modulus, and its strain along the normal is proportional to e. The tensor gives these for the low-index planes:

| plane | biaxial modulus (GPa) | normal strain over e | energy at a misfit of 2% (meV/atom) |
| --- | --- | --- | --- |
| (1 0 0) | 92.3 | -0.83 | 3.7 |
| (0 1 0) | 107.7 | -0.78 | 4.3 |
| (0 0 1) | 98.7 | -0.84 | 3.9 |
| (1 1 0) | 98.3 | -0.83 | 3.9 |
| (1 0 1) | 102.7 | -0.81 | 4.1 |
| (1 0 −1) | 105.1 | -0.57 | 4.2 |
| (0 1 1) | 103.5 | -0.81 | 4.1 |
| (1 1 1) | 104.9 | -0.80 | 4.2 |
| (1 1 −1) | 94.0 | -0.83 | 3.7 |

### The polymorph's average

This polymorph has several orderings. The values are means over 2 of them, weighted by their shares at 300 K: ordering 1, F1-8, 30 atoms in C2/m, standing for 67% of the weight; ordering 2, S5, 30 atoms in P21/m, standing for 17% of the weight. Those shares are scaled to add to one, so the other orderings are not covered, and a mean's error bar is the same mean of their bars.

| ordering | share | K (GPa) | G (GPa) | E (GPa) | Poisson's ratio | Debye temperature (K) |
| --- | --- | --- | --- | --- | --- | --- |
| 1 | 0.671 | 54.2 | 27.5 | 70.5 | 0.283 | 309 |
| 2 | 0.170 | 54.6 | 27.7 | 71.1 | 0.283 | 311 |
| mean |  | 54.3 | 27.5 | 70.6 | 0.283 | 310 |

As a polycrystal, by Hill's mean, it has a bulk modulus of 54.3 ± 0.2 GPa, a shear modulus of 27.5 ± 0.2 GPa, a Young's modulus of 70.6 ± 0.4 GPa and a Poisson's ratio of 0.283 ± 0.002. Sound travels at 4.27 ± 0.01 km/s as a longitudinal wave and 2.35 ± 0.01 km/s as a transverse one, which gives a Debye temperature of 310 ± 1 K. Between the orderings the bulk and shear moduli have standard deviations of 0.1 and 0.1 GPa.

### How far to trust it

These are the constants of a perfect crystal at 0 K without vibrations. Warming usually softens a crystal, and pores soften a polycrystal much more. No error bar here covers the functional's own error.

## Ideal strength of Cs3MgZnNiF9, polymorph F1

The ideal strength is the highest stress that a perfect crystal bears before it gives way. A real one fails at its flaws far sooner, but the ideal strength sets the limit, and shows which bonds go first and whether shear or tension is the easier way to fail.

This polymorph has several orderings, and the values are for one of them: ordering 1, F1-8, 30 atoms in C2/m, standing for 67% of the weight at 300 K.

The settings and the unstrained structure are those of the elastic constants: VASP with plane waves up to 600 eV and r²SCAN+rVV10 with a Hubbard U of 2.6 eV on Ni's d shell (fitted to HSE06's moment), in a cell of 30 atoms with a 3×3×2 k-mesh. There is no spin–orbit coupling. The spins are in the lowest collinear order that was found for this structure. A load is applied in steps, each to the last one's relaxed cell. One strain is imposed, and the other five and the atoms relax until those stresses match the unstrained cell's, to forces under 10 meV/Å, or 20 after eight points. A relaxation starts from a guess in the open learned potential PET-OMat, where that stays near the start. That guess could break a bond too soon, so where the stress falls by over 3% straight after its highest, the step is done again without it. A load ends once its stress has fallen by about 2% from its highest, or after twelve steps, or at a step that doesn't settle. So only the first peak is found, which may be a slip or a change of structure rather than a fracture. The first pull is across the most widely spaced planes. The shear slides the most widely spaced planes along their shortest repeat, in one sense only. The cell keeps whatever symmetry the load leaves it, so a weaker way of failing that breaks that symmetry, or needs a larger cell, would be missed. The numbers of k-points and of points in the Fourier grids stay as they were, so along a stretch the k-mesh gets finer and the grids coarser.

For each point the listings have VASP's last cycle, its energy in eV and its stress, and then the largest force. The stress is in kbar, in the order xx, yy, zz, xy, yz, zx, and is positive in compression. In the tables it is multiplied by −0.1 and resolved on the load. It is the true stress, and the strain is the engineering one. Normal stresses first have the finite basis's offset taken off, which is 0.449 GPa, with tension positive, times the unstrained volume over the cell's own. The unstrained cell keeps a stress of 0.010 0.007 0.009 0.000 -0.004 0.000 GPa, with tension positive and in the order xx, yy, zz, yz, xz, xy. Indices are the conventional cell's, and Cartesian directions refer to the frame that has x along a and y along b. The unstrained cell's last point was:

```
DAV:  14    -0.346835299330E+03    0.77853E-08   -0.36193E-08  3015   0.362E-03
   1 F= -.34683530E+03 E0= -.34683530E+03  d E =-.238984E-31  mag=     0.0000
  in kB      -4.59351    -4.55521    -4.57996     0.00000     0.00000     0.03596
```

Gaps are followed on the k-mesh alone, whose points are in the calculated cell's reciprocal vectors, so the true one may be smaller.

The levels, in eV, are:

```
on the mesh  k = 0.0000 0.3333 0.0000  spin 1  highest filled 0.7774  lowest empty 6.3845
on the mesh  k = 0.0000 0.0000 0.0000  spin 1  highest filled 0.7505  lowest empty 6.3116
```

The gap is 6.3116 − 0.7774 = 5.5342 eV.

### The pull across (0 0 1)

In Cartesian axes the pull is along (0.00, 0.00, 1.00). Each step adds a strain of 3% to the last cell. At step 6 the stress fell when the relaxation started from the guess, so that run is set aside, and from that step on the listings are of runs without one.

Step 1:

```
point 1
DAV:  22    -0.346748588518E+03   -0.62424E-06   -0.60335E-06  5085   0.236E-02
   1 F= -.34674859E+03 E0= -.34674859E+03  d E =-.377255E-27  mag=    -0.0000
  in kB      -4.00320    -4.04013   -23.06792    -0.00000     0.00000     0.46311
  largest force 16.2 meV/Å
point 2
DAV:   9    -0.346748997604E+03   -0.95257E-06   -0.14252E-06  3705   0.329E-02
   1 F= -.34674900E+03 E0= -.34674900E+03  d E =-.110459E-14  mag=    -0.0000
  in kB      -4.32069    -4.25336   -23.14556     0.00000     0.00000     0.05654
  largest force 4.1 meV/Å
```

The last point's cell, positions and forces are:

```
  volume of cell :      483.54
      direct lattice vectors                 reciprocal lattice vectors
    -0.000000020 -6.050758951 -0.000000005    -0.066290364 -0.165268524 -0.015234633
    -7.540989390  3.025379500 -0.006896957    -0.132580727  0.000000000 -0.030469265
     2.434905187  0.000000000-10.594988027     0.000086305  0.000000000 -0.094364416

 POSITION                                       TOTAL-FORCE (eV/Angst)
 -----------------------------------------------------------------------------------
      0.61353     -4.56286     -2.68024        -0.000902      0.000235      0.001320
     -0.00000     -3.02538     -0.00000        -0.000000     -0.000000      0.000000
      0.61353     -1.48790     -2.68024        -0.000902     -0.000235      0.001320
     -4.28135      1.72798     -3.71974         0.000655     -0.000054      0.000945
     -3.55612      0.00000     -6.75936         0.000247     -0.000000      0.000397
     -4.28135     -1.72798     -3.71974         0.000655      0.000054      0.000945
     -2.07441     -1.71117     -1.60062         0.001070     -0.001459      0.001682
     -1.54996     -3.02538     -3.84252        -0.000247      0.000000     -0.000397
     -0.82473     -1.29740     -6.88215        -0.000655     -0.000054     -0.000945
     -5.71961      1.53748     -7.92165         0.000902     -0.000235     -0.001320
      1.21745      0.00000     -5.29749        -0.000000     -0.000000      0.000000
     -5.71961     -1.53748     -7.92165         0.000902      0.000235     -0.001320
     -3.03168     -1.31421     -9.00126        -0.001070      0.001459     -0.001682
     -0.82473     -4.75336     -6.88215        -0.000655      0.000054     -0.000945
     -4.80918     -3.02538     -1.52135         0.000446     -0.000000      0.000346
     -3.03168      1.31421     -9.00126        -0.001070     -0.001459     -0.001682
     -0.29691      0.00000     -9.08054        -0.000446      0.000000     -0.000346
     -2.07441     -4.33959     -1.60062         0.001070      0.001459      0.001682
     -5.77054     -3.02538     -3.33445         0.000950     -0.000000     -0.000502
      0.66446      0.00000     -7.26744        -0.000950      0.000000      0.000502
     -1.94057      0.00000     -7.93974        -0.001881      0.000000     -0.000838
     -3.16552     -3.02538     -2.66214         0.001881     -0.000000      0.000838
     -0.52332     -3.02538     -2.01174         0.000511     -0.000000      0.004034
     -4.58276      0.00000     -8.59015        -0.000511      0.000000     -0.004034
      1.21745     -3.02538     -5.29749         0.000000     -0.000000      0.000000
     -0.55113     -3.02538     -9.50189         0.000327      0.000000     -0.001627
     -4.55496      0.00000     -1.09999        -0.000327     -0.000000      0.001627
     -1.79920      0.00000     -4.19676        -0.000549      0.000000     -0.000479
     -3.30689     -3.02538     -6.40513         0.000549     -0.000000      0.000479
      0.00000      0.00000     -0.00000        -0.000000     -0.000000      0.000000
 -----------------------------------------------------------------------------------
    total drift:                               -0.000000      0.000000      0.000000
```

The levels, in eV, are:

```
on the mesh  k = 0.0000 0.3333 0.0000  spin 1  highest filled 0.7175  lowest empty 6.3164
on the mesh  k = 0.0000 0.0000 0.0000  spin 1  highest filled 0.6895  lowest empty 6.1425
```

The gap is 6.1425 − 0.7175 = 5.4250 eV.

Step 2:

```
point 1
DAV:  22    -0.346501373989E+03   -0.55433E-06   -0.96134E-06  6510   0.373E-02
   1 F= -.34650137E+03 E0= -.34650137E+03  d E =-.236563E-13  mag=    -0.0000
  in kB      -3.53142    -3.33927   -39.27814     0.00000     0.00000     0.39814
  largest force 16.3 meV/Å
point 2
DAV:  10    -0.346502066989E+03   -0.74737E-06   -0.31878E-06  4470   0.230E-02
   1 F= -.34650207E+03 E0= -.34650207E+03  d E =-.290721E-18  mag=     0.0000
  in kB      -4.73441    -4.69262   -39.96436     0.00000     0.00000     0.04311
  largest force 5.3 meV/Å
```

The last point's cell, positions and forces are:

```
  volume of cell :      491.23
      direct lattice vectors                 reciprocal lattice vectors
     0.000000000 -5.999416398  0.000000000    -0.066620185 -0.166682879 -0.014704539
    -7.501511296  2.999708199 -0.016860640    -0.133240370 -0.000000000 -0.029409077
     2.408008170  0.000000000-10.909689528     0.000205920 -0.000000000 -0.091616186

 POSITION                                       TOTAL-FORCE (eV/Angst)
 -----------------------------------------------------------------------------------
      0.60258     -4.52128     -2.76306        -0.001108      0.001416      0.002818
      0.00000     -2.99971      0.00000        -0.000000      0.000000      0.000000
      0.60258     -1.47814     -2.76306        -0.001108     -0.001416      0.002818
     -4.26463      1.70490     -3.82148         0.000831      0.000660      0.001517
     -3.54641     -0.00000     -6.99623         0.000182      0.000000     -0.001328
     -4.26463     -1.70490     -3.82148         0.000831     -0.000660      0.001517
     -2.06605     -1.68951     -1.66764         0.000658     -0.001019      0.002027
     -1.54709     -2.99971     -3.93032        -0.000182     -0.000000      0.001328
     -0.82887     -1.29481     -7.10507        -0.000831      0.000660     -0.001517
     -5.69608      1.52157     -8.16350         0.001108     -0.001416     -0.002818
      1.20400      0.00000     -5.45484        -0.000000      0.000000      0.000000
     -5.69608     -1.52157     -8.16350         0.001108      0.001416     -0.002818
     -3.02746     -1.31020     -9.25892        -0.000658      0.001019     -0.002027
     -0.82887     -4.70461     -7.10507        -0.000831     -0.000660     -0.001517
     -4.79319     -2.99971     -1.60918        -0.000726     -0.000000      0.001295
     -3.02746      1.31020     -9.25892        -0.000658     -0.001019     -0.002027
     -0.30031      0.00000     -9.31737         0.000726      0.000000     -0.001295
     -2.06605     -4.30990     -1.66764         0.000658      0.001019      0.002027
     -5.74919     -2.99971     -3.44505         0.000868      0.000000     -0.001180
      0.65569      0.00000     -7.48150        -0.000868     -0.000000      0.001180
     -1.94036      0.00000     -8.17834        -0.000942      0.000000     -0.005211
     -3.15314     -2.99971     -2.74821         0.000942     -0.000000      0.005211
     -0.52351     -2.99971     -2.06521        -0.000288      0.000000     -0.003377
     -4.56999      0.00000     -8.86134         0.000288     -0.000000      0.003377
      1.20400     -2.99971     -5.45484        -0.000000      0.000000      0.000000
     -0.55578     -2.99971     -9.80419        -0.000211      0.000000     -0.001276
     -4.53772     -0.00000     -1.12236         0.000211     -0.000000      0.001276
     -1.79582      0.00000     -4.34794        -0.000610      0.000000     -0.000763
     -3.29768     -2.99971     -6.57861         0.000610     -0.000000      0.000763
      0.00000      0.00000      0.00000        -0.000000      0.000000      0.000000
 -----------------------------------------------------------------------------------
    total drift:                               -0.000000     -0.000000      0.000000
```

The levels, in eV, are:

```
on the mesh  k = 0.0000 0.3333 0.0000  spin 1  highest filled 0.6428  lowest empty 6.2116
on the mesh  k = 0.0000 0.0000 0.0000  spin 1  highest filled 0.6141  lowest empty 5.9456
```

The gap is 5.9456 − 0.6428 = 5.3028 eV.

Step 3:

```
point 1
DAV:  26    -0.346113581882E+03    0.41732E-06   -0.11044E-06  3780   0.177E-02
   1 F= -.34611358E+03 E0= -.34611358E+03  d E =-.705583E-72  mag=    -0.0000
  in kB      -4.27597    -3.84445   -53.29466     0.00000    -0.00000     0.30019
  largest force 39.4 meV/Å
point 2
DAV:  10    -0.346114360913E+03   -0.97709E-06   -0.39748E-06  4200   0.386E-02
   1 F= -.34611436E+03 E0= -.34611436E+03  d E =-.143345E-58  mag=    -0.0000
  in kB      -4.21163    -4.19701   -53.06960     0.00000    -0.00000     0.05681
  largest force 9.8 meV/Å
point 3
DAV:   9    -0.346114174572E+03   -0.56564E-06   -0.57471E-06  4530   0.395E-02
   1 F= -.34611417E+03 E0= -.34611417E+03  d E =-.678103E-53  mag=    -0.0000
  in kB      -4.39636    -4.43082   -53.01331     0.00000    -0.00000    -0.00812
  largest force 11.1 meV/Å
point 4
DAV:   9    -0.346114411645E+03    0.87346E-06   -0.10879E-06  3720   0.273E-02
   1 F= -.34611441E+03 E0= -.34611441E+03  d E =-.395543E-53  mag=     0.0000
  in kB      -4.70170    -4.68375   -53.42445     0.00000    -0.00000     0.00059
  largest force 10.5 meV/Å
point 5
DAV:   7    -0.346114295462E+03   -0.77610E-06   -0.10585E-05  7455   0.320E-02
   1 F= -.34611430E+03 E0= -.34611430E+03  d E =-.376173E-52  mag=     0.0000
  in kB      -4.65396    -4.58978   -53.34752     0.00000    -0.00000    -0.00467
  largest force 9.3 meV/Å
```

The last point's cell, positions and forces are:

```
  volume of cell :      499.48
      direct lattice vectors                 reciprocal lattice vectors
    -0.000000000 -5.950936607 -0.000000000    -0.066916911 -0.168040775 -0.014169889
    -7.465752317  2.975468303 -0.029281525    -0.133833822  0.000000000 -0.028339779
     2.378659942 -0.000000000-11.233155794     0.000348865  0.000000000 -0.088948305

 POSITION                                       TOTAL-FORCE (eV/Angst)
 -----------------------------------------------------------------------------------
      0.59905     -4.48169     -2.84486        -0.001785     -0.000024     -0.000325
      0.00000     -2.97547     -0.00000        -0.000000      0.000000     -0.000000
      0.59905     -1.46924     -2.84486        -0.001785      0.000024     -0.000325
     -4.24643      1.68375     -3.92567         0.001589     -0.002109     -0.002884
     -3.54669     -0.00000     -7.23499        -0.005384     -0.000000     -0.003628
     -4.24643     -1.68375     -3.92567         0.001589      0.002109     -0.002884
     -2.05336     -1.66917     -1.74334        -0.000552      0.002870      0.004912
     -1.54040     -2.97547     -4.02745         0.005384      0.000000      0.003628
     -0.84066     -1.29172     -7.33676        -0.001589     -0.002109      0.002884
     -5.68614      1.50622     -8.41758         0.001785      0.000024      0.000325
      1.18933     -0.00000     -5.61658        -0.000000      0.000000     -0.000000
     -5.68614     -1.50622     -8.41758         0.001785     -0.000024      0.000325
     -3.03373     -1.30629     -9.51910         0.000552     -0.002870     -0.004912
     -0.84066     -4.65922     -7.33676        -0.001589      0.002109      0.002884
     -4.77126     -2.97547     -1.69790        -0.002263     -0.000000     -0.000204
     -3.03373      1.30629     -9.51910         0.000552      0.002870     -0.004912
     -0.31583     -0.00000     -9.56453         0.002263      0.000000      0.000204
     -2.05336     -4.28176     -1.74334        -0.000552     -0.002870      0.004912
     -5.72430     -2.97547     -3.55117         0.000703      0.000000      0.000319
      0.63721      0.00000     -7.71126        -0.000703     -0.000000     -0.000319
     -1.95040     -0.00000     -8.42192        -0.002615     -0.000000     -0.001123
     -3.13669     -2.97547     -2.84052         0.002615      0.000000      0.001123
     -0.52045     -2.97547     -2.13025         0.001150     -0.000000     -0.009238
     -4.56664     -0.00000     -9.13219        -0.001150      0.000000      0.009238
      1.18933     -2.97547     -5.61658        -0.000000      0.000000     -0.000000
     -0.56615     -2.97547    -10.10981        -0.001602      0.000000      0.000034
     -4.52094     -0.00000     -1.15262         0.001602     -0.000000     -0.000034
     -1.79023      0.00000     -4.50019         0.000966      0.000000     -0.000044
     -3.29687     -2.97547     -6.76225        -0.000966      0.000000      0.000044
      0.00000      0.00000     -0.00000        -0.000000      0.000000     -0.000000
 -----------------------------------------------------------------------------------
    total drift:                                0.000000      0.000000      0.000000
```

The levels, in eV, are:

```
on the mesh  k = 0.0000 0.3333 0.0000  spin 1  highest filled 0.5599  lowest empty 6.1036
on the mesh  k = 0.0000 0.0000 0.0000  spin 1  highest filled 0.5304  lowest empty 5.7469
```

The gap is 5.7469 − 0.5599 = 5.1870 eV.

Step 4:

```
point 1
DAV:  25    -0.345606662225E+03   -0.13836E-05   -0.48385E-06  4740   0.320E-02
   1 F= -.34560666E+03 E0= -.34560666E+03  d E =-.780085E-51  mag=    -0.0000
  in kB      -3.50851    -3.55559   -63.45581     0.00000     0.00000     0.25096
  largest force 26.7 meV/Å
point 2
DAV:  11    -0.345607692780E+03   -0.11733E-05   -0.78369E-06  5910   0.281E-02
   1 F= -.34560769E+03 E0= -.34560769E+03  d E =-.283052E-34  mag=    -0.0000
  in kB      -4.50427    -4.55135   -63.54313     0.00000     0.00000    -0.01133
  largest force 10.4 meV/Å
point 3
DAV:   7    -0.345607695469E+03    0.13967E-05   -0.78132E-06  5895   0.315E-02
   1 F= -.34560770E+03 E0= -.34560770E+03  d E =-.717499E-32  mag=    -0.0000
  in kB      -4.31895    -4.34045   -63.40168     0.00000     0.00000    -0.00322
  largest force 1.3 meV/Å
```

The last point's cell, positions and forces are:

```
  volume of cell :      508.33
      direct lattice vectors                 reciprocal lattice vectors
     0.000000000 -5.903905892  0.000000000    -0.067151139 -0.169379394 -0.013571498
    -7.435630110  2.951952946 -0.050766088    -0.134302277 -0.000000000 -0.027142996
     2.337046706  0.000000000-11.563597883     0.000589609 -0.000000000 -0.086359113

 POSITION                                       TOTAL-FORCE (eV/Angst)
 -----------------------------------------------------------------------------------
      0.57688     -4.44420     -2.93622         0.000336      0.000227      0.000773
      0.00000     -2.95195      0.00000        -0.000000      0.000000     -0.000000
      0.57688     -1.45970     -2.93622         0.000336     -0.000227      0.000773
     -4.24373      1.66267     -4.03563        -0.000076     -0.000378      0.000314
     -3.54698      0.00000     -7.48700        -0.000855      0.000000     -0.000594
     -4.24373     -1.66267     -4.03563        -0.000076      0.000378      0.000314
     -2.06017     -1.65008     -1.82119        -0.000899      0.000907      0.000278
     -1.55160     -2.95195     -4.12736         0.000855     -0.000000      0.000594
     -0.85485     -1.28928     -7.57874         0.000076     -0.000378     -0.000314
     -5.67546      1.49225     -8.67815        -0.000336     -0.000227     -0.000773
      1.16852      0.00000     -5.78180        -0.000000      0.000000     -0.000000
     -5.67546     -1.49225     -8.67815        -0.000336      0.000227     -0.000773
     -3.03842     -1.30187     -9.79317         0.000899     -0.000907     -0.000278
     -0.85485     -4.61462     -7.57874         0.000076      0.000378     -0.000314
     -4.77513     -2.95195     -1.79669        -0.000350     -0.000000      0.000533
     -3.03842      1.30187     -9.79317         0.000899      0.000907     -0.000278
     -0.32345      0.00000     -9.81768         0.000350      0.000000     -0.000533
     -2.06017     -4.25383     -1.82119        -0.000899     -0.000907      0.000278
     -5.71539     -2.95195     -3.66030        -0.000144      0.000000     -0.000910
      0.61680      0.00000     -7.95406         0.000144     -0.000000      0.000910
     -1.95863      0.00000     -8.67877         0.000255      0.000000     -0.001134
     -3.13995     -2.95195     -2.93560        -0.000255     -0.000000      0.001134
     -0.53795     -2.95195     -2.21158         0.000265      0.000000      0.000031
     -4.56064     -0.00000     -9.40278        -0.000265      0.000000     -0.000031
      1.16852     -2.95195     -5.78180        -0.000000      0.000000     -0.000000
     -0.57747     -2.95195    -10.41432        -0.000509     -0.000000      0.001179
     -4.52111      0.00000     -1.20005         0.000509      0.000000     -0.001179
     -1.79402      0.00000     -4.65408         0.000498     -0.000000      0.000266
     -3.30456     -2.95195     -6.96029        -0.000498      0.000000     -0.000266
      0.00000      0.00000      0.00000        -0.000000      0.000000     -0.000000
 -----------------------------------------------------------------------------------
    total drift:                               -0.000000     -0.000000      0.000000
```

The levels, in eV, are:

```
on the mesh  k = 0.0000 0.3333 0.0000  spin 1  highest filled 0.4552  lowest empty 5.9614
on the mesh  k = 0.0000 0.0000 0.0000  spin 1  highest filled 0.4249  lowest empty 5.5405
```

The gap is 5.5405 − 0.4552 = 5.0853 eV.

Step 5:

```
point 1
DAV:  25    -0.345017605132E+03    0.19579E-06   -0.16872E-06  3915   0.301E-02
   1 F= -.34501761E+03 E0= -.34501761E+03  d E =-.453920E-19  mag=     0.0000
  in kB      -3.06509    -2.95177   -69.00642     0.00000    -0.00000     0.17050
  largest force 14.6 meV/Å
point 2
DAV:  11    -0.345018834528E+03   -0.53792E-06   -0.68972E-06  4845   0.332E-02
   1 F= -.34501883E+03 E0= -.34501883E+03  d E =-.168400E-13  mag=    -0.0000
  in kB      -4.51445    -4.43254   -68.83737     0.00000    -0.00000     0.03122
  largest force 4.8 meV/Å
```

The last point's cell, positions and forces are:

```
  volume of cell :      519.01
      direct lattice vectors                 reciprocal lattice vectors
    -0.000000000 -5.865848936 -0.000000000    -0.067260974 -0.170478308 -0.012945137
    -7.418758120  2.932924468 -0.077797842    -0.134521948  0.000000000 -0.025890274
     2.290769892 -0.000000000-11.902493722     0.000879271  0.000000000 -0.083846782

 POSITION                                       TOTAL-FORCE (eV/Angst)
 -----------------------------------------------------------------------------------
      0.56277     -4.41317     -3.03097        -0.000845      0.001000     -0.001997
      0.00000     -2.93292     -0.00000        -0.000000     -0.000000      0.000000
      0.56277     -1.45268     -3.03097        -0.000845     -0.001000     -0.001997
     -4.24602      1.64576     -4.15054         0.001635      0.001077     -0.001802
     -3.56689     -0.00000     -7.73942        -0.000818     -0.000000      0.000686
     -4.24602     -1.64576     -4.15054         0.001635     -0.001077     -0.001802
     -2.06585     -1.63398     -1.91820         0.000027     -0.002527     -0.002070
     -1.56110     -2.93292     -4.24087         0.000818     -0.000000     -0.000686
     -0.88197     -1.28716     -7.82975        -0.001635      0.001077      0.001802
     -5.69076      1.48024     -8.94932         0.000845     -0.001000      0.001997
      1.14538     -0.00000     -5.95125        -0.000000     -0.000000      0.000000
     -5.69076     -1.48024     -8.94932         0.000845      0.001000      0.001997
     -3.06213     -1.29894    -10.06210        -0.000027      0.002527      0.002070
     -0.88197     -4.57868     -7.82975        -0.001635     -0.001077      0.001802
     -4.77972     -2.93292     -1.90297        -0.000228     -0.000000     -0.004812
     -3.06213      1.29894    -10.06210        -0.000027     -0.002527      0.002070
     -0.34826      0.00000    -10.07733         0.000228      0.000000      0.004812
     -2.06585     -4.23187     -1.91820         0.000027      0.002527     -0.002070
     -5.71007     -2.93292     -3.76628         0.000797     -0.000000      0.000460
      0.58208     -0.00000     -8.21401        -0.000797     -0.000000     -0.000460
     -1.98389      0.00000     -8.93735         0.003439     -0.000000     -0.001680
     -3.14409     -2.93292     -3.04294        -0.003439      0.000000      0.001680
     -0.55520     -2.93292     -2.31348         0.000179     -0.000000      0.000628
     -4.57279     -0.00000     -9.66681        -0.000179     -0.000000     -0.000628
      1.14538     -2.93292     -5.95125        -0.000000     -0.000000      0.000000
     -0.59992     -2.93292    -10.70869         0.000338      0.000000      0.000900
     -4.52807      0.00000     -1.27160        -0.000338     -0.000000     -0.000900
     -1.79852      0.00000     -4.80804        -0.000199     -0.000000     -0.000719
     -3.32947     -2.93292     -7.17225         0.000199     -0.000000      0.000719
      0.00000      0.00000     -0.00000        -0.000000     -0.000000      0.000000
 -----------------------------------------------------------------------------------
    total drift:                                0.000000     -0.000000     -0.000000
```

The levels, in eV, are:

```
on the mesh  k = 0.0000 0.3333 0.0000  spin 1  highest filled 0.3206  lowest empty 5.7420
on the mesh  k = 0.0000 0.0000 0.0000  spin 1  highest filled 0.2896  lowest empty 5.3163
```

The gap is 5.3163 − 0.3206 = 4.9957 eV.

Step 6:

```
point 1
DAV:  25    -0.344315543149E+03   -0.38884E-06   -0.34980E-06  4590   0.406E-02
   1 F= -.34431554E+03 E0= -.34431554E+03  d E =-.277591E-15  mag=    -0.0000
  in kB     -14.57206   -13.98340   -82.47925     0.00000     0.00000     2.70793
  largest force 325.8 meV/Å
point 2
DAV:  16    -0.344388476113E+03    0.55716E-07   -0.55162E-06  5100   0.192E-02
   1 F= -.34438848E+03 E0= -.34438848E+03  d E =-.157173E-11  mag=    -0.0000
  in kB      -3.56332    -3.85584   -67.97192    -0.00000     0.00000     0.13845
  largest force 30.7 meV/Å
point 3
DAV:  15    -0.344390373876E+03   -0.10124E-05   -0.91246E-06  6825   0.287E-02
   1 F= -.34439037E+03 E0= -.34439037E+03  d E =-.298661E-12  mag=    -0.0000
  in kB      -4.16573    -4.09592   -68.57617     0.00000     0.00000    -0.26911
  largest force 27.5 meV/Å
point 4
DAV:  16    -0.344390736872E+03   -0.10318E-05   -0.13250E-06  3885   0.197E-02
   1 F= -.34439074E+03 E0= -.34439074E+03  d E =-.344211E-15  mag=     0.0000
  in kB      -3.98837    -3.67261   -67.78092     0.00000     0.00000    -0.31580
  largest force 43.7 meV/Å
point 5
DAV:  11    -0.344391408240E+03    0.10825E-05   -0.43510E-06  4845   0.382E-02
   1 F= -.34439141E+03 E0= -.34439141E+03  d E =-.181733E-16  mag=    -0.0000
  in kB      -4.14580    -3.92770   -66.91371     0.00000     0.00000    -0.28430
  largest force 29.3 meV/Å
point 6
DAV:  16    -0.344392917700E+03    0.14717E-05   -0.13058E-05  4830   0.560E-02
   1 F= -.34439292E+03 E0= -.34439292E+03  d E =-.245814E-27  mag=     0.0000
  in kB      -4.88997    -4.52278   -60.64435     0.00000     0.00000     0.60762
  largest force 86.4 meV/Å
point 7
DAV:  15    -0.344392326133E+03   -0.14347E-05   -0.58796E-06  4080   0.440E-02
   1 F= -.34439233E+03 E0= -.34439233E+03  d E =-.685112E-19  mag=    -0.0000
  in kB      -4.21694    -4.16905   -65.21276     0.00000     0.00000    -0.18574
  largest force 17.9 meV/Å
point 8
DAV:  14    -0.344395474173E+03   -0.56359E-06   -0.45085E-06  4590   0.284E-02
   1 F= -.34439547E+03 E0= -.34439547E+03  d E =-.928621E-22  mag=     0.0000
  in kB      -4.19463    -4.22754   -63.55738     0.00000     0.00000    -0.19915
  largest force 25.0 meV/Å
point 9
DAV:  16    -0.344392403871E+03    0.10999E-05   -0.13718E-05  6870   0.298E-02
   1 F= -.34439240E+03 E0= -.34439240E+03  d E =-.395924E-30  mag=     0.0000
  in kB      -3.87983    -3.94450   -59.40839    -0.00000     0.00000    -0.13562
  largest force 120.9 meV/Å
point 10
DAV:  17    -0.344398372759E+03   -0.34217E-06   -0.11659E-06  3735   0.170E-02
   1 F= -.34439837E+03 E0= -.34439837E+03  d E =-.376608E-24  mag=    -0.0000
  in kB      -4.11595    -4.10292   -62.59177     0.00000     0.00000    -0.26963
  largest force 39.7 meV/Å
point 11
DAV:   9    -0.344398874669E+03   -0.10685E-06   -0.64934E-06  6135   0.404E-02
   1 F= -.34439887E+03 E0= -.34439887E+03  d E =-.112826E-24  mag=     0.0000
  in kB      -4.13205    -4.08513   -62.59030     0.00000     0.00000    -0.31000
  largest force 21.0 meV/Å
point 12
DAV:  10    -0.344398855022E+03   -0.13079E-06   -0.16020E-06  3720   0.231E-02
   1 F= -.34439886E+03 E0= -.34439886E+03  d E =-.108452E-24  mag=    -0.0000
  in kB      -4.05879    -4.08245   -62.64013     0.00000     0.00000    -0.28431
  largest force 12.1 meV/Å
```

The last point's cell, positions and forces are:

```
  volume of cell :      533.70
      direct lattice vectors                 reciprocal lattice vectors
    -0.000000020 -5.854607387 -0.000000004    -0.067100451 -0.170805646 -0.011808947
    -7.422641031  2.927303719 -0.164065703    -0.134200901  0.000000000 -0.023617894
     2.152987518  0.000000000-12.233642220     0.001799772  0.000000000 -0.081425065

 POSITION                                       TOTAL-FORCE (eV/Angst)
 -----------------------------------------------------------------------------------
      0.45365     -4.39566     -3.28733        -0.000804     -0.000784      0.002688
     -0.00000     -2.92730     -0.00000         0.000000      0.000000      0.000000
      0.45365     -1.45895     -3.28733        -0.000804      0.000784      0.002688
     -4.34258      1.63941     -4.41105         0.000133     -0.000481     -0.001963
     -3.58066      0.00000     -7.89507         0.002077     -0.000000      0.004325
     -4.34258     -1.63941     -4.41105         0.000133      0.000481     -0.001963
     -2.17126     -1.63427     -2.16503         0.000685     -0.000425     -0.004956
     -1.68899     -2.92730     -4.50264        -0.002077      0.000000     -0.004325
     -0.92708     -1.28790     -7.98666        -0.000133     -0.000481      0.001963
     -5.72330      1.46836     -9.11038         0.000804      0.000784     -0.002688
      1.07649      0.00000     -6.11682         0.000000      0.000000      0.000000
     -5.72330     -1.46835     -9.11038         0.000804     -0.000784     -0.002688
     -3.09840     -1.29304    -10.23268        -0.000685      0.000425      0.004956
     -0.92708     -4.56671     -7.98666        -0.000133      0.000481      0.001963
     -4.93148     -2.92730     -2.18547         0.001879     -0.000000      0.002114
     -3.09840      1.29304    -10.23268        -0.000685     -0.000425      0.004956
     -0.33817      0.00000    -10.21224        -0.001879      0.000000     -0.002114
     -2.17126     -4.22034     -2.16503         0.000685      0.000425     -0.004956
     -5.81785     -2.92730     -4.07145        -0.000138     -0.000000      0.003453
      0.54820      0.00000     -8.32626         0.000138      0.000000     -0.003453
     -2.00052      0.00000     -9.11697         0.011591     -0.000000      0.003100
     -3.26913     -2.92730     -3.28074        -0.011591      0.000000     -0.003100
     -0.69092     -2.92730     -2.63142         0.007906     -0.000000     -0.009216
     -4.57873      0.00000     -9.76629        -0.007906      0.000000      0.009216
      1.07649     -2.92730     -6.11682         0.000000      0.000000      0.000000
     -0.61503     -2.92730    -10.85861         0.001882     -0.000000      0.001816
     -4.65462      0.00000     -1.53909        -0.001882      0.000000     -0.001816
     -1.89370      0.00000     -5.03131        -0.002227      0.000000     -0.000215
     -3.37595     -2.92730     -7.36640         0.002227     -0.000000      0.000215
      0.00000      0.00000     -0.00000         0.000000      0.000000      0.000000
 -----------------------------------------------------------------------------------
    total drift:                                0.000000     -0.000000     -0.000000
```

The levels, in eV, are:

```
on the mesh  k = 0.0000 0.3333 0.0000  spin 1  highest filled 0.0933  lowest empty 5.4267
on the mesh  k = 0.0000 0.0000 0.0000  spin 1  highest filled 0.0592  lowest empty 5.0028
```

The gap is 5.0028 − 0.0933 = 4.9095 eV.

The table follows the longest of each kind of bond that the unstrained crystal has, which are the contacts within 1.2 times an atom's nearest distance and under 1 Å longer than the sum of the covalent radii, or else under 1.1 times that sum, counting only a cation's distances to anions. Together, the steps are:

| strain (%) | stress (GPa) | energy (meV/atom) | volume (Å³/atom) | space group | gap on the mesh (eV) | cell's moment (μB) | largest atom's moment (μB) | longest Cs–F (Å) | longest Mg–F (Å) | longest Ni–F (Å) | longest Zn–F (Å) |
| --- | --- | --- | --- | --- | --- | --- | --- | --- | --- | --- | --- |
| 0.00 | 0.009 | 0.00 | 15.895 | C2/m | 5.534 | 0.00 | 1.75 | 3.226 | 2.031 | 2.009 | 2.087 |
| 3.00 | 1.872 | 2.88 | 16.118 | C2/m | 5.425 | 0.00 | 1.75 | 3.242 | 2.052 | 2.012 | 2.099 |
| 6.09 | 3.561 | 11.11 | 16.374 | C2/m | 5.303 | 0.00 | 1.75 | 3.274 | 2.100 | 2.016 | 2.131 |
| 9.27 | 4.906 | 24.03 | 16.649 | C2/m | 5.187 | 0.00 | 1.75 | 3.361 | 2.166 | 2.021 | 2.193 |
| 12.55 | 5.919 | 40.92 | 16.944 | C2/m | 5.085 | 0.00 | 1.75 | 3.484 | 2.241 | 2.026 | 2.276 |
| 15.93 | 6.471 | 60.55 | 17.300 | C2/m | 4.996 | 0.00 | 1.75 | 3.627 | 2.332 | 2.029 | 2.379 |
| 19.42 | 5.863 | 81.21 | 17.790 | C2/m | 4.910 | 0.00 | 1.75 | 4.166 | 2.272 | 2.030 | 2.721 |

In the relaxed steps the other five stresses stay within 0.032 GPa of the unstrained cell's. The first step's rise in stress over its strain is 62.1 GPa, where the elastic tensor, calculated separately, gives 68.2 for a very small one. The work of a step is the mean of stress times volume at its two ends, times its logarithmic strain, summed over the components. Up to step 5 that comes to 60.1 meV per atom, against a rise in energy of 60.5.

The highest stress is 6.47 GPa, at step 5, so the peak lies at a strain between 12.6 and 19.4%. If the curve bends downwards, no step rises by more than the one before it, so the peak is at most 2 × 6.471 − 5.919 = 7.02 GPa. The strength is then 6.47 to 7.02 GPa. At step 6 the bond that has stretched most in proportion, which need not be the longest, is Cs–F, from 3.11 Å at rest to 4.17.

### The pull along [0 1 0]

In Cartesian axes the pull is along (0.00, 1.00, 0.00). Each step adds a strain of 3% to the last cell. At step 8 the stress fell when the relaxation started from the guess, so that run is set aside, and from that step on the listings are of runs without one.

Step 1:

```
point 1
DAV:  21    -0.346748066231E+03   -0.18506E-06   -0.18251E-06  4035   0.429E-02
   1 F= -.34674807E+03 E0= -.34674807E+03  d E =-.364212E-22  mag=     0.0000
  in kB      -3.49728   -23.09149    -3.84682    -0.00000    -0.00000    -0.64567
  largest force 24.9 meV/Å
point 2
DAV:  10    -0.346748575535E+03   -0.43336E-06   -0.17659E-06  3915   0.227E-02
   1 F= -.34674858E+03 E0= -.34674858E+03  d E =-.415897E-30  mag=     0.0000
  in kB      -4.44202   -23.76485    -4.48044    -0.00000    -0.00000     0.05023
  largest force 6.1 meV/Å
```

The last point's cell, positions and forces are:

```
  volume of cell :      483.80
      direct lattice vectors                 reciprocal lattice vectors
    -0.000000021 -6.292422700 -0.000000005    -0.066261767 -0.158921300 -0.015857497
    -7.544555425  3.146211375 -0.005324325    -0.132523533  0.000000000 -0.031714993
     2.438468149 -0.000000000-10.189326213     0.000069249  0.000000000 -0.098125344

 POSITION                                       TOTAL-FORCE (eV/Angst)
 -----------------------------------------------------------------------------------
     -6.92586     -1.60329     -2.57933         0.000018      0.000406      0.002290
     -0.00000     -3.14621     -0.00000         0.000000      0.000000     -0.000000
     -6.92586      1.60329     -2.57933         0.000018     -0.000406      0.002290
     -4.27678      1.84007     -3.59607         0.000022      0.000000      0.001775
     -3.57102      0.00000     -6.45878        -0.000767      0.000000     -0.003276
     -4.27678     -1.84007     -3.59607         0.000022     -0.000000      0.001775
     -2.07417     -1.82006     -1.51652         0.001150     -0.000318      0.001343
     -1.53506     -3.14621     -3.73587         0.000767     -0.000000      0.003276
     -0.82930     -1.30615     -6.59858        -0.000022      0.000000     -0.001775
      1.81977     -1.54292     -7.61532        -0.000018     -0.000406     -0.002290
      1.21923     -0.00000     -5.09466        -0.000000      0.000000     -0.000000
      1.81977     -4.74950     -7.61532        -0.000018      0.000406     -0.002290
     -3.03192     -1.32615     -8.67813        -0.001150      0.000318     -0.001343
     -0.82930     -4.98628     -6.59858        -0.000022     -0.000000     -0.001775
     -4.81143     -3.14621     -1.41228         0.000731     -0.000000      0.000522
     -3.03192      1.32615     -8.67813        -0.001150     -0.000318     -0.001343
     -0.29466      0.00000     -8.78237        -0.000731      0.000000     -0.000522
     -2.07417     -4.47236     -1.51652         0.001150      0.000318      0.001343
     -5.77304     -3.14621     -3.19260         0.000696     -0.000000     -0.000267
      0.66695      0.00000     -7.00205        -0.000696      0.000000      0.000267
     -1.94382      0.00000     -7.63988         0.000938      0.000000     -0.004375
     -3.16226     -3.14621     -2.55477        -0.000938     -0.000000      0.004375
     -0.51101     -3.14621     -1.95315        -0.001208      0.000000      0.000096
     -4.59508      0.00000     -8.24150         0.001208     -0.000000     -0.000096
      1.21923     -3.14621     -5.09466         0.000000      0.000000     -0.000000
     -0.56567     -3.14621     -9.09630        -0.002827      0.000000      0.003294
     -4.54042      0.00000     -1.09835         0.002827     -0.000000     -0.003294
     -1.80756      0.00000     -3.98997        -0.003129      0.000000      0.005245
     -3.29853     -3.14621     -6.20468         0.003129     -0.000000     -0.005245
      0.00000      0.00000     -0.00000         0.000000      0.000000     -0.000000
 -----------------------------------------------------------------------------------
    total drift:                               -0.000000      0.000000      0.000000
```

The levels, in eV, are:

```
on the mesh  k = 0.0000 0.3333 0.0000  spin 1  highest filled 0.7043  lowest empty 6.3161
on the mesh  k = 0.0000 0.0000 0.0000  spin 1  highest filled 0.6827  lowest empty 6.1254
```

The gap is 6.1254 − 0.7043 = 5.4211 eV.

Step 2:

```
point 1
DAV:  22    -0.346494218792E+03   -0.62766E-07   -0.21069E-06  3810   0.253E-02
   1 F= -.34649422E+03 E0= -.34649422E+03  d E =-.156624E-17  mag=     0.0000
  in kB      -3.19379   -40.38641    -3.69097    -0.00000    -0.00000    -0.66179
  largest force 16.7 meV/Å
point 2
DAV:  10    -0.346494956781E+03    0.14290E-06   -0.12638E-06  3795   0.332E-02
   1 F= -.34649496E+03 E0= -.34649496E+03  d E =-.444129E-13  mag=     0.0000
  in kB      -4.53045   -40.92359    -4.50969    -0.00000    -0.00000    -0.05889
  largest force 8.5 meV/Å
```

The last point's cell, positions and forces are:

```
  volume of cell :      491.22
      direct lattice vectors                 reciprocal lattice vectors
     0.000000000 -6.481195400 -0.000000000    -0.066562186 -0.154292524 -0.015931402
    -7.508421279  3.240597700 -0.014001661    -0.133124372  0.000000000 -0.031862803
     2.414942208 -0.000000000-10.089748242     0.000184738  0.000000000 -0.099066284

 POSITION                                       TOTAL-FORCE (eV/Angst)
 -----------------------------------------------------------------------------------
     -6.89667     -1.65231     -2.56221        -0.000254     -0.000162      0.002565
      0.00000     -3.24060     -0.00000         0.000000      0.000000     -0.000000
     -6.89667      1.65231     -2.56221        -0.000254      0.000162      0.002565
     -4.25568      1.92809     -3.57429        -0.000018     -0.000671      0.001653
     -3.57658      0.00000     -6.39067        -0.000301     -0.000000     -0.002798
     -4.25568     -1.92809     -3.57429        -0.000018      0.000671      0.001653
     -2.06824     -1.90681     -1.49823         0.000916      0.001095      0.002181
     -1.51690     -3.24060     -3.71308         0.000301      0.000000      0.002798
     -0.83779     -1.31250     -6.52946         0.000018     -0.000671     -0.001653
      1.80319     -1.58829     -7.54154         0.000254      0.000162     -0.002565
      1.20747     -0.00000     -5.04487         0.000000      0.000000     -0.000000
      1.80319     -4.89291     -7.54154         0.000254     -0.000162     -0.002565
     -3.02524     -1.33378     -8.60552        -0.000916     -0.001095     -0.002181
     -0.83779     -5.16869     -6.52946         0.000018      0.000671     -0.001653
     -4.79940     -3.24060     -1.39253        -0.000545      0.000000      0.001593
     -3.02524      1.33378     -8.60552        -0.000916      0.001095     -0.002181
     -0.29408     -0.00000     -8.71122         0.000545     -0.000000     -0.001593
     -2.06824     -4.57438     -1.49823         0.000916     -0.001095      0.002181
     -5.75503     -3.24060     -3.16555         0.000119     -0.000000     -0.001205
      0.66155     -0.00000     -6.93820        -0.000119      0.000000      0.001205
     -1.94501     -0.00000     -7.56958         0.001408     -0.000000     -0.002539
     -3.14847     -3.24060     -2.53417        -0.001408      0.000000      0.002539
     -0.50199     -3.24060     -1.94173         0.001753      0.000000      0.000650
     -4.59149     -0.00000     -8.16202        -0.001753     -0.000000     -0.000650
      1.20747     -3.24060     -5.04487        -0.000000      0.000000     -0.000000
     -0.58654     -3.24060     -8.99124         0.006878      0.000000     -0.004251
     -4.50694     -0.00000     -1.11251        -0.006878     -0.000000      0.004251
     -1.81658     -0.00000     -3.93238         0.007826      0.000000     -0.003402
     -3.27690     -3.24060     -6.17137        -0.007826     -0.000000      0.003402
      0.00000      0.00000     -0.00000         0.000000      0.000000     -0.000000
 -----------------------------------------------------------------------------------
    total drift:                                0.000000      0.000000      0.000000
```

The levels, in eV, are:

```
on the mesh  k = 0.0000 0.3333 0.0000  spin 1  highest filled 0.6271  lowest empty 6.2396
on the mesh  k = 0.0000 0.0000 0.0000  spin 1  highest filled 0.6168  lowest empty 5.9220
```

The gap is 5.9220 − 0.6271 = 5.2949 eV.

Step 3:

```
point 1
DAV:  23    -0.346088583052E+03   -0.18816E-06   -0.10927E-06  3840   0.283E-02
   1 F= -.34608858E+03 E0= -.34608858E+03  d E =-.323691E-98  mag=     0.0000
  in kB      -3.54357   -56.07031    -3.94746     0.00000     0.00000    -0.02085
  largest force 45.8 meV/Å
point 2
DAV:   9    -0.346090239405E+03   -0.10953E-05   -0.24422E-06  3885   0.312E-02
   1 F= -.34609024E+03 E0= -.34609024E+03  d E =-.118287E-75  mag=     0.0000
  in kB      -4.37914   -56.08178    -4.44004     0.00000     0.00000     0.03652
  largest force 4.9 meV/Å
```

The last point's cell, positions and forces are:

```
  volume of cell :      499.71
      direct lattice vectors                 reciprocal lattice vectors
     0.000000022 -6.675631300  0.000000005    -0.066801506 -0.149798567 -0.016017842
    -7.480140317  3.337815625 -0.019688093    -0.133603012 -0.000000000 -0.032035684
     2.398034622  0.000000000-10.000868232     0.000263016 -0.000000000 -0.099928252

 POSITION                                       TOTAL-FORCE (eV/Angst)
 -----------------------------------------------------------------------------------
     -6.87394     -1.70223     -2.54423         0.000341     -0.001067      0.002860
      0.00000     -3.33782      0.00000         0.000000      0.000000      0.000000
     -6.87394      1.70223     -2.54423         0.000341      0.001067      0.002860
     -4.23793      2.01892     -3.55155        -0.002400     -0.000789      0.003187
     -3.58080     -0.00000     -6.33010        -0.001076     -0.000000      0.001850
     -4.23793     -2.01892     -3.55155        -0.002400      0.000789      0.003187
     -2.06501     -1.99584     -1.48110         0.003918      0.001243      0.000944
     -1.50131     -3.33782     -3.69045         0.001076      0.000000     -0.001850
     -0.84417     -1.31890     -6.46901         0.002400     -0.000789     -0.003187
      1.79183     -1.63558     -7.47633        -0.000341      0.001067     -0.002860
      1.19902      0.00000     -5.00043         0.000000      0.000000      0.000000
      1.79183     -5.04005     -7.47633        -0.000341     -0.001067     -0.002860
     -3.01709     -1.34198     -8.53946        -0.003918     -0.001243     -0.000944
     -0.84417     -5.35673     -6.46901         0.002400      0.000789     -0.003187
     -4.79194     -3.33782     -1.37223         0.000124      0.000000      0.004942
     -3.01709      1.34198     -8.53946        -0.003918      0.001243     -0.000944
     -0.29016     -0.00000     -8.64832        -0.000124     -0.000000     -0.004942
     -2.06501     -4.67980     -1.48110         0.003918     -0.001243      0.000944
     -5.73925     -3.33782     -3.13903        -0.000619     -0.000000     -0.000685
      0.65714     -0.00000     -6.88153         0.000619      0.000000      0.000685
     -1.94365     -0.00000     -7.50777        -0.000853     -0.000000      0.000191
     -3.13846     -3.33782     -2.51279         0.000853      0.000000     -0.000191
     -0.49842     -3.33782     -1.92943         0.003552      0.000000     -0.003334
     -4.58369     -0.00000     -8.09113        -0.003552     -0.000000      0.003334
      1.19902     -3.33782     -5.00043         0.000000      0.000000      0.000000
     -0.59386     -3.33782     -8.90039         0.001422      0.000000     -0.001527
     -4.48824     -0.00000     -1.12017        -0.001422     -0.000000      0.001527
     -1.81500     -0.00000     -3.88503         0.002381      0.000000     -0.000064
     -3.26710     -3.33782     -6.13553        -0.002381     -0.000000      0.000064
      0.00000      0.00000      0.00000         0.000000      0.000000      0.000000
 -----------------------------------------------------------------------------------
    total drift:                                0.000000      0.000000     -0.000000
```

The levels, in eV, are:

```
on the mesh  k = 0.0000 0.3333 0.0000  spin 1  highest filled 0.5455  lowest empty 6.1004
on the mesh  k = 0.0000 0.0000 0.0000  spin 1  highest filled 0.5381  lowest empty 5.6910
```

The gap is 5.6910 − 0.5455 = 5.1455 eV.

Step 4:

```
point 1
DAV:  22    -0.345543455108E+03   -0.63299E-06   -0.19423E-06  4110   0.472E-02
   1 F= -.34554346E+03 E0= -.34554346E+03  d E =-.216800E-89  mag=    -0.0000
  in kB      -3.04345   -69.15031    -3.19268     0.00000    -0.00000    -0.35277
  largest force 16.1 meV/Å
point 2
DAV:  10    -0.345544384104E+03   -0.18044E-06   -0.18742E-06  4170   0.611E-02
   1 F= -.34554438E+03 E0= -.34554438E+03  d E =-.409629E-55  mag=     0.0000
  in kB      -4.62895   -69.75110    -4.63462     0.00000    -0.00000    -0.00081
  largest force 4.3 meV/Å
```

The last point's cell, positions and forces are:

```
  volume of cell :      509.18
      direct lattice vectors                 reciprocal lattice vectors
    -0.000000000 -6.875900200 -0.000000000    -0.066969433 -0.145435502 -0.016085340
    -7.459758798  3.437950100 -0.026370813    -0.133938866  0.000000000 -0.032170681
     2.382324169 -0.000000000 -9.918528038     0.000356109  0.000000000 -0.100735878

 POSITION                                       TOTAL-FORCE (eV/Angst)
 -----------------------------------------------------------------------------------
     -6.85793     -1.75353     -2.52862         0.000043     -0.000213      0.002152
      0.00000     -3.43795     -0.00000         0.000000      0.000000     -0.000000
     -6.85793      1.75353     -2.52862         0.000043      0.000213      0.002152
     -4.22377      2.11369     -3.53158        -0.000915      0.000716      0.001643
     -3.58984     -0.00000     -6.27601         0.000238     -0.000000     -0.001512
     -4.22377     -2.11369     -3.53158        -0.000915     -0.000716      0.001643
     -2.06447     -2.08834     -1.46493         0.000931     -0.000012      0.000834
     -1.48760     -3.43795     -3.66889        -0.000238      0.000000      0.001512
     -0.85366     -1.32426     -6.41332         0.000915      0.000716     -0.001643
      1.78050     -1.68442     -7.41628        -0.000043      0.000213     -0.002152
      1.19116     -0.00000     -4.95926         0.000000      0.000000     -0.000000
      1.78050     -5.19149     -7.41628        -0.000043     -0.000213     -0.002152
     -3.01297     -1.34961     -8.47997        -0.000931      0.000012     -0.000834
     -0.85366     -5.55164     -6.41332         0.000915     -0.000716     -0.001643
     -4.78833     -3.43795     -1.35437        -0.000047      0.000000      0.001205
     -3.01297      1.34961     -8.47997        -0.000931     -0.000012     -0.000834
     -0.28910      0.00000     -8.59053         0.000047     -0.000000     -0.001205
     -2.06447     -4.78756     -1.46493         0.000931      0.000012      0.000834
     -5.72613     -3.43795     -3.11649         0.001136      0.000000      0.000396
      0.64870     -0.00000     -6.82841        -0.001136     -0.000000     -0.000396
     -1.94602      0.00000     -7.45138        -0.000553     -0.000000     -0.002459
     -3.13142     -3.43795     -2.49352         0.000553      0.000000      0.002459
     -0.49877     -3.43795     -1.91566        -0.000247     -0.000000     -0.004298
     -4.57866     -0.00000     -8.02924         0.000247      0.000000      0.004298
      1.19116     -3.43795     -4.95926         0.000000      0.000000     -0.000000
     -0.60161     -3.43795     -8.81727        -0.000433      0.000000      0.000785
     -4.47583     -0.00000     -1.12763         0.000433     -0.000000     -0.000785
     -1.81287      0.00000     -3.84244        -0.000311      0.000000      0.002115
     -3.26456     -3.43795     -6.10245         0.000311     -0.000000     -0.002115
      0.00000      0.00000     -0.00000         0.000000      0.000000     -0.000000
 -----------------------------------------------------------------------------------
    total drift:                               -0.000000      0.000000      0.000000
```

The levels, in eV, are:

```
on the mesh  k = 0.0000 0.3333 0.0000  spin 1  highest filled 0.4493  lowest empty 5.8351
on the mesh  k = 0.0000 0.0000 0.0000  spin 1  highest filled 0.4429  lowest empty 5.4404
```

The gap is 5.4404 − 0.4493 = 4.9911 eV.

Step 5:

```
point 1
DAV:  22    -0.344873422484E+03   -0.64508E-06   -0.19252E-06  4110   0.491E-02
   1 F= -.34487342E+03 E0= -.34487342E+03  d E =-.641296E-22  mag=     0.0000
  in kB      -2.95025   -79.52333    -3.03561     0.00000    -0.00000    -0.16135
  largest force 20.6 meV/Å
point 2
DAV:  10    -0.344874144729E+03    0.91193E-06   -0.21576E-06  3810   0.577E-02
   1 F= -.34487414E+03 E0= -.34487414E+03  d E =-.136852E-23  mag=     0.0000
  in kB      -4.62003   -79.82220    -4.64081     0.00000    -0.00000    -0.00127
  largest force 2.6 meV/Å
point 3
DAV:   8    -0.344874373900E+03    0.60630E-06   -0.31077E-06  4410   0.591E-02
   1 F= -.34487437E+03 E0= -.34487437E+03  d E =-.129441E-20  mag=    -0.0000
  in kB      -4.01829   -79.45195    -3.98328     0.00000    -0.00000     0.04039
  largest force 2.4 meV/Å
```

The last point's cell, positions and forces are:

```
  volume of cell :      519.53
      direct lattice vectors                 reciprocal lattice vectors
     0.000000000 -7.082177200 -0.000000000    -0.067055529 -0.141199517 -0.016150700
    -7.448542307  3.541088600 -0.033066988    -0.134111058  0.000000000 -0.032301400
     2.369548364  0.000000000 -9.838045209     0.000450765  0.000000000 -0.101537640

 POSITION                                       TOTAL-FORCE (eV/Angst)
 -----------------------------------------------------------------------------------
     -6.84855     -1.80787     -2.51330         0.000208     -0.000018      0.000249
      0.00000     -3.54109     -0.00000         0.000000      0.000000     -0.000000
     -6.84855      1.80787     -2.51330         0.000208      0.000018      0.000249
     -4.21369      2.21514     -3.51240         0.000728      0.000065      0.000323
     -3.60337      0.00000     -6.22321        -0.001206      0.000000     -0.002099
     -4.21369     -2.21514     -3.51240         0.000728     -0.000065      0.000323
     -2.06457     -2.18768     -1.44804         0.000055      0.000116     -0.000102
     -1.47563     -3.54109     -3.64791         0.001206     -0.000000      0.002099
     -0.86530     -1.32595     -6.35871        -0.000728      0.000065     -0.000323
      1.76956     -1.73322     -7.35781        -0.000208      0.000018     -0.000249
      1.18477      0.00000     -4.91902        -0.000000      0.000000     -0.000000
      1.76956     -5.34896     -7.35781        -0.000208     -0.000018     -0.000249
     -3.01442     -1.35341     -8.42307        -0.000055     -0.000116      0.000102
     -0.86530     -5.75623     -6.35871        -0.000728     -0.000065     -0.000323
     -4.78814     -3.54109     -1.33560        -0.000593      0.000000     -0.001306
     -3.01442      1.35341     -8.42307        -0.000055      0.000116      0.000102
     -0.29086     -0.00000     -8.53551         0.000593     -0.000000      0.001306
     -2.06457     -4.89450     -1.44804         0.000055     -0.000116     -0.000102
     -5.71495     -3.54109     -3.09513         0.000221     -0.000000      0.000103
      0.63596      0.00000     -6.77598        -0.000221      0.000000     -0.000103
     -1.95186      0.00000     -7.39710        -0.000772     -0.000000     -0.001143
     -3.12713     -3.54109     -2.47401         0.000772      0.000000      0.001143
     -0.50226     -3.54109     -1.90067        -0.000363     -0.000000      0.000628
     -4.57673      0.00000     -7.97044         0.000363      0.000000     -0.000628
      1.18477     -3.54109     -4.91902        -0.000000      0.000000     -0.000000
     -0.60471     -3.54109     -8.73685        -0.000368      0.000000     -0.000442
     -4.47429      0.00000     -1.13427         0.000368     -0.000000      0.000442
     -1.80557      0.00000     -3.80193        -0.000327      0.000000     -0.000077
     -3.27343     -3.54109     -6.06918         0.000327      0.000000      0.000077
      0.00000      0.00000     -0.00000        -0.000000      0.000000     -0.000000
 -----------------------------------------------------------------------------------
    total drift:                                0.000000     -0.000000     -0.000000
```

The levels, in eV, are:

```
on the mesh  k = 0.0000 0.3333 0.0000  spin 1  highest filled 0.3462  lowest empty 5.5538
on the mesh  k = 0.0000 0.0000 0.0000  spin 1  highest filled 0.3404  lowest empty 5.1771
```

The gap is 5.1771 − 0.3462 = 4.8309 eV.

Step 6:

```
point 1
DAV:  22    -0.344104644043E+03   -0.10920E-05   -0.26963E-06  4515   0.531E-02
   1 F= -.34410464E+03 E0= -.34410464E+03  d E =-.948632E-12  mag=    -0.0000
  in kB      -2.65891   -86.86876    -2.76941    -0.00000    -0.00000     0.06849
  largest force 39.5 meV/Å
point 2
DAV:  11    -0.344106883167E+03    0.59653E-06   -0.21312E-06  3675   0.363E-02
   1 F= -.34410688E+03 E0= -.34410688E+03  d E =-.175463E-98  mag=    -0.0000
  in kB      -4.08320   -86.57694    -4.13806    -0.00000    -0.00000    -0.00543
  largest force 8.2 meV/Å
```

The last point's cell, positions and forces are:

```
  volume of cell :      531.70
      direct lattice vectors                 reciprocal lattice vectors
    -0.000000024 -7.294642500 -0.000000006    -0.067008145 -0.137086910 -0.016177552
    -7.451614988  3.647321275 -0.042101642    -0.134016290  0.000000000 -0.032355103
     2.358340041  0.000000000 -9.768350317     0.000577611  0.000000000 -0.102231980

 POSITION                                       TOTAL-FORCE (eV/Angst)
 -----------------------------------------------------------------------------------
      0.59193     -5.51775     -2.46278         0.002586     -0.002722      0.000547
     -0.00000     -3.64732     -0.00000         0.000000      0.000000      0.000000
      0.59193     -1.77690     -2.46278         0.002586      0.002722      0.000547
     -4.21754      2.31917     -3.49887        -0.000482      0.000933      0.001898
     -3.62032      0.00000     -6.18078         0.001301     -0.000000     -0.000591
     -4.21754     -2.31917     -3.49887        -0.000482     -0.000933      0.001898
     -2.07694     -2.29292     -1.43334         0.002153     -0.000731     -0.000605
     -1.47296     -3.64732     -3.62967        -0.001301      0.000000      0.000591
     -0.87574     -1.32815     -6.31159         0.000482      0.000933     -0.001898
     -5.68521      1.87043     -7.34767        -0.002586      0.002722     -0.000547
      1.17917      0.00000     -4.88418         0.000000      0.000000      0.000000
     -5.68521     -1.87043     -7.34767        -0.002586     -0.002722     -0.000547
     -3.01633     -1.35440     -8.37711        -0.002153      0.000731      0.000605
     -0.87574     -5.96649     -6.31159         0.000482     -0.000933     -0.001898
     -4.80075     -3.64732     -1.32232         0.001723     -0.000000      0.002401
     -3.01633      1.35440     -8.37711        -0.002153     -0.000731      0.000605
     -0.29252      0.00000     -8.48813        -0.001723      0.000000     -0.002401
     -2.07694     -5.00172     -1.43334         0.002153      0.000731     -0.000605
     -5.71816     -3.64732     -3.08043        -0.001054      0.000000      0.001256
      0.62488      0.00000     -6.73002         0.001054     -0.000000     -0.001256
     -1.95558      0.00000     -7.34974        -0.007607      0.000000     -0.003112
     -3.13769     -3.64732     -2.46071         0.007607     -0.000000      0.003112
     -0.52507     -3.64732     -1.88325         0.003992     -0.000000     -0.004453
     -4.56821      0.00000     -7.92720        -0.003992      0.000000      0.004453
      1.17917     -3.64732     -4.88418         0.000000      0.000000      0.000000
     -0.60464     -3.64732     -8.66548         0.000697     -0.000000      0.000319
     -4.48864      0.00000     -1.14497        -0.000697      0.000000     -0.000319
     -1.79690      0.00000     -3.77070         0.001535     -0.000000      0.002588
     -3.29638     -3.64732     -6.03975        -0.001535      0.000000     -0.002588
      0.00000      0.00000     -0.00000         0.000000      0.000000      0.000000
 -----------------------------------------------------------------------------------
    total drift:                               -0.000421      0.000317      0.000056
```

The levels, in eV, are:

```
on the mesh  k = 0.0000 0.3333 0.0000  spin 1  highest filled 0.2091  lowest empty 5.2321
on the mesh  k = 0.0000 0.0000 0.0000  spin 1  highest filled 0.2038  lowest empty 4.8776
```

The gap is 4.8776 − 0.2091 = 4.6685 eV.

Step 7:

```
point 1
DAV:  23    -0.343257934130E+03   -0.81750E-06   -0.27859E-06  4260   0.347E-02
   1 F= -.34325793E+03 E0= -.34325793E+03  d E =-.341287E-56  mag=    -0.0000
  in kB      -2.58615   -91.15256    -2.43613     0.00000     0.00000     0.01115
  largest force 33.3 meV/Å
point 2
DAV:  11    -0.343262245536E+03    0.77962E-06   -0.10659E-06  3810   0.276E-02
   1 F= -.34326225E+03 E0= -.34326225E+03  d E =-.113721E-56  mag=     0.0000
  in kB      -4.05431   -89.97880    -4.06532     0.00000     0.00000    -0.04876
  largest force 14.2 meV/Å
point 3
DAV:  11    -0.343263064905E+03   -0.13916E-06   -0.13428E-06  3780   0.217E-02
   1 F= -.34326306E+03 E0= -.34326306E+03  d E =-.239142E-60  mag=     0.0000
  in kB      -4.02615   -89.36013    -4.00633     0.00000     0.00000     0.02742
  largest force 6.2 meV/Å
```

The last point's cell, positions and forces are:

```
  volume of cell :      545.54
      direct lattice vectors                 reciprocal lattice vectors
    -0.000000000 -7.513481800  0.000000000    -0.066785041 -0.133094087 -0.016282306
    -7.476211023  3.756740900 -0.043049333    -0.133570081 -0.000000000 -0.032564612
     2.364436886  0.000000000 -9.698197079     0.000592904 -0.000000000 -0.102967398

 POSITION                                       TOTAL-FORCE (eV/Angst)
 -----------------------------------------------------------------------------------
      0.59819     -5.75116     -2.45408         0.002200     -0.003009     -0.000280
      0.00000     -3.75674      0.00000         0.000000     -0.000000     -0.000000
      0.59819     -1.76232     -2.45408         0.002200      0.003009     -0.000280
     -4.22569      2.42753     -3.47204         0.000780     -0.000456     -0.001761
     -3.64932      0.00000     -6.14162        -0.003329      0.000000     -0.000097
     -4.22569     -2.42753     -3.47204         0.000780      0.000456     -0.001761
     -2.08724     -2.40312     -1.40976        -0.000709      0.002389      0.000671
     -1.46246     -3.75674     -3.59962         0.003329     -0.000000      0.000097
     -0.88609     -1.32921     -6.26921        -0.000780     -0.000456      0.001761
     -5.70997      1.99442     -7.28716        -0.002200      0.003009      0.000280
      1.18222      0.00000     -4.84910         0.000000     -0.000000     -0.000000
     -5.70997     -1.99442     -7.28716        -0.002200     -0.003009      0.000280
     -3.02454     -1.35362     -8.33149         0.000709     -0.002389     -0.000671
     -0.88609     -6.18427     -6.26921        -0.000780      0.000456      0.001761
     -4.80746     -3.75674     -1.29137        -0.000251      0.000000     -0.001432
     -3.02454      1.35362     -8.33149         0.000709      0.002389     -0.000671
     -0.30432      0.00000     -8.44988         0.000251     -0.000000      0.001432
     -2.08724     -5.11036     -1.40976        -0.000709     -0.002389      0.000671
     -5.74186     -3.75674     -3.04915        -0.002050      0.000000     -0.001545
      0.63008      0.00000     -6.69209         0.002050     -0.000000      0.001545
     -1.95496      0.00000     -7.30214        -0.001502     -0.000000      0.005976
     -3.15681     -3.75674     -2.43911         0.001502      0.000000     -0.005976
     -0.57112     -3.75674     -1.85224        -0.004885      0.000000      0.002095
     -4.54065      0.00000     -7.88900         0.004885     -0.000000     -0.002095
      1.18222     -3.75674     -4.84910         0.000000     -0.000000     -0.000000
     -0.59919     -3.75674     -8.57789        -0.000508     -0.000000      0.000333
     -4.51258      0.00000     -1.16336         0.000508     -0.000000     -0.000333
     -1.76314      0.00000     -3.74075        -0.001156      0.000000      0.000361
     -3.34863     -3.75674     -6.00050         0.001156     -0.000000     -0.000361
      0.00000      0.00000      0.00000         0.000000     -0.000000     -0.000000
 -----------------------------------------------------------------------------------
    total drift:                                0.000000     -0.000000     -0.000000
```

The levels, in eV, are:

```
on the mesh  k = 0.0000 0.3333 0.5000  spin 1  highest filled 0.0382  lowest empty 4.9956
on the mesh  k = 0.0000 0.0000 0.0000  spin 1  highest filled 0.0330  lowest empty 4.4282
```

The gap is 4.4282 − 0.0382 = 4.3900 eV.

Step 8:

```
point 1
DAV:  21    -0.342296997720E+03   -0.24102E-06   -0.52931E-06  5685   0.706E-02
   1 F= -.34229700E+03 E0= -.34229700E+03  d E =-.172209E-42  mag=    -0.0000
  in kB      -9.41847  -105.37001   -11.70495     0.00000     0.00000    -1.67298
  largest force 372.6 meV/Å
point 2
DAV:  19    -0.342418454661E+03   -0.10881E-05   -0.50162E-07  3360   0.181E-02
   1 F= -.34241845E+03 E0= -.34241845E+03  d E =-.111296E-36  mag=     0.0000
  in kB      -0.80932   -81.75239    -2.41041     0.00000     0.00000    -0.23040
  largest force 106.4 meV/Å
point 3
DAV:  18    -0.342338608152E+03    0.10514E-05   -0.14020E-06  3750   0.144E-02
   1 F= -.34233861E+03 E0= -.34233861E+03  d E =-.690114E-85  mag=    -0.0000
  in kB       3.26811   -65.82033     1.08838     0.00000     0.00000    -1.62557
  largest force 513.4 meV/Å
point 4
DAV:  16    -0.342432337544E+03   -0.11650E-05   -0.13218E-06  3840   0.218E-02
   1 F= -.34243234E+03 E0= -.34243234E+03  d E =-.156173E-28  mag=    -0.0000
  in kB      -3.85427   -82.76248    -3.58068     0.00000     0.00000     0.00637
  largest force 69.9 meV/Å
point 5
DAV:  12    -0.342437101321E+03    0.10888E-05   -0.16467E-06  3840   0.207E-02
   1 F= -.34243710E+03 E0= -.34243710E+03  d E =-.200960E-32  mag=     0.0000
  in kB      -4.03418   -80.37336    -4.10722     0.00000     0.00000     0.06376
  largest force 31.6 meV/Å
point 6
DAV:  11    -0.342437235854E+03   -0.70714E-06   -0.24546E-06  4350   0.263E-02
   1 F= -.34243724E+03 E0= -.34243724E+03  d E =-.372554E-32  mag=    -0.0000
  in kB      -3.88084   -79.74544    -3.87632     0.00000     0.00000     0.01818
  largest force 9.7 meV/Å
point 7
DAV:   9    -0.342437469098E+03   -0.37224E-06   -0.47830E-06  5250   0.501E-02
   1 F= -.34243747E+03 E0= -.34243747E+03  d E =-.386905E-30  mag=     0.0000
  in kB      -3.87176   -79.88502    -3.85868     0.00000     0.00000     0.04772
  largest force 15.8 meV/Å
point 8
DAV:   7    -0.342437428542E+03    0.10146E-05   -0.99899E-06  7425   0.282E-02
   1 F= -.34243743E+03 E0= -.34243743E+03  d E =-.255167E-29  mag=     0.0000
  in kB      -3.83239   -79.85772    -3.85851     0.00000     0.00000     0.01350
  largest force 5.1 meV/Å
```

The last point's cell, positions and forces are:

```
  volume of cell :      566.19
      direct lattice vectors                 reciprocal lattice vectors
     0.000000026 -7.738886300  0.000000006    -0.066150912 -0.129217560 -0.016377206
    -7.549510897  3.869443125 -0.036206833    -0.132301825 -0.000000000 -0.032754412
     2.396387280  0.000000000 -9.679502349     0.000494884 -0.000000000 -0.103188576

 POSITION                                       TOTAL-FORCE (eV/Angst)
 -----------------------------------------------------------------------------------
      0.60104     -6.10322     -2.47179        -0.000948     -0.000927     -0.000725
      0.00000     -3.86944      0.00000         0.000000     -0.000000      0.000000
      0.60104     -1.63566     -2.47179        -0.000948      0.000927     -0.000725
     -4.26149      2.53263     -3.44444        -0.000968      0.001353      0.000432
     -3.69961     -0.00000     -6.17287         0.002670      0.000000     -0.001183
     -4.26149     -2.53263     -3.44444        -0.000968     -0.001353      0.000432
     -2.14837     -2.51108     -1.36405        -0.001891      0.001889      0.000779
     -1.45351     -3.86944     -3.54284        -0.002670     -0.000000      0.001183
     -0.89164     -1.33681     -6.27127         0.000968      0.001353     -0.000432
     -5.75417      2.23378     -7.24392         0.000948      0.000927      0.000725
      1.19819      0.00000     -4.83975         0.000000     -0.000000      0.000000
     -5.75417     -2.23378     -7.24392         0.000948     -0.000927      0.000725
     -3.00475     -1.35836     -8.35166         0.001891     -0.001889     -0.000779
     -0.89164     -6.40208     -6.27127         0.000968     -0.001353     -0.000432
     -4.84026     -3.86944     -1.25542        -0.004735     -0.000000      0.001833
     -3.00475      1.35836     -8.35166         0.001891      0.001889     -0.000779
     -0.31286     -0.00000     -8.46029         0.004735      0.000000     -0.001833
     -2.14837     -5.22780     -1.36405        -0.001891     -0.001889      0.000779
     -5.82047     -3.86944     -3.02387        -0.003228     -0.000000      0.000862
      0.66735     -0.00000     -6.69184         0.003228      0.000000     -0.000862
     -1.92819     -0.00000     -7.30065        -0.002502     -0.000000      0.000620
     -3.22493     -3.86944     -2.41506         0.002502      0.000000     -0.000620
     -0.69965     -3.86944     -1.77548         0.001419      0.000000      0.000834
     -4.45347     -0.00000     -7.94023        -0.001419     -0.000000     -0.000834
      1.19819     -3.86944     -4.83975         0.000000     -0.000000      0.000000
     -0.63417     -3.86944     -8.51368        -0.000697     -0.000000     -0.000286
     -4.51895     -0.00000     -1.20203         0.000697      0.000000      0.000286
     -1.70443     -0.00000     -3.74979         0.000550      0.000000      0.000709
     -3.44870     -3.86944     -5.96592        -0.000550     -0.000000     -0.000709
      0.00000      0.00000      0.00000         0.000000     -0.000000      0.000000
 -----------------------------------------------------------------------------------
    total drift:                               -0.000000     -0.000000     -0.000000
```

The levels, in eV, are:

```
on the mesh  k = 0.0000 0.3333 0.5000  spin 1  highest filled -0.2553  lowest empty 4.2286
on the mesh  k = 0.0000 0.0000 0.0000  spin 1  highest filled -0.2605  lowest empty 3.7716
```

The gap is 3.7716 − (-0.2553) = 4.0269 eV.

The table follows the longest of each kind of bond that the unstrained crystal has, which are the contacts within 1.2 times an atom's nearest distance and under 1 Å longer than the sum of the covalent radii, or else under 1.1 times that sum, counting only a cation's distances to anions. Together, the steps are:

| strain (%) | stress (GPa) | energy (meV/atom) | volume (Å³/atom) | space group | gap on the mesh (eV) | cell's moment (μB) | largest atom's moment (μB) | longest Cs–F (Å) | longest Mg–F (Å) | longest Ni–F (Å) | longest Zn–F (Å) |
| --- | --- | --- | --- | --- | --- | --- | --- | --- | --- | --- | --- |
| 0.00 | 0.007 | 0.00 | 15.895 | C2/m | 5.534 | 0.00 | 1.75 | 3.226 | 2.031 | 2.009 | 2.087 |
| 3.00 | 1.934 | 2.89 | 16.127 | C2/m | 5.421 | 0.00 | 1.75 | 3.233 | 2.027 | 2.011 | 2.096 |
| 6.09 | 3.657 | 11.34 | 16.374 | C2/m | 5.295 | 0.00 | 1.75 | 3.266 | 2.047 | 2.013 | 2.104 |
| 9.27 | 5.180 | 24.84 | 16.657 | C2/m | 5.146 | 0.00 | 1.75 | 3.361 | 2.078 | 2.017 | 2.115 |
| 12.55 | 6.555 | 43.03 | 16.973 | C2/m | 4.991 | 0.00 | 1.75 | 3.460 | 2.113 | 2.021 | 2.152 |
| 15.93 | 7.533 | 65.36 | 17.318 | C2/m | 4.831 | 0.00 | 1.75 | 3.561 | 2.151 | 2.026 | 2.195 |
| 19.41 | 8.255 | 90.95 | 17.723 | C2/m | 4.668 | 0.00 | 1.75 | 3.665 | 2.189 | 2.034 | 2.254 |
| 22.99 | 8.544 | 119.07 | 18.185 | C2/m | 4.390 | 0.00 | 1.75 | 3.771 | 2.168 | 2.054 | 2.389 |
| 26.68 | 7.608 | 146.60 | 18.873 | C2/m | 4.027 | 0.00 | 1.74 | 3.883 | 2.096 | 2.100 | 2.677 |

In the relaxed steps the other five stresses stay within 0.034 GPa of the unstrained cell's. The first step's rise in stress over its strain is 64.2 GPa, where the elastic tensor, calculated separately, gives 68.2 for a very small one. The work of a step is the mean of stress times volume at its two ends, times its logarithmic strain, summed over the components. Up to step 7 that comes to 118.5 meV per atom, against a rise in energy of 119.1.

The highest stress is 8.54 GPa, at step 7, so the peak lies at a strain between 19.4 and 26.7%. If the curve bends downwards, no step rises by more than the one before it, so the peak is at most 2 × 8.255 − 7.533 = 8.98 GPa. The strength is then 8.54 to 8.98 GPa. At step 8 the bond that has stretched most in proportion, which need not be the longest, is Zn–F, from 2.04 Å at rest to 2.68.

### The pull along [1 0 0]

In Cartesian axes the pull is along (1.00, 0.00, 0.00). Each step adds a strain of 3% to the last cell.

Step 1:

```
point 1
DAV:  22    -0.346717603809E+03   -0.67909E-06   -0.14943E-06  3795   0.259E-02
   1 F= -.34671760E+03 E0= -.34671760E+03  d E =-.191504E-40  mag=     0.0000
  in kB     -29.90360    -3.09230    -3.70564     0.00000    -0.00000     0.23334
  largest force 15.7 meV/Å
point 2
DAV:  10    -0.346718393139E+03   -0.44841E-06   -0.33520E-06  4770   0.234E-02
   1 F= -.34671839E+03 E0= -.34671839E+03  d E =-.133942E-27  mag=     0.0000
  in kB     -30.70632    -4.48158    -4.53822     0.00000    -0.00000     0.01101
  largest force 3.1 meV/Å
```

The last point's cell, positions and forces are:

```
  volume of cell :      483.67
      direct lattice vectors                 reciprocal lattice vectors
    -0.000000000 -6.066210585 -0.000000000    -0.064059144 -0.164847558 -0.016170226
    -7.813994020  3.033105293  0.034493475    -0.128118288  0.000000000 -0.032340452
     2.578571058 -0.000000000-10.215135925    -0.000432617  0.000000000 -0.098003154

 POSITION                                       TOTAL-FORCE (eV/Angst)
 -----------------------------------------------------------------------------------
     -7.15504     -1.54070     -2.54385        -0.000138     -0.000084      0.002707
      0.00000     -3.03311     -0.00000         0.000000     -0.000000     -0.000000
     -7.15504      1.54070     -2.54385        -0.000138      0.000084      0.002707
     -4.42369      1.74048     -3.56821         0.000615     -0.000461      0.001934
     -3.61566     -0.00000     -6.45938        -0.000376     -0.000000     -0.001108
     -4.42369     -1.74048     -3.56821         0.000615      0.000461      0.001934
     -2.13677     -1.72463     -1.51912         0.000943     -0.000195      0.001830
     -1.61976     -3.03311     -3.72127         0.000376      0.000000      0.001108
     -0.81173     -1.29262     -6.61243        -0.000615     -0.000461     -0.001934
      1.91962     -1.49241     -7.63679         0.000138      0.000084     -0.002707
      1.28929     -0.00000     -5.10757         0.000000     -0.000000     -0.000000
      1.91962     -4.57380     -7.63679         0.000138     -0.000084     -0.002707
     -3.09865     -1.30847     -8.66153        -0.000943      0.000195     -0.001830
     -0.81173     -4.77359     -6.61243        -0.000615      0.000461     -0.001934
     -4.93784     -3.03311     -1.39692        -0.000165      0.000000      0.003057
     -3.09865      1.30847     -8.66153        -0.000943     -0.000195     -0.001830
     -0.29759     -0.00000     -8.78372         0.000165     -0.000000     -0.003057
     -2.13677     -4.34158     -1.51912         0.000943      0.000195      0.001830
     -5.93799     -3.03311     -3.15926        -0.000338      0.000000      0.000888
      0.70256     -0.00000     -7.02138         0.000338     -0.000000     -0.000888
     -1.96576     -0.00000     -7.63835        -0.001147     -0.000000     -0.001720
     -3.26966     -3.03311     -2.54229         0.001147      0.000000      0.001720
     -0.55600     -3.03311     -1.95725         0.000413     -0.000000     -0.002331
     -4.67942      0.00000     -8.22339        -0.000413      0.000000      0.002331
      1.28929     -3.03311     -5.10757         0.000000     -0.000000     -0.000000
     -0.51040     -3.03311     -9.12049         0.000227     -0.000000     -0.001988
     -4.72502     -0.00000     -1.06015        -0.000227      0.000000      0.001988
     -1.81939     -0.00000     -4.00154         0.000053     -0.000000     -0.000346
     -3.41603     -3.03311     -6.17910        -0.000053      0.000000      0.000346
      0.00000      0.00000      0.00000         0.000000     -0.000000     -0.000000
 -----------------------------------------------------------------------------------
    total drift:                                0.000000     -0.000000     -0.000000
```

The levels, in eV, are:

```
on the mesh  k = 0.3333 0.3333 0.0000  spin 1  highest filled 0.5952  lowest empty 6.1752
on the mesh  k = 0.0000 0.0000 0.0000  spin 1  highest filled 0.5806  lowest empty 6.1124
```

The gap is 6.1124 − 0.5952 = 5.5172 eV.

Step 2:

```
point 1
DAV:  23    -0.346371465589E+03   -0.66084E-07   -0.64556E-07  3825   0.197E-02
   1 F= -.34637147E+03 E0= -.34637147E+03  d E =-.366733E-26  mag=     0.0000
  in kB     -54.15877    -2.93519    -3.67966    -0.00000    -0.00000     0.15681
  largest force 12.0 meV/Å
point 2
DAV:   8    -0.346372243414E+03   -0.12962E-05   -0.10966E-05  5340   0.869E-02
   1 F= -.34637224E+03 E0= -.34637224E+03  d E =-.286594E-35  mag=    -0.0000
  in kB     -54.87727    -4.28502    -4.45683    -0.00000     0.00000     0.07453
  largest force 6.9 meV/Å
```

The last point's cell, positions and forces are:

```
  volume of cell :      491.22
      direct lattice vectors                 reciprocal lattice vectors
     0.000000019 -6.032007898  0.000000005    -0.062293001 -0.165782277 -0.016680471
    -8.048578292  3.016003924  0.082138139    -0.124586004 -0.000000000 -0.033360942
     2.716788708 -0.000000000-10.145811965    -0.001008619 -0.000000000 -0.098832918

 POSITION                                       TOTAL-FORCE (eV/Angst)
 -----------------------------------------------------------------------------------
     -7.35078     -1.52870     -2.47404         0.000548      0.000481      0.001265
      0.00000     -3.01600      0.00000         0.000000     -0.000000     -0.000000
     -7.35078      1.52870     -2.47404         0.000548     -0.000481      0.001265
     -4.54545      1.73019     -3.50730        -0.000278     -0.000608      0.001523
     -3.64884     -0.00000     -6.38425         0.000188      0.000000      0.001326
     -4.54545     -1.73019     -3.50730        -0.000278      0.000608      0.001523
     -2.18677     -1.71653     -1.49688         0.001758      0.000698      0.000140
     -1.68295     -3.01600     -3.67942        -0.000188     -0.000000     -0.001326
     -0.78634     -1.28581     -6.55637         0.000278     -0.000608     -0.001523
      2.01899     -1.48731     -7.58963        -0.000548     -0.000481     -0.001265
      1.35839     -0.00000     -5.07291         0.000000     -0.000000     -0.000000
      2.01899     -4.54470     -7.58963        -0.000548      0.000481     -0.001265
     -3.14502     -1.29948     -8.56679        -0.001758     -0.000698     -0.000140
     -0.78634     -4.74620     -6.55637         0.000278      0.000608     -0.001523
     -5.04333     -3.01600     -1.34852         0.001265      0.000000      0.003018
     -3.14502      1.29948     -8.56679        -0.001758      0.000698     -0.000140
     -0.28846     -0.00000     -8.71516        -0.001265     -0.000000     -0.003018
     -2.18677     -4.31548     -1.49688         0.001758     -0.000698      0.000140
     -6.08102     -3.01600     -3.08445        -0.000537     -0.000000      0.000563
      0.74923     -0.00000     -6.97922         0.000537      0.000000     -0.000563
     -1.97436     -0.00000     -7.56367         0.001330      0.000000     -0.001847
     -3.35743     -3.01600     -2.50001        -0.001330     -0.000000      0.001847
     -0.58345     -3.01600     -1.94779         0.002520      0.000000     -0.006414
     -4.74834     -0.00000     -8.11589        -0.002520     -0.000000      0.006414
      1.35839     -3.01600     -5.07291         0.000000     -0.000000     -0.000000
     -0.45643     -3.01600     -9.03955         0.001008      0.000000     -0.000799
     -4.87536     -0.00000     -1.02412        -0.001008     -0.000000      0.000799
     -1.82657     -0.00000     -3.95366         0.001085      0.000000     -0.000257
     -3.50522     -3.01600     -6.11002        -0.001085     -0.000000      0.000257
      0.00000      0.00000      0.00000         0.000000     -0.000000     -0.000000
 -----------------------------------------------------------------------------------
    total drift:                               -0.000000     -0.000000      0.000000
```

The levels, in eV, are:

```
on the mesh  k = 0.3333 0.3333 0.0000  spin 1  highest filled 0.4240  lowest empty 5.9480
on the mesh  k = 0.0000 0.0000 0.0000  spin 1  highest filled 0.4097  lowest empty 5.8731
```

The gap is 5.8731 − 0.4240 = 5.4491 eV.

Step 3:

```
point 1
DAV:  26    -0.345806589671E+03   -0.89251E-06   -0.17206E-06  3555   0.191E-02
   1 F= -.34580659E+03 E0= -.34580659E+03  d E =-.180873E-35  mag=    -0.0000
  in kB     -76.52155    -2.85987    -3.26310    -0.00000    -0.00000     0.04605
  largest force 27.5 meV/Å
point 2
DAV:  11    -0.345807365423E+03   -0.73464E-06   -0.24434E-06  3705   0.317E-02
   1 F= -.34580737E+03 E0= -.34580737E+03  d E =-.196395E-21  mag=     0.0000
  in kB     -77.13698    -4.23554    -4.34123    -0.00000    -0.00000     0.03108
  largest force 6.5 meV/Å
```

The last point's cell, positions and forces are:

```
  volume of cell :      499.60
      direct lattice vectors                 reciprocal lattice vectors
     0.000000018 -6.005963069  0.000000005    -0.060601778 -0.166501191 -0.017253803
    -8.290579996  3.002981509  0.140484629    -0.121203558 -0.000000000 -0.034507606
     2.870493360 -0.000000000-10.082241106    -0.001688835 -0.000000000 -0.099665122

 POSITION                                       TOTAL-FORCE (eV/Angst)
 -----------------------------------------------------------------------------------
     -7.54717     -1.51888     -2.39488        -0.000150      0.000129      0.001109
      0.00000     -3.00298      0.00000        -0.000000      0.000000      0.000000
     -7.54717      1.51888     -2.39488        -0.000150     -0.000129      0.001109
     -4.66410      1.72417     -3.44336         0.000332     -0.000118      0.001529
     -3.68106     -0.00000     -6.30317         0.000627      0.000000     -0.001093
     -4.66410     -1.72417     -3.44336         0.000332      0.000118      0.001529
     -2.23265     -1.71184     -1.47357         0.000771     -0.001064     -0.000325
     -1.73902     -3.00298     -3.63858        -0.000627     -0.000000      0.001093
     -0.75599     -1.27881     -6.49840        -0.000332     -0.000118     -0.001529
      2.12708     -1.48410     -7.54687         0.000150     -0.000129     -0.001109
      1.43525     -0.00000     -5.04112        -0.000000      0.000000      0.000000
      2.12708     -4.52186     -7.54687         0.000150      0.000129     -0.001109
     -3.18744     -1.29114     -8.46818        -0.000771      0.001064      0.000325
     -0.75599     -4.72715     -6.49840        -0.000332      0.000118     -0.001529
     -5.14110     -3.00298     -1.29584         0.000348      0.000000      0.001400
     -3.18744      1.29114     -8.46818        -0.000771     -0.001064      0.000325
     -0.27898     -0.00000     -8.64591        -0.000348     -0.000000     -0.001400
     -2.23265     -4.29412     -1.47357         0.000771      0.001064     -0.000325
     -6.22089     -3.00298     -3.00342        -0.001422     -0.000000      0.002043
      0.80080     -0.00000     -6.93834         0.001422      0.000000     -0.002043
     -1.98180     -0.00000     -7.48384         0.005130      0.000000     -0.002559
     -3.43829     -3.00298     -2.45791        -0.005130     -0.000000      0.002559
     -0.60661     -3.00298     -1.93598         0.001764     -0.000000     -0.006202
     -4.81348     -0.00000     -8.00577        -0.001764      0.000000      0.006202
      1.43525     -3.00298     -5.04112        -0.000000      0.000000     -0.000000
     -0.38852     -3.00298     -8.96018         0.001124      0.000000      0.000257
     -5.03157     -0.00000     -0.98158        -0.001124     -0.000000     -0.000257
     -1.81907     -0.00000     -3.90602         0.000365      0.000000      0.000691
     -3.60102     -3.00298     -6.03574        -0.000365     -0.000000     -0.000691
      0.00000      0.00000      0.00000        -0.000000      0.000000     -0.000000
 -----------------------------------------------------------------------------------
    total drift:                                0.000000     -0.000000     -0.000000
```

The levels, in eV, are:

```
on the mesh  k = 0.3333 0.3333 0.0000  spin 1  highest filled 0.2417  lowest empty 5.7012
on the mesh  k = 0.0000 0.0000 0.0000  spin 1  highest filled 0.2274  lowest empty 5.6005
```

The gap is 5.6005 − 0.2417 = 5.3588 eV.

Step 4:

```
point 1
DAV:  26    -0.345034936598E+03   -0.14197E-05   -0.33957E-06  4785   0.467E-02
   1 F= -.34503494E+03 E0= -.34503494E+03  d E =-.555808E-60  mag=    -0.0000
  in kB     -96.88803    -2.86469    -3.11899     0.00000     0.00000    -0.19602
  largest force 44.9 meV/Å
point 2
DAV:  10    -0.345036313917E+03    0.61731E-06   -0.11160E-05  7560   0.456E-02
   1 F= -.34503631E+03 E0= -.34503631E+03  d E =-.142659E-40  mag=    -0.0000
  in kB     -96.87364    -3.98995    -4.02644     0.00000     0.00000     0.00598
  largest force 35.8 meV/Å
point 3
DAV:  10    -0.345036580089E+03   -0.42240E-06   -0.24396E-06  4335   0.324E-02
   1 F= -.34503658E+03 E0= -.34503658E+03  d E =-.239658E-32  mag=    -0.0000
  in kB     -96.85670    -4.36314    -4.37131     0.00000     0.00000     0.07057
  largest force 23.2 meV/Å
point 4
DAV:   8    -0.345036674557E+03    0.66470E-06   -0.75303E-07  3825   0.354E-02
   1 F= -.34503667E+03 E0= -.34503667E+03  d E =-.105407E-29  mag=     0.0000
  in kB     -96.93788    -4.37563    -4.39533     0.00000     0.00000     0.05005
  largest force 7.2 meV/Å
```

The last point's cell, positions and forces are:

```
  volume of cell :      508.92
      direct lattice vectors                 reciprocal lattice vectors
    -0.000000000 -5.991231185  0.000000000    -0.058987961 -0.166910601 -0.017904306
    -8.540493718  2.995615593  0.211474852    -0.117975922 -0.000000000 -0.035808613
     3.041710542  0.000000000-10.021293120    -0.002489593 -0.000000000 -0.100543174

 POSITION                                       TOTAL-FORCE (eV/Angst)
 -----------------------------------------------------------------------------------
     -7.75757     -1.51251     -2.30531         0.000688      0.000131     -0.000251
      0.00000     -2.99562      0.00000        -0.000000      0.000000     -0.000000
     -7.75757      1.51251     -2.30531         0.000688     -0.000131     -0.000251
     -4.79357      1.72342     -3.36501        -0.000088      0.000491      0.000167
     -3.68996     -0.00000     -6.21622        -0.000017      0.000000     -0.001230
     -4.79357     -1.72342     -3.36501        -0.000088     -0.000491      0.000167
     -2.28447     -1.71185     -1.44429        -0.000636     -0.000064      0.000597
     -1.80882     -2.99562     -3.59360         0.000017     -0.000000      0.001230
     -0.70521     -1.27219     -6.44480         0.000088      0.000491     -0.000167
      2.25879     -1.48311     -7.50451        -0.000688     -0.000131      0.000251
      1.52086      0.00000     -5.01065        -0.000000      0.000000     -0.000000
      2.25879     -4.50812     -7.50451        -0.000688      0.000131      0.000251
     -3.21432     -1.28376     -8.36553         0.000636      0.000064     -0.000597
     -0.70521     -4.71904     -6.44480         0.000088     -0.000491     -0.000167
     -5.24962     -2.99562     -1.22697        -0.001115      0.000000     -0.000616
     -3.21432      1.28376     -8.36553         0.000636     -0.000064     -0.000597
     -0.24917     -0.00000     -8.58285         0.001115     -0.000000      0.000616
     -2.28447     -4.27938     -1.44429        -0.000636      0.000064      0.000597
     -6.36894     -2.99562     -2.91045         0.000169     -0.000000      0.000044
      0.87016      0.00000     -6.89937        -0.000169      0.000000     -0.000044
     -1.96624      0.00000     -7.40969        -0.006745     -0.000000      0.002439
     -3.53255     -2.99562     -2.40012         0.006745      0.000000     -0.002439
     -0.64043     -2.99562     -1.92372         0.000071     -0.000000      0.000444
     -4.85835      0.00000     -7.88610        -0.000071      0.000000     -0.000444
      1.52086     -2.99562     -5.01065        -0.000000      0.000000     -0.000000
     -0.29000     -2.99562     -8.87917        -0.000882      0.000000     -0.000361
     -5.20878     -0.00000     -0.93064         0.000882     -0.000000      0.000361
     -1.79354      0.00000     -3.85664         0.000054     -0.000000      0.000008
     -3.70524     -2.99562     -5.95318        -0.000054      0.000000     -0.000008
      0.00000      0.00000      0.00000        -0.000000      0.000000     -0.000000
 -----------------------------------------------------------------------------------
    total drift:                               -0.000000     -0.000000      0.000000
```

The levels, in eV, are:

```
on the mesh  k = 0.3333 0.3333 0.0000  spin 1  highest filled 0.0446  lowest empty 5.4365
on the mesh  k = 0.0000 0.0000 0.0000  spin 1  highest filled 0.0309  lowest empty 5.2959
```

The gap is 5.2959 − 0.0446 = 5.2513 eV.

Step 5:

```
point 1
DAV:  26    -0.344070696238E+03   -0.44144E-06   -0.11400E-05  5280   0.101E-01
   1 F= -.34407070E+03 E0= -.34407070E+03  d E =-.747388E-55  mag=     0.0000
  in kB    -114.55265    -3.11394    -2.96741    -0.00000    -0.00000    -0.14078
  largest force 21.6 meV/Å
point 2
DAV:  16    -0.344071268522E+03   -0.10450E-05   -0.11188E-06  3240   0.303E-02
   1 F= -.34407127E+03 E0= -.34407127E+03  d E =-.174684E-33  mag=     0.0000
  in kB    -114.95457    -4.08484    -4.21282    -0.00000    -0.00000    -0.01590
  largest force 14.5 meV/Å
point 3
DAV:   7    -0.344071418523E+03   -0.79623E-06   -0.11204E-05  7455   0.459E-02
   1 F= -.34407142E+03 E0= -.34407142E+03  d E =-.753570E-26  mag=    -0.0000
  in kB    -114.98711    -4.50051    -4.46485    -0.00000    -0.00000     0.01702
  largest force 17.2 meV/Å
point 4
DAV:  17    -0.343988870862E+03    0.50310E-06   -0.53537E-06  5220   0.698E-02
   1 F= -.34398887E+03 E0= -.34398887E+03  d E =-.786878E-22  mag=    -0.0000
  in kB    -111.43262    -7.07420    -4.92015    -0.00000    -0.00000     1.22690
  largest force 450.5 meV/Å
point 5
DAV:  16    -0.344071420382E+03   -0.11697E-06   -0.17150E-06  4125   0.287E-02
   1 F= -.34407142E+03 E0= -.34407142E+03  d E =-.910543E-19  mag=    -0.0000
  in kB    -114.61487    -4.30511    -4.21066    -0.00000    -0.00000     0.00386
  largest force 12.9 meV/Å
point 6
DAV:   8    -0.344071484552E+03   -0.75416E-06   -0.18478E-06  4020   0.309E-02
   1 F= -.34407148E+03 E0= -.34407148E+03  d E =-.951372E-19  mag=    -0.0000
  in kB    -114.60557    -4.11137    -4.13544    -0.00000    -0.00000     0.03210
  largest force 4.7 meV/Å
```

The last point's cell, positions and forces are:

```
  volume of cell :      518.50
      direct lattice vectors                 reciprocal lattice vectors
     0.000000000 -5.981339217 -0.000000000    -0.057441666 -0.167186639 -0.018603469
    -8.798654292  2.990669609  0.290771728    -0.114883332  0.000000000 -0.037206938
     3.225346630 -0.000000000 -9.958856863    -0.003354283  0.000000000 -0.101499473

 POSITION                                       TOTAL-FORCE (eV/Angst)
 -----------------------------------------------------------------------------------
     -7.96170     -1.50864     -2.20585         0.002474     -0.000074      0.000411
      0.00000     -2.99067     -0.00000        -0.000000      0.000000      0.000000
     -7.96170      1.50864     -2.20585         0.002474      0.000074      0.000411
     -4.91532      1.72458     -3.28641         0.001641      0.000735      0.000325
     -3.71304     -0.00000     -6.11255        -0.002228      0.000000      0.000316
     -4.91532     -1.72458     -3.28641         0.001641     -0.000735      0.000325
     -2.32642     -1.71403     -1.41918         0.001307      0.000078      0.000177
     -1.86027     -2.99067     -3.55553         0.002228     -0.000000     -0.000316
     -0.65799     -1.26609     -6.38168        -0.001641      0.000735     -0.000325
      2.38839     -1.48203     -7.46224        -0.002474      0.000074     -0.000411
      1.61267     -0.00000     -4.97943        -0.000000      0.000000      0.000000
      2.38839     -4.49931     -7.46224        -0.002474     -0.000074     -0.000411
     -3.24689     -1.27664     -8.24891        -0.001307     -0.000078     -0.000177
     -0.65799     -4.71525     -6.38168        -0.001641     -0.000735     -0.000325
     -5.34086     -2.99067     -1.15706         0.001032      0.000000      0.000646
     -3.24689      1.27664     -8.24891        -0.001307      0.000078     -0.000177
     -0.23245      0.00000     -8.51102        -0.001032     -0.000000     -0.000646
     -2.32642     -4.26731     -1.41918         0.001307     -0.000078      0.000177
     -6.50435     -2.99067     -2.81335         0.000384     -0.000000     -0.001167
      0.93104      0.00000     -6.85474        -0.000384      0.000000      0.001167
     -1.96230     -0.00000     -7.31670        -0.004541     -0.000000      0.000021
     -3.61101     -2.99067     -2.35138         0.004541     -0.000000     -0.000021
     -0.66690     -2.99067     -1.90979         0.002724      0.000000      0.003842
     -4.90641     -0.00000     -7.75829        -0.002724     -0.000000     -0.003842
      1.61267     -2.99067     -4.97943        -0.000000      0.000000      0.000000
     -0.17098     -2.99067     -8.79693        -0.000157      0.000000      0.000177
     -5.40233      0.00000     -0.87116         0.000157     -0.000000     -0.000177
     -1.74464     -0.00000     -3.80561        -0.000376     -0.000000     -0.000448
     -3.82867     -2.99067     -5.86248         0.000376      0.000000      0.000448
      0.00000      0.00000      0.00000        -0.000000      0.000000      0.000000
 -----------------------------------------------------------------------------------
    total drift:                                0.000000     -0.000000     -0.000000
```

The levels, in eV, are:

```
on the mesh  k = 0.3333 0.3333 0.0000  spin 1  highest filled -0.1629  lowest empty 5.1550
on the mesh  k = 0.0000 0.0000 0.0000  spin 1  highest filled -0.1760  lowest empty 4.9751
```

The gap is 4.9751 − (-0.1629) = 5.1380 eV.

Step 6:

```
point 1
DAV:  28    -0.342927189739E+03    0.48696E-06   -0.18635E-06  3795   0.279E-02
   1 F= -.34292719E+03 E0= -.34292719E+03  d E =-.135355E-21  mag=     0.0000
  in kB    -129.36472    -2.53911    -2.37609    -0.00000     0.00000    -0.06472
  largest force 52.4 meV/Å
point 2
DAV:  12    -0.342928844707E+03   -0.10996E-05   -0.17067E-06  3870   0.346E-02
   1 F= -.34292884E+03 E0= -.34292884E+03  d E =-.758758E-15  mag=    -0.0000
  in kB    -129.52682    -3.93567    -4.06442    -0.00000    -0.00000    -0.05251
  largest force 32.1 meV/Å
point 3
DAV:  10    -0.342929069657E+03    0.60409E-07   -0.42839E-06  5160   0.258E-02
   1 F= -.34292907E+03 E0= -.34292907E+03  d E =-.130814E-13  mag=    -0.0000
  in kB    -129.29753    -4.12317    -4.15534    -0.00000    -0.00000    -0.02060
  largest force 13.6 meV/Å
point 4
DAV:   7    -0.342929251195E+03   -0.21032E-06   -0.65534E-06  6270   0.335E-02
   1 F= -.34292925E+03 E0= -.34292925E+03  d E =-.391823E-14  mag=    -0.0000
  in kB    -129.26360    -4.14980    -4.12449    -0.00000     0.00000     0.02847
  largest force 7.4 meV/Å
```

The last point's cell, positions and forces are:

```
  volume of cell :      529.55
      direct lattice vectors                 reciprocal lattice vectors
     0.000000017 -5.986730687  0.000000006    -0.055964582 -0.167036076 -0.019347628
    -9.065535823  2.993365319  0.379836257    -0.111929166 -0.000000000 -0.038695256
     3.422720365 -0.000000000 -9.900496250    -0.004294205 -0.000000000 -0.102489596

 POSITION                                       TOTAL-FORCE (eV/Angst)
 -----------------------------------------------------------------------------------
     -8.16478     -1.51610     -2.09675         0.000489      0.000012     -0.000629
      0.00000     -2.99337      0.00000         0.000000     -0.000000      0.000000
     -8.16478      1.51610     -2.09675         0.000489     -0.000012     -0.000629
     -5.04399      1.73327     -3.19543        -0.000740     -0.000610     -0.002342
     -3.73446     -0.00000     -6.00974        -0.000290      0.000000      0.001457
     -5.04399     -1.73327     -3.19543        -0.000740      0.000610     -0.002342
     -2.37821     -1.72207     -1.38691         0.001809      0.000105     -0.000558
     -1.90836     -2.99337     -3.51092         0.000290     -0.000000     -0.001457
     -0.59883     -1.26010     -6.32523         0.000740     -0.000610      0.002342
      2.52196     -1.47726     -7.42391        -0.000489     -0.000012      0.000629
      1.71136     -0.00000     -4.95025         0.000000     -0.000000      0.000000
      2.52196     -4.50947     -7.42391        -0.000489      0.000012      0.000629
     -3.26460     -1.27130     -8.13375        -0.001809     -0.000105      0.000558
     -0.59883     -4.72663     -6.32523         0.000740      0.000610      0.002342
     -5.44007     -2.99337     -1.07145         0.001016      0.000000     -0.001008
     -3.26460      1.27130     -8.13375        -0.001809      0.000105      0.000558
     -0.20274     -0.00000     -8.44921        -0.001016     -0.000000      0.001008
     -2.37821     -4.26466     -1.38691         0.001809     -0.000105     -0.000558
     -6.64861     -2.99337     -2.70670         0.000020     -0.000000     -0.000228
      1.00579     -0.00000     -6.81396        -0.000020      0.000000      0.000228
     -1.93553     -0.00000     -7.23751        -0.006687     -0.000000      0.003140
     -3.70729     -2.99337     -2.28315         0.006687      0.000000     -0.003140
     -0.71287     -2.99337     -1.88501        -0.001535     -0.000000      0.001174
     -4.92994     -0.00000     -7.63565         0.001535      0.000000     -0.001174
      1.71136     -2.99337     -4.95025         0.000000     -0.000000      0.000000
     -0.02619     -2.99337     -8.71058        -0.000575     -0.000000      0.000126
     -5.61662     -0.00000     -0.81008         0.000575      0.000000     -0.000126
     -1.68077     -0.00000     -3.75675         0.000018     -0.000000     -0.000276
     -3.96205     -2.99337     -5.76391        -0.000018      0.000000      0.000276
      0.00000      0.00000      0.00000         0.000000     -0.000000      0.000000
 -----------------------------------------------------------------------------------
    total drift:                                0.000000     -0.000000     -0.000000
```

The levels, in eV, are:

```
on the mesh  k = 0.0000 0.3333 0.0000  spin 1  highest filled -0.3827  lowest empty 4.8018
on the mesh  k = 0.0000 0.0000 0.0000  spin 1  highest filled -0.3878  lowest empty 4.5937
```

The gap is 4.5937 − (-0.3827) = 4.9764 eV.

Step 7:

```
point 1
DAV:  29    -0.341568673370E+03    0.96989E-06   -0.70132E-07  3165   0.163E-02
   1 F= -.34156867E+03 E0= -.34156867E+03  d E =-.118996E-29  mag=    -0.0000
  in kB    -151.50845    -8.95491   -13.04207    -0.00000    -0.00000    -4.55094
  largest force 272.5 meV/Å
point 2
DAV:  13    -0.341663113336E+03   -0.62050E-06   -0.13298E-05  6990   0.826E-02
   1 F= -.34166311E+03 E0= -.34166311E+03  d E =-.611778E-24  mag=     0.0000
  in kB    -138.90315    -2.46085    -4.58163    -0.00000    -0.00000    -1.13134
  largest force 117.3 meV/Å
point 3
DAV:  14    -0.341751333470E+03   -0.69235E-06   -0.45700E-06  4815   0.341E-02
   1 F= -.34175133E+03 E0= -.34175133E+03  d E =-.232353E-20  mag=    -0.0000
  in kB    -117.37548     6.89361     3.25674    -0.00000    -0.00000    -0.86313
  largest force 248.3 meV/Å
point 4
DAV:  16    -0.341804111637E+03   -0.45269E-06   -0.20919E-06  4455   0.195E-02
   1 F= -.34180411E+03 E0= -.34180411E+03  d E =-.528372E-94  mag=     0.0000
  in kB     -85.75590    15.62311     9.81317    -0.00000    -0.00000    -0.55144
  largest force 527.9 meV/Å
point 5
DAV:  16    -0.341905195695E+03   -0.10430E-05   -0.28786E-06  4530   0.184E-02
   1 F= -.34190520E+03 E0= -.34190520E+03  d E =-.937744E-12  mag=     0.0000
  in kB     -84.07680    -0.04802     1.12582    -0.00000     0.00000     4.75474
  largest force 238.5 meV/Å
point 6
DAV:  13    -0.341932930122E+03   -0.90002E-06   -0.20749E-06  4635   0.264E-02
   1 F= -.34193293E+03 E0= -.34193293E+03  d E =-.123068E-16  mag=     0.0000
  in kB     -79.34139    -2.54497    -4.13464    -0.00000     0.00000     0.92359
  largest force 307.1 meV/Å
point 7
DAV:  21    -0.341899709400E+03    0.96571E-06   -0.19173E-06  4605   0.382E-02
   1 F= -.34189971E+03 E0= -.34189971E+03  d E =-.316098E-58  mag=     0.0000
  in kB     -78.44981    -5.61737    -0.74444    -0.00000     0.00000     0.86252
  largest force 686.8 meV/Å
point 8
DAV:  20    -0.341955516562E+03   -0.11871E-05   -0.23986E-06  4980   0.528E-02
   1 F= -.34195552E+03 E0= -.34195552E+03  d E =-.760730E-99  mag=    -0.0000
  in kB     -79.73425    -3.41963    -3.83137    -0.00000     0.00000     0.83309
  largest force 102.2 meV/Å
point 9
DAV:  19    -0.341955604451E+03   -0.52407E-06   -0.19205E-06  3600   0.250E-02
   1 F= -.34195560E+03 E0= -.34195560E+03  d E =-.416998E-78  mag=     0.0000
  in kB     -79.43637    -3.66133    -3.65993    -0.00000     0.00000     2.32654
  largest force 160.2 meV/Å
point 10
DAV:  11    -0.341959306809E+03    0.13507E-05   -0.75669E-06  6060   0.355E-02
   1 F= -.34195931E+03 E0= -.34195931E+03  d E =-.119188E-81  mag=     0.0000
  in kB     -75.74989    -4.23858    -3.38052    -0.00000     0.00000     0.58146
  largest force 109.2 meV/Å
point 11
DAV:  15    -0.341961168320E+03   -0.90545E-06   -0.18481E-06  4470   0.500E-02
   1 F= -.34196117E+03 E0= -.34196117E+03  d E =-.157501E-89  mag=     0.0000
  in kB     -77.50911    -4.16907    -4.38163    -0.00000     0.00000     0.74324
  largest force 43.2 meV/Å
point 12
DAV:  10    -0.341964324415E+03    0.82394E-06   -0.19008E-06  3930   0.399E-02
   1 F= -.34196432E+03 E0= -.34196432E+03  d E =-.195100E-93  mag=     0.0000
  in kB     -79.18604    -4.40483    -4.41538    -0.00000     0.00000     0.98663
  largest force 78.2 meV/Å
point 13
DAV:  19    -0.341977874040E+03   -0.12849E-05   -0.10103E-05  7125   0.581E-02
   1 F= -.34197787E+03 E0= -.34197787E+03  d E =-.386315E-97  mag=     0.0000
  in kB     -78.25410    -3.73426    -3.41289    -0.00000     0.00000     1.82956
  largest force 188.1 meV/Å
point 14
DAV:  19    -0.341998423695E+03   -0.31572E-06   -0.93824E-07  3360   0.314E-02
   1 F= -.34199842E+03 E0= -.34199842E+03  d E =-.157585E-13  mag=    -0.0000
  in kB     -77.16773    -3.38093    -2.91567    -0.00000     0.00000     2.50545
  largest force 153.2 meV/Å
point 15
DAV:  17    -0.342034199066E+03   -0.24392E-06   -0.31872E-06  5040   0.482E-02
   1 F= -.34203420E+03 E0= -.34203420E+03  d E =-.707805E-27  mag=    -0.0000
  in kB     -73.68104    -2.62894    -3.82586    -0.00000     0.00000     1.82651
  largest force 96.4 meV/Å
point 16
DAV:  16    -0.342049890687E+03   -0.13208E-06   -0.30628E-06  4470   0.389E-02
   1 F= -.34204989E+03 E0= -.34204989E+03  d E =-.591151E-26  mag=     0.0000
  in kB     -70.75229    -3.01266    -4.45290    -0.00000     0.00000     0.85431
  largest force 139.3 meV/Å
point 17
DAV:  16    -0.342052715075E+03   -0.97027E-06   -0.53599E-06  5445   0.727E-02
   1 F= -.34205272E+03 E0= -.34205272E+03  d E =-.110322E-23  mag=     0.0000
  in kB     -72.51617    -3.01425    -4.45582    -0.00000     0.00000     1.43354
  largest force 87.4 meV/Å
point 18
DAV:  17    -0.341987461005E+03    0.56531E-06   -0.19679E-06  4200   0.184E-02
   1 F= -.34198746E+03 E0= -.34198746E+03  d E =-.170202E-32  mag=     0.0000
  in kB     -73.71659    -6.43398     1.77518    -0.00000     0.00000    -2.13339
  largest force 894.6 meV/Å
point 19
DAV:  17    -0.342052707263E+03    0.46624E-06   -0.98520E-07  3765   0.206E-02
   1 F= -.34205271E+03 E0= -.34205271E+03  d E =-.105954E-23  mag=    -0.0000
  in kB     -72.54193    -3.05165    -4.49676    -0.00000     0.00000     1.42528
  largest force 81.7 meV/Å
```

The last point's cell, positions and forces are:

```
  volume of cell :      560.19
      direct lattice vectors                 reciprocal lattice vectors
     0.000000017 -6.243608888  0.000000006    -0.054759195 -0.160163780 -0.020773810
    -9.345252630  3.121804419  0.565063369    -0.109518392 -0.000000000 -0.041547620
     3.727744734  0.000000001 -9.826233283    -0.006297920 -0.000000000 -0.104157617

 POSITION                                       TOTAL-FORCE (eV/Angst)
 -----------------------------------------------------------------------------------
     -8.05159     -1.74166     -1.81526        -0.008481     -0.005055      0.008517
      0.00000     -3.12180      0.00000        -0.000000     -0.000000      0.000000
     -8.05159      1.74166     -1.81526        -0.008481      0.005055      0.008517
     -5.19663      1.86349     -2.96685        -0.015604     -0.015993     -0.000220
     -4.59891     -0.00000     -5.70170         0.033344      0.000000     -0.074621
     -5.19663     -1.86349     -2.96685        -0.015604      0.015993     -0.000220
     -2.51275     -1.85813     -1.46975         0.029470      0.004226     -0.016069
     -1.01860     -3.12180     -3.55947        -0.033344     -0.000000      0.074621
     -0.42087     -1.25832     -6.29432         0.015604     -0.015993      0.000220
      2.43408     -1.38014     -7.44591         0.008481      0.005055     -0.008517
      1.86387      0.00000     -4.91312        -0.000000     -0.000000      0.000000
      2.43408     -4.86347     -7.44591         0.008481     -0.005055     -0.008517
     -3.10476     -1.26367     -7.79142        -0.029470     -0.004226      0.016069
     -0.42087     -4.98529     -6.29432         0.015604      0.015993      0.000220
     -5.52465     -3.12180     -0.79112        -0.011736     -0.000000      0.014755
     -3.10476      1.26367     -7.79142        -0.029470      0.004226      0.016069
     -0.09285     -0.00000     -8.47005         0.011736      0.000000     -0.014755
     -2.51275     -4.38548     -1.46975         0.029470     -0.004226     -0.016069
     -6.81553     -3.12180     -2.46070         0.001699      0.000000     -0.000098
      1.19803     -0.00000     -6.80047        -0.001699     -0.000000      0.000098
     -1.62543     -0.00000     -7.22943        -0.015896     -0.000000      0.018343
     -3.99208     -3.12180     -2.03174         0.015896      0.000000     -0.018343
     -0.92901     -3.12180     -1.72086        -0.022604     -0.000000     -0.029050
     -4.68850     -0.00000     -7.54031         0.022604      0.000000      0.029050
      1.86387     -3.12180     -4.91312        -0.000000     -0.000000      0.000000
      0.24008     -3.12180     -8.49181        -0.003079     -0.000000      0.001726
     -5.85759     -0.00000     -0.76936         0.003079      0.000000     -0.001726
     -1.20674     -0.00000     -3.71908         0.021887      0.000000      0.003155
     -4.41077     -3.12180     -5.54209        -0.021887     -0.000000     -0.003155
      0.00000      0.00000      0.00000        -0.000000     -0.000000      0.000000
 -----------------------------------------------------------------------------------
    total drift:                                0.000000      0.000000      0.000000
```

The levels, in eV, are:

```
on the mesh  k = 0.0000 0.3333 0.0000  spin 1  highest filled -0.8395  lowest empty 3.8532
on the mesh  k = 0.0000 0.0000 0.0000  spin 1  highest filled -0.8469  lowest empty 3.7854
```

The gap is 3.7854 − (-0.8395) = 4.6249 eV.

The table follows the longest of each kind of bond that the unstrained crystal has, which are the contacts within 1.2 times an atom's nearest distance and under 1 Å longer than the sum of the covalent radii, or else under 1.1 times that sum, counting only a cation's distances to anions. Together, the steps are:

| strain (%) | stress (GPa) | energy (meV/atom) | volume (Å³/atom) | space group | gap on the mesh (eV) | cell's moment (μB) | largest atom's moment (μB) | longest Cs–F (Å) | longest Mg–F (Å) | longest Ni–F (Å) | longest Zn–F (Å) |
| --- | --- | --- | --- | --- | --- | --- | --- | --- | --- | --- | --- |
| 0.00 | 0.010 | 0.00 | 15.895 | C2/m | 5.534 | 0.00 | 1.75 | 3.226 | 2.031 | 2.009 | 2.087 |
| 3.00 | 2.628 | 3.90 | 16.122 | C2/m | 5.517 | 0.00 | 1.75 | 3.300 | 2.033 | 2.028 | 2.098 |
| 6.09 | 5.052 | 15.44 | 16.374 | C2/m | 5.449 | 0.00 | 1.75 | 3.376 | 2.049 | 2.048 | 2.112 |
| 9.28 | 7.285 | 34.26 | 16.653 | C2/m | 5.359 | 0.00 | 1.76 | 3.470 | 2.081 | 2.069 | 2.127 |
| 12.58 | 9.273 | 59.95 | 16.964 | C2/m | 5.251 | 0.00 | 1.76 | 3.619 | 2.120 | 2.097 | 2.160 |
| 15.98 | 11.048 | 92.13 | 17.283 | C2/m | 5.138 | 0.00 | 1.76 | 3.754 | 2.165 | 2.125 | 2.210 |
| 19.50 | 12.522 | 130.20 | 17.652 | C2/m | 4.976 | 0.00 | 1.76 | 3.905 | 2.203 | 2.178 | 2.292 |
| 23.18 | 6.872 | 159.42 | 18.673 | C2/m | 4.625 | 0.00 | 1.73 | 4.467 | 2.112 | 3.343 | 2.900 |

At step 7 the atoms were still moving when the relaxation stopped, with a force of 82 meV/Å, so that row is no relaxed state. In the relaxed steps the other five stresses stay within 0.014 GPa of the unstrained cell's. The first step's rise in stress over its strain is 87.3 GPa, where the elastic tensor, calculated separately, gives 91.4 for a very small one. The work of a step is the mean of stress times volume at its two ends, times its logarithmic strain, summed over the components. Up to step 6 that comes to 129.9 meV per atom, against a rise in energy of 130.2.

The stress was at its highest in the last relaxed step, and the next step did not settle, so that stress, 12.52 GPa at a strain of 19.5%, is only a lower bound on this path's strength.

### The shear on (0 0 1) along [0 −1 0]

In Cartesian axes the plane's normal is (0.00, 0.00, 1.00), and the side that it faces slides along (0.00, -1.00, 0.00). Each step adds a strain of 4% to the last cell. At step 7 the stress fell when the relaxation started from the guess, so that run is set aside, and from that step on the listings are of runs without one.

Step 1:

```
point 1
DAV:  21    -0.346773154174E+03    0.87329E-06   -0.79494E-06  6720   0.558E-02
   1 F= -.34677315E+03 E0= -.34677315E+03  d E =-.296360E-32  mag=    -0.0000
  in kB      -4.64466    -4.41577    -4.51411     0.61526    10.01096     0.12362
  largest force 21.9 meV/Å
point 2
DAV:  14    -0.346773993025E+03   -0.11231E-05   -0.99029E-06  4260   0.301E-02
   1 F= -.34677399E+03 E0= -.34677399E+03  d E =-.209744E-27  mag=     0.0000
  in kB      -4.55648    -4.56514    -4.55434    -0.01045    10.21611     0.02251
  largest force 5.1 meV/Å
```

The last point's cell, positions and forces are:

```
  volume of cell :      477.23
      direct lattice vectors                 reciprocal lattice vectors
    -0.001493356 -6.108649651  0.000000572    -0.065862625 -0.163686201 -0.022282246
    -7.586170063  3.052468580 -0.000085834    -0.131805502  0.000032219 -0.031480284
     2.459457694  0.412111653-10.297136511     0.000001095 -0.000000009 -0.097114116

 POSITION                                       TOTAL-FORCE (eV/Angst)
 -----------------------------------------------------------------------------------
     -6.96201     -1.44502     -2.60031        -0.000283     -0.000238      0.001984
     -0.00075     -3.05432      0.00000        -0.000000     -0.000000      0.000000
      0.62113     -1.38769     -2.60599         0.000350      0.000085      0.001680
     -4.30838      1.88849     -3.64789         0.001173     -0.000655     -0.000363
     -3.56953      0.28654     -6.53505        -0.001154     -0.000618     -0.000669
     -4.29653     -1.62268     -3.59945        -0.000372     -0.000132      0.001881
     -2.07855     -1.66156     -1.51561         0.001111     -0.001807      0.002050
     -1.55867     -2.93061     -3.76217         0.001154      0.000618      0.000669
     -0.83167     -1.02139     -6.69777         0.000372      0.000132     -0.001881
      1.83380     -1.19905     -7.69692         0.000283      0.000238     -0.001984
      1.22973      0.20606     -5.14857        -0.000000     -0.000000      0.000000
     -5.74934     -1.25638     -7.69123        -0.000350     -0.000085     -0.001680
     -3.04966     -0.98251     -8.78161        -0.001111      0.001807     -0.002050
     -0.81983     -4.53256     -6.64933        -0.001173      0.000655      0.000363
     -4.83118     -2.96753     -1.43865        -0.000479     -0.001599      0.001323
     -3.03338      1.65140     -8.73581        -0.001584      0.001529     -0.000275
     -0.29703      0.32347     -8.85857         0.000479      0.001599     -0.001323
     -2.09482     -4.29547     -1.56141         0.001584     -0.001529      0.000275
     -5.79679     -2.92652     -3.22669         0.000305      0.000864     -0.000929
      0.66858      0.28245     -7.07053        -0.000305     -0.000864      0.000929
     -1.94555      0.30742     -7.71692         0.000076      0.003540      0.000279
     -3.18266     -2.95149     -2.58030        -0.000076     -0.003540     -0.000279
     -0.52777     -2.96549     -1.96749         0.000877     -0.000964      0.002568
     -4.60044      0.32142     -8.32973        -0.000877      0.000964     -0.002568
      1.22898     -2.84827     -5.14857        -0.000000     -0.000000      0.000000
     -0.54714     -2.71069     -9.21075        -0.001522     -0.003809     -0.003007
     -4.58106      0.06662     -1.08647         0.001522      0.003809      0.003007
     -1.80192      0.13935     -4.05233        -0.001337     -0.001951     -0.000532
     -3.32628     -2.78342     -6.24489         0.001337      0.001951      0.000532
      0.00000      0.00000      0.00000        -0.000000     -0.000000      0.000000
 -----------------------------------------------------------------------------------
    total drift:                                0.000000     -0.000000      0.000000
```

The levels, in eV, are:

```
on the mesh  k = 0.0000 0.3333 0.0000  spin 1  highest filled 0.7762  lowest empty 6.3824
on the mesh  k = 0.0000 0.0000 0.0000  spin 1  highest filled 0.7494  lowest empty 6.2969
```

The gap is 6.2969 − 0.7762 = 5.5207 eV.

Step 2:

```
point 1
DAV:  21    -0.346592250613E+03   -0.11768E-06   -0.84290E-06  6750   0.526E-02
   1 F= -.34659225E+03 E0= -.34659225E+03  d E =-.223630E-29  mag=     0.0000
  in kB      -4.61146    -4.33104    -4.35192     0.67897    20.14312     0.27680
  largest force 22.0 meV/Å
point 2
DAV:  14    -0.346593022378E+03   -0.10344E-05   -0.52632E-06  4950   0.192E-02
   1 F= -.34659302E+03 E0= -.34659302E+03  d E =-.743760E-34  mag=     0.0000
  in kB      -4.51151    -4.40134    -4.44951     0.08474    20.22517     0.07362
  largest force 10.2 meV/Å
point 3
DAV:   6    -0.346593046319E+03   -0.89857E-06   -0.73348E-06  7170   0.590E-02
   1 F= -.34659305E+03 E0= -.34659305E+03  d E =-.983668E-33  mag=    -0.0000
  in kB      -4.89278    -4.76209    -4.84400     0.09452    20.26672     0.09911
  largest force 4.2 meV/Å
```

The last point's cell, positions and forces are:

```
  volume of cell :      478.27
      direct lattice vectors                 reciprocal lattice vectors
    -0.004839896 -6.105601258  0.000001799    -0.065764955 -0.163731910 -0.028733027
    -7.584456888  3.046795056 -0.002300642    -0.131797120  0.000104466 -0.031355922
     2.456882292  0.824933031-10.324168765     0.000029358 -0.000000052 -0.096853116

 POSITION                                       TOTAL-FORCE (eV/Angst)
 -----------------------------------------------------------------------------------
     -6.96428     -1.33468     -2.60692         0.001103      0.000050      0.001228
     -0.00242     -3.05280      0.00000         0.000000     -0.000000      0.000000
      0.61552     -1.27314     -2.61588         0.000381      0.000186      0.001206
     -4.31322      2.02398     -3.68267        -0.001127     -0.000364      0.000588
     -3.56916      0.56705     -6.55902        -0.000278      0.000979     -0.001087
     -4.29368     -1.48801     -3.58339         0.000730     -0.000356      0.001515
     -2.07574     -1.58628     -1.49571         0.001072      0.001144      0.000779
     -1.56325     -2.80092     -3.76745         0.000278     -0.000979      0.001087
     -0.83874     -0.74586     -6.74307        -0.000730      0.000356     -0.001515
      1.83187     -0.89919     -7.71955        -0.001103     -0.000050     -0.001228
      1.22844      0.41247     -5.16208         0.000000     -0.000000      0.000000
     -5.74794     -0.96073     -7.71059        -0.000381     -0.000186     -0.001206
     -3.05668     -0.64760     -8.83076        -0.001072     -0.001144     -0.000779
     -0.81920     -4.25785     -6.64380         0.001127      0.000364     -0.000588
     -4.83614     -2.87978     -1.44863        -0.000128      0.000173      0.000613
     -3.02403      1.98180     -8.73380         0.000183      0.000150     -0.000419
     -0.29627      0.64591     -8.87784         0.000128     -0.000173     -0.000613
     -2.10838     -4.21567     -1.59267        -0.000183     -0.000150      0.000419
     -5.79994     -2.79707     -3.23859         0.000265     -0.000230     -0.000870
      0.66753      0.56319     -7.08788        -0.000265      0.000230      0.000870
     -1.94504      0.61056     -7.73864        -0.001502      0.001389      0.001666
     -3.18738     -2.84443     -2.58782         0.001502     -0.001389     -0.001666
     -0.53409     -2.87426     -1.97003         0.000101      0.000600     -0.000652
     -4.59833      0.64039     -8.35643        -0.000101     -0.000600      0.000652
      1.22602     -2.64033     -5.16208         0.000000     -0.000000      0.000000
     -0.54742     -2.36887     -9.24100         0.002503      0.002005      0.000821
     -4.58499      0.13499     -1.08547        -0.002503     -0.002005     -0.000821
     -1.80218      0.27974     -4.06997         0.003128      0.001742      0.002197
     -3.33023     -2.51361     -6.25650        -0.003128     -0.001742     -0.002197
      0.00000      0.00000      0.00000         0.000000     -0.000000      0.000000
 -----------------------------------------------------------------------------------
    total drift:                                0.000000      0.000000     -0.000000
```

The levels, in eV, are:

```
on the mesh  k = 0.0000 0.3333 0.0000  spin 1  highest filled 0.7722  lowest empty 6.3761
on the mesh  k = 0.0000 0.0000 0.0000  spin 1  highest filled 0.7456  lowest empty 6.2532
```

The gap is 6.2532 − 0.7722 = 5.4810 eV.

Step 3:

```
point 1
DAV:  21    -0.346289195202E+03    0.40380E-06   -0.35975E-06  5550   0.524E-02
   1 F= -.34628920E+03 E0= -.34628920E+03  d E =-.229683E-22  mag=    -0.0000
  in kB      -4.32518    -4.77324    -4.22448    -0.04824    30.39234    -0.13532
  largest force 71.9 meV/Å
point 2
DAV:  16    -0.346291909382E+03   -0.47487E-07   -0.54136E-07  4035   0.113E-02
   1 F= -.34629191E+03 E0= -.34629191E+03  d E =-.216156E-15  mag=    -0.0000
  in kB      -4.57594    -4.53515    -4.52471     0.01291    30.06907     0.04913
  largest force 10.6 meV/Å
point 3
DAV:   7    -0.346291983001E+03   -0.11537E-05   -0.36321E-06  5595   0.350E-02
   1 F= -.34629198E+03 E0= -.34629198E+03  d E =-.466912E-32  mag=    -0.0000
  in kB      -4.43843    -4.40258    -4.44615    -0.02029    30.09117     0.03120
  largest force 5.1 meV/Å
```

The last point's cell, positions and forces are:

```
  volume of cell :      479.97
      direct lattice vectors                 reciprocal lattice vectors
    -0.009398976 -6.100405161 -0.000000500    -0.065613738 -0.163822444 -0.035070387
    -7.582029118  3.038641260 -0.008906741    -0.131772914  0.000203027 -0.031100144
     2.448813012  1.238670967-10.367660777     0.000113208 -0.000000167 -0.096427054

 POSITION                                       TOTAL-FORCE (eV/Angst)
 -----------------------------------------------------------------------------------
     -6.96591     -1.22297     -2.62373         0.000155      0.000450      0.001289
     -0.00470     -3.05020     -0.00000        -0.000000      0.000000     -0.000000
      0.60897     -1.15632     -2.63065         0.000213      0.000001      0.002011
     -4.31693      2.15757     -3.72583        -0.000304      0.000492      0.001363
     -3.57471      0.84741     -6.59894        -0.000170     -0.000155     -0.001246
     -4.29011     -1.35582     -3.57811         0.000168     -0.000464      0.000702
     -2.07516     -1.50978     -1.48335        -0.000219      0.000923      0.001307
     -1.56790     -2.67050     -3.77763         0.000170      0.000155      0.001246
     -0.85250     -0.46727     -6.79845        -0.000168      0.000464     -0.000702
      1.82330     -0.60012     -7.75284        -0.000155     -0.000450     -0.001289
      1.22441      0.61934     -5.18383        -0.000000      0.000000     -0.000000
     -5.75158     -0.66678     -7.74592        -0.000213     -0.000001     -0.002011
     -3.06746     -0.31331     -8.89321         0.000219     -0.000923     -0.001307
     -0.82569     -3.98066     -6.65074         0.000304     -0.000492     -0.001363
     -4.84250     -2.79185     -1.46870        -0.000560      0.000702      0.001639
     -3.01919      2.30879     -8.74906         0.000469     -0.000782     -0.001973
     -0.30011      0.96876     -8.90787         0.000560     -0.000702     -0.001639
     -2.12343     -4.13188     -1.62751        -0.000469      0.000782      0.001973
     -5.80271     -2.66747     -3.26108        -0.000253      0.000109     -0.000354
      0.66009      0.84438     -7.11549         0.000253     -0.000109      0.000354
     -1.94997      0.91433     -7.77355        -0.000544      0.004364     -0.002530
     -3.19264     -2.73743     -2.60302         0.000544     -0.004364      0.002530
     -0.54253     -2.78118     -1.97523         0.000938      0.000193     -0.000034
     -4.60009      0.95809     -8.40134        -0.000938     -0.000193      0.000034
      1.21971     -2.43087     -5.18383        -0.000000      0.000000     -0.000000
     -0.54764     -2.02274     -9.28738         0.001072      0.000523      0.000012
     -4.59497      0.19965     -1.08919        -0.001072     -0.000523     -0.000012
     -1.79783      0.42380     -4.09756        -0.000874     -0.000257      0.001203
     -3.34479     -2.24689     -6.27901         0.000874      0.000257     -0.001203
      0.00000      0.00000     -0.00000        -0.000000      0.000000     -0.000000
 -----------------------------------------------------------------------------------
    total drift:                                0.000000     -0.000000     -0.000000
```

The levels, in eV, are:

```
on the mesh  k = 0.0000 0.3333 0.0000  spin 1  highest filled 0.7658  lowest empty 6.3661
on the mesh  k = 0.0000 0.0000 0.0000  spin 1  highest filled 0.7394  lowest empty 6.1788
```

The gap is 6.1788 − 0.7658 = 5.4130 eV.

Step 4:

```
point 1
DAV:  22    -0.345874885217E+03    0.24643E-06   -0.19627E-06  4785   0.374E-02
   1 F= -.34587489E+03 E0= -.34587489E+03  d E =-.383129E-27  mag=    -0.0000
  in kB      -4.38779    -4.04296    -3.96860     0.20798    39.39281     0.14209
  largest force 14.8 meV/Å
point 2
DAV:  15    -0.345875445232E+03   -0.19786E-06   -0.57804E-06  6525   0.173E-02
   1 F= -.34587545E+03 E0= -.34587545E+03  d E =-.503162E-29  mag=    -0.0000
  in kB      -4.60771    -4.54595    -4.54107    -0.00482    39.36364     0.03821
  largest force 3.9 meV/Å
```

The last point's cell, positions and forces are:

```
  volume of cell :      482.52
      direct lattice vectors                 reciprocal lattice vectors
    -0.015671095 -6.093103690 -0.000015846    -0.065357794 -0.163951767 -0.041257028
    -7.581072059  3.027564779 -0.021631554    -0.131684633  0.000338765 -0.030680933
     2.433888683  1.653907082-10.428152612     0.000273258 -0.000000454 -0.095830557

 POSITION                                       TOTAL-FORCE (eV/Angst)
 -----------------------------------------------------------------------------------
     -6.97552     -1.11230     -2.65240         0.000262      0.001167      0.001377
     -0.00784     -3.04655     -0.00001        -0.000000      0.000000     -0.000000
      0.59634     -1.03875     -2.65007         0.000531      0.000757      0.001651
     -4.32501      2.28748     -3.77575         0.000785      0.001295      0.000098
     -3.58393      1.13103     -6.65757        -0.000314     -0.002724     -0.002179
     -4.29261     -1.22699     -3.58571        -0.000328      0.000704      0.003402
     -2.08220     -1.43248     -1.47892         0.000495     -0.001975      0.003363
     -1.57892     -2.54266     -3.79223         0.000314      0.002724      0.002179
     -0.87024     -0.18465     -6.86409         0.000328     -0.000704     -0.003402
      1.81267     -0.29933     -7.79740        -0.000262     -0.001167     -0.001377
      1.21694      0.82695     -5.21408        -0.000000      0.000000     -0.000000
     -5.75919     -0.37288     -7.79973        -0.000531     -0.000757     -0.001651
     -3.08065      0.02085     -8.97088        -0.000495      0.001975     -0.003363
     -0.83785     -3.69911     -6.67405        -0.000785     -0.001295     -0.000098
     -4.85811     -2.70127     -1.49934        -0.000631     -0.002453      0.000275
     -3.01522      2.63353     -8.78567        -0.001176      0.000875      0.001131
     -0.30474      1.28963     -8.95046         0.000631      0.002453     -0.000275
     -2.14763     -4.04516     -1.66413         0.001176     -0.000875     -0.001131
     -5.81240     -2.53899     -3.29474         0.000893      0.000069     -0.000936
      0.64954      1.12736     -7.15506        -0.000893     -0.000069      0.000936
     -1.95688      1.21883     -7.82409        -0.001760     -0.000408     -0.000362
     -3.20597     -2.63047     -2.62571         0.001760      0.000408      0.000362
     -0.56059     -2.69127     -1.98256        -0.000700      0.001557     -0.000128
     -4.60227      1.27964     -8.46724         0.000700     -0.001557      0.000128
      1.20911     -2.21960     -5.21408        -0.000000      0.000000     -0.000000
     -0.54802     -1.67451     -9.34962         0.000205     -0.001528     -0.001244
     -4.61484      0.26287     -1.10018        -0.000205      0.001528      0.001244
     -1.79522      0.56881     -4.13562         0.000114     -0.000495      0.000523
     -3.36763     -1.98044     -6.31418        -0.000114      0.000495     -0.000523
      0.00000      0.00000     -0.00000        -0.000000      0.000000     -0.000000
 -----------------------------------------------------------------------------------
    total drift:                                0.000000     -0.000000      0.000000
```

The levels, in eV, are:

```
on the mesh  k = 0.0000 0.3333 0.0000  spin 1  highest filled 0.7494  lowest empty 6.3426
on the mesh  k = 0.0000 0.0000 0.0000  spin 1  highest filled 0.7232  lowest empty 6.0711
```

The gap is 6.0711 − 0.7494 = 5.3217 eV.

Step 5:

```
point 1
DAV:  21    -0.345350421845E+03   -0.73081E-06   -0.75608E-06  6705   0.642E-02
   1 F= -.34535042E+03 E0= -.34535042E+03  d E =-.145920E-15  mag=     0.0000
  in kB      -4.45157    -3.93111    -3.70832     0.09691    47.62951     0.15035
  largest force 24.2 meV/Å
point 2
DAV:  15    -0.345351207848E+03   -0.14801E-05   -0.49243E-06  4575   0.213E-02
   1 F= -.34535121E+03 E0= -.34535121E+03  d E =-.703690E-20  mag=    -0.0000
  in kB      -4.80039    -4.70471    -4.67412    -0.00499    47.53355     0.04778
  largest force 5.7 meV/Å
```

The last point's cell, positions and forces are:

```
  volume of cell :      485.65
      direct lattice vectors                 reciprocal lattice vectors
    -0.024826790 -6.078348319 -0.000066694    -0.064906307 -0.164252751 -0.047223708
    -7.582871848  3.009705882 -0.046084151    -0.131480537  0.000537357 -0.030002825
     2.405631624  2.069660267-10.505063732     0.000577198 -0.000001315 -0.095060270

 POSITION                                       TOTAL-FORCE (eV/Angst)
 -----------------------------------------------------------------------------------
      0.58693     -4.00220     -2.65619        -0.000467      0.003647      0.002894
     -0.01241     -3.03917     -0.00003        -0.000000     -0.000000     -0.000000
      0.57724     -0.91005     -2.67606         0.001346      0.002320      0.001287
     -4.33656      2.41837     -3.83928         0.000528      0.002182     -0.000474
     -3.60452      1.40524     -6.73695         0.000076     -0.002373     -0.002479
     -4.30512     -1.09061     -3.61182         0.000371      0.000243      0.004770
     -2.09984     -1.34211     -1.48468         0.000821     -0.004602      0.003288
     -1.59755     -2.40422     -3.81426        -0.000076      0.002373      0.002479
     -0.89695      0.09163     -6.93940        -0.000371     -0.000243     -0.004770
     -5.78900      3.00322     -7.89502         0.000467     -0.003647     -0.002894
      1.20282      1.03483     -5.25253        -0.000000     -0.000000     -0.000000
     -5.77931     -0.08893     -7.87516        -0.001346     -0.002320     -0.001287
     -3.10222      0.34313     -9.06653        -0.000821      0.004602     -0.003288
     -0.86551     -3.41736     -6.71194        -0.000528     -0.002182      0.000474
     -4.88658     -2.59819     -1.54821        -0.001243     -0.003741     -0.001556
     -3.01856      2.94454     -8.84411        -0.002445      0.000192      0.002907
     -0.31549      1.59921     -9.00301         0.001243      0.003741      0.001556
     -2.18350     -3.94353     -1.70710         0.002445     -0.000192     -0.002907
     -5.83124     -2.40322     -3.34593         0.000598     -0.000706     -0.001238
      0.62917      1.40424     -7.20528        -0.000598      0.000706      0.001238
     -1.97291      1.51189     -7.88978        -0.001519      0.002506      0.001015
     -3.22916     -2.51088     -2.66143         0.001519     -0.002506     -0.001015
     -0.59263     -2.59295     -1.99464        -0.001328     -0.000959     -0.002179
     -4.60944      1.59396     -8.55657         0.001328      0.000959      0.002179
      1.19040     -2.00434     -5.25257        -0.000000     -0.000000     -0.000000
     -0.55036     -1.33735     -9.42324         0.000671     -0.000970      0.000570
     -4.65171      0.33837     -1.12798        -0.000671      0.000970     -0.000570
     -1.79428      0.71695     -4.18401         0.000907     -0.000726     -0.000338
     -3.40779     -1.71593     -6.36720        -0.000907      0.000726      0.000338
      0.00000      0.00000     -0.00000        -0.000000     -0.000000     -0.000000
 -----------------------------------------------------------------------------------
    total drift:                               -0.000000     -0.000000      0.000000
```

The levels, in eV, are:

```
on the mesh  k = 0.0000 0.3333 0.0000  spin 1  highest filled 0.7205  lowest empty 6.2956
on the mesh  k = 0.0000 0.0000 0.0000  spin 1  highest filled 0.6946  lowest empty 5.9296
```

The gap is 5.9296 − 0.7205 = 5.2091 eV.

Step 6:

```
point 1
DAV:  25    -0.344735685405E+03   -0.47500E-06   -0.17279E-06  4830   0.252E-02
   1 F= -.34473569E+03 E0= -.34473569E+03  d E =-.791094E-18  mag=    -0.0000
  in kB      -3.93295    -4.05913    -4.39064    -0.09293    52.73770    -0.08803
  largest force 37.1 meV/Å
point 2
DAV:  13    -0.344736940179E+03   -0.14207E-05   -0.28127E-06  4080   0.251E-02
   1 F= -.34473694E+03 E0= -.34473694E+03  d E =-.715432E-14  mag=     0.0000
  in kB      -4.44992    -4.40407    -4.44642    -0.15643    53.20195    -0.00506
  largest force 9.9 meV/Å
point 3
DAV:  11    -0.344736903012E+03    0.19190E-06   -0.23489E-06  5115   0.238E-02
   1 F= -.34473690E+03 E0= -.34473690E+03  d E =-.118960E-13  mag=    -0.0000
  in kB      -4.51145    -4.46180    -4.54244    -0.14069    53.41837     0.01972
  largest force 8.8 meV/Å
```

The last point's cell, positions and forces are:

```
  volume of cell :      489.10
      direct lattice vectors                 reciprocal lattice vectors
    -0.034319624 -6.053943875 -0.000195498    -0.064255082 -0.164815609 -0.052920133
    -7.589876023  2.987650828 -0.089254876    -0.131120894  0.000744256 -0.028963053
     2.353997833  2.483590098-10.593146765     0.001105974 -0.000003229 -0.094155644

 POSITION                                       TOTAL-FORCE (eV/Angst)
 -----------------------------------------------------------------------------------
      0.55431     -3.83245     -2.69579         0.003739      0.002183     -0.003826
     -0.01716     -3.02697     -0.00010         0.000000      0.000000     -0.000000
      0.54429     -0.75536     -2.71245        -0.000081      0.002154     -0.001150
     -4.36349      2.55414     -3.90880        -0.000071     -0.000263     -0.000760
     -3.63468      1.67022     -6.83539        -0.000054     -0.001201     -0.000620
     -4.33529     -0.93719     -3.66492         0.000304      0.000791     -0.000555
     -2.13030     -1.21878     -1.51285        -0.003713      0.004634      0.006426
     -1.63552     -2.25292     -3.84721         0.000054      0.001201      0.000620
     -0.93491      0.35448     -7.01768        -0.000304     -0.000791      0.000555
     -5.82451      3.24975     -7.98680        -0.003739     -0.002183      0.003826
      1.17700      1.24180     -5.29657         0.000000      0.000000     -0.000000
     -5.81449      0.17265     -7.97015         0.000081     -0.002154      0.001150
     -3.13990      0.63607     -9.16974         0.003713     -0.004634     -0.006426
     -0.90670     -3.13684     -6.77380         0.000071      0.000263      0.000760
     -4.94245     -2.45860     -1.61853        -0.001778      0.005701      0.001664
     -3.02909      3.22761     -8.93164         0.004329     -0.000510     -0.002160
     -0.32775      1.87590     -9.06407         0.001778     -0.005701     -0.001664
     -2.24111     -3.81031     -1.75096        -0.004329      0.000510      0.002160
     -5.86901     -2.24805     -3.41972         0.000042     -0.000210      0.000786
      0.59882      1.66535     -7.26288        -0.000042      0.000210     -0.000786
     -1.99690      1.78186     -7.97510         0.006025     -0.006342      0.000248
     -3.27330     -2.36456     -2.70749        -0.006025      0.006342     -0.000248
     -0.64913     -2.47827     -2.01831         0.000602      0.003808      0.003600
     -4.62107      1.89557     -8.66428        -0.000602     -0.003808     -0.003600
      1.15984     -1.78518     -5.29667         0.000000      0.000000     -0.000000
     -0.54947     -1.04316     -9.48409        -0.001865      0.001065     -0.005700
     -4.72072      0.46046     -1.19851         0.001865     -0.001065      0.005700
     -1.80529      0.87022     -4.23859        -0.000347      0.000416     -0.000483
     -3.46491     -1.45292     -6.44401         0.000347     -0.000416      0.000483
      0.00000      0.00000     -0.00000         0.000000      0.000000     -0.000000
 -----------------------------------------------------------------------------------
    total drift:                                0.000000     -0.000000     -0.000000
```

The levels, in eV, are:

```
on the mesh  k = 0.0000 0.3333 0.0000  spin 1  highest filled 0.6778  lowest empty 6.1105
on the mesh  k = 0.0000 0.0000 0.0000  spin 1  highest filled 0.6521  lowest empty 5.7553
```

The gap is 5.7553 − 0.6778 = 5.0775 eV.

Step 7:

```
point 1
DAV:  28    -0.343995915853E+03   -0.11208E-05   -0.13272E-06  4035   0.188E-02
   1 F= -.34399592E+03 E0= -.34399592E+03  d E =-.337516E-18  mag=     0.0000
  in kB      -1.60778    -3.52164     3.24370     0.72344    67.92415     1.35165
  largest force 226.2 meV/Å
point 2
DAV:  18    -0.344052469596E+03   -0.86594E-06   -0.50853E-06  5235   0.287E-02
   1 F= -.34405247E+03 E0= -.34405247E+03  d E =-.166575E-17  mag=     0.0000
  in kB      -4.38794    -3.87737    -2.90852     1.52544    57.57108     0.82103
  largest force 80.7 meV/Å
point 3
DAV:  11    -0.344060235337E+03   -0.97356E-06   -0.99265E-06  5955   0.523E-02
   1 F= -.34406024E+03 E0= -.34406024E+03  d E =-.107585E-14  mag=     0.0000
  in kB      -5.41274    -4.64710    -4.61667     0.92018    56.70896     0.10984
  largest force 71.6 meV/Å
point 4
DAV:  18    -0.344068432550E+03   -0.11836E-05   -0.29558E-06  4170   0.193E-02
   1 F= -.34406843E+03 E0= -.34406843E+03  d E =-.179566E-14  mag=    -0.0000
  in kB      -5.67220    -4.96864    -4.92241     0.99993    55.94349     0.07260
  largest force 53.8 meV/Å
point 5
DAV:  17    -0.344075439512E+03   -0.95537E-06   -0.26952E-06  4410   0.232E-02
   1 F= -.34407544E+03 E0= -.34407544E+03  d E =-.110014E-12  mag=    -0.0000
  in kB      -4.40524    -4.28089    -4.58671     0.51693    54.42686     0.17259
  largest force 42.2 meV/Å
point 6
DAV:  18    -0.344079409046E+03   -0.59248E-07   -0.52127E-07  3885   0.974E-03
   1 F= -.34407941E+03 E0= -.34407941E+03  d E =-.220292E-93  mag=     0.0000
  in kB      -3.97200    -4.01419    -4.40033     0.27763    52.90014     0.07233
  largest force 42.7 meV/Å
point 7
DAV:  18    -0.344088976548E+03    0.12832E-06   -0.44055E-06  4890   0.247E-02
   1 F= -.34408898E+03 E0= -.34408898E+03  d E =-.615836E-75  mag=    -0.0000
  in kB      -2.02357    -1.89360    -3.55143     0.22509    45.99070    -0.18966
  largest force 122.6 meV/Å
point 8
DAV:  18    -0.344103906527E+03   -0.11617E-05   -0.42036E-06  5880   0.267E-02
   1 F= -.34410391E+03 E0= -.34410391E+03  d E =-.647491E-73  mag=     0.0000
  in kB       0.68639     0.83613    -0.74777     0.60148    37.35940    -0.06806
  largest force 308.3 meV/Å
point 9
DAV:  19    -0.344132430096E+03   -0.14490E-06   -0.52755E-07  3900   0.114E-02
   1 F= -.34413243E+03 E0= -.34413243E+03  d E =-.921148E-51  mag=     0.0000
  in kB      -0.29099    -1.16149    -0.32600    -0.93374    39.17941    -0.16622
  largest force 203.0 meV/Å
point 10
DAV:  18    -0.344184555518E+03   -0.88388E-06   -0.64104E-06  4665   0.306E-02
   1 F= -.34418456E+03 E0= -.34418456E+03  d E =-.232270E-37  mag=    -0.0000
  in kB      -2.60249    -4.07971    -3.32573     0.44822    36.29642     0.31335
  largest force 186.2 meV/Å
point 11
DAV:  17    -0.344191048268E+03   -0.85369E-06   -0.11650E-05  4500   0.436E-02
   1 F= -.34419105E+03 E0= -.34419105E+03  d E =-.225561E-32  mag=     0.0000
  in kB      -4.29280    -5.09260    -5.10446    -0.25470    38.95160     0.16007
  largest force 127.8 meV/Å
point 12
DAV:  12    -0.344188930992E+03   -0.87253E-07   -0.64094E-06  6390   0.562E-02
   1 F= -.34418893E+03 E0= -.34418893E+03  d E =-.191252E-18  mag=     0.0000
  in kB      -3.21067    -4.37749    -2.37254    -0.21718    34.86964     1.71217
  largest force 211.1 meV/Å
point 13
DAV:  11    -0.344196896328E+03   -0.62129E-07   -0.57452E-06  5730   0.615E-02
   1 F= -.34419690E+03 E0= -.34419690E+03  d E =-.838645E-30  mag=    -0.0000
  in kB      -4.08955    -4.56925    -4.72426     0.51069    37.35280     0.45097
  largest force 48.3 meV/Å
point 14
DAV:  10    -0.344199236369E+03   -0.64843E-07   -0.48701E-06  5955   0.687E-02
   1 F= -.34419924E+03 E0= -.34419924E+03  d E =-.482878E-27  mag=     0.0000
  in kB      -3.87458    -4.20774    -3.76161     0.02959    35.85010     1.05573
  largest force 89.5 meV/Å
point 15
DAV:  14    -0.344200242024E+03   -0.11974E-05   -0.10351E-05  5070   0.403E-02
   1 F= -.34420024E+03 E0= -.34420024E+03  d E =-.329849E-26  mag=     0.0000
  in kB      -4.09953    -4.63060    -4.05724    -0.29638    35.74031     0.85196
  largest force 23.4 meV/Å
point 16
DAV:   8    -0.344200314214E+03   -0.53077E-06   -0.99844E-06  6930   0.691E-02
   1 F= -.34420031E+03 E0= -.34420031E+03  d E =-.902495E-27  mag=    -0.0000
  in kB      -4.78667    -4.76385    -4.52878    -0.39844    35.82878     0.88722
  largest force 29.1 meV/Å
point 17
DAV:  10    -0.344200486857E+03   -0.10817E-06   -0.41469E-06  5670   0.333E-02
   1 F= -.34420049E+03 E0= -.34420049E+03  d E =-.404497E-26  mag=    -0.0000
  in kB      -4.13819    -4.51474    -4.21782    -0.20795    35.75750     0.82571
  largest force 10.6 meV/Å
point 18
DAV:   9    -0.344200670433E+03   -0.96810E-07   -0.13984E-06  4560   0.314E-02
   1 F= -.34420067E+03 E0= -.34420067E+03  d E =-.240735E-26  mag=     0.0000
  in kB      -4.55469    -4.67857    -4.64083    -0.20991    35.68978     0.84050
  largest force 10.0 meV/Å
```

The last point's cell, positions and forces are:

```
  volume of cell :      510.34
      direct lattice vectors                 reciprocal lattice vectors
    -0.305976358 -6.196539588  0.000414358    -0.056528223 -0.158593188 -0.060985715
    -7.683204186  2.721646143  0.043999517    -0.128094148  0.006323007 -0.031420434
     2.739860037  3.080304800-10.549925918    -0.000536450  0.000020142 -0.094920833

 POSITION                                       TOTAL-FORCE (eV/Angst)
 -----------------------------------------------------------------------------------
     -7.09309     -0.67951     -2.69479        -0.002482     -0.002997      0.001275
     -0.15299     -3.09827      0.00021        -0.000000     -0.000000     -0.000000
      0.66122     -0.08175     -2.84116         0.002986      0.006700     -0.004174
     -4.28008      2.65143     -3.76209        -0.002681     -0.002501     -0.000387
     -3.44099      1.95292     -6.80154        -0.000130     -0.001327     -0.004398
     -4.44670     -0.94607     -3.61300         0.000944     -0.000740      0.001474
     -2.20642     -1.25921     -1.43367         0.002803     -0.002046     -0.001939
     -1.80833     -2.34750     -3.70397         0.000130      0.001327      0.004398
     -0.80263      0.55148     -6.89251        -0.000944      0.000740     -0.001474
      1.84377      0.28492     -7.81072         0.002482      0.002997     -0.001275
      1.36993      1.54015     -5.27496        -0.000000     -0.000000     -0.000000
     -5.91054     -0.31284     -7.66435        -0.002986     -0.006700      0.004174
     -3.04290      0.86463     -9.07185        -0.002803      0.002046      0.001939
     -0.96924     -3.04602     -6.74342         0.002681      0.002501      0.000387
     -5.11297     -2.37534     -1.52115         0.000215     -0.002086     -0.000670
     -2.74773      3.52660     -8.90942         0.003180      0.009336     -0.001326
     -0.13635      1.98075     -8.98436        -0.000215      0.002086      0.000670
     -2.50159     -3.92119     -1.59609        -0.003180     -0.009336      0.001326
     -6.04642     -2.21995     -3.33121        -0.001511      0.001708     -0.001189
      0.79710      1.82536     -7.17430         0.001511     -0.001708      0.001189
     -1.78775      1.98446     -7.91322         0.000729      0.001027      0.003269
     -3.46157     -2.37905     -2.59229        -0.000729     -0.001027     -0.003269
     -0.93170     -2.71116     -1.84843         0.005852      0.004418      0.004364
     -4.31762      2.31657     -8.65709        -0.005852     -0.004418     -0.004364
      1.21694     -1.55812     -5.27476        -0.000000     -0.000000     -0.000000
     -0.42566     -1.02258     -9.19306         0.000605     -0.000714     -0.000331
     -4.82366      0.62799     -1.31246        -0.000605      0.000714      0.000331
     -1.73976      0.96172     -4.17946         0.001412     -0.001031      0.001552
     -3.50956     -1.35630     -6.32605        -0.001412      0.001031     -0.001552
      0.00000      0.00000      0.00000        -0.000000     -0.000000     -0.000000
 -----------------------------------------------------------------------------------
    total drift:                                0.000000     -0.000000      0.000000
```

The levels, in eV, are:

```
on the mesh  k = 0.0000 0.3333 0.0000  spin 1  highest filled 0.3682  lowest empty 5.5624
on the mesh  k = 0.0000 0.0000 0.0000  spin 1  highest filled 0.3602  lowest empty 5.2310
```

The gap is 5.2310 − 0.3682 = 4.8628 eV.

The table follows the longest of each kind of bond that the unstrained crystal has, which are the contacts within 1.2 times an atom's nearest distance and under 1 Å longer than the sum of the covalent radii, or else under 1.1 times that sum, counting only a cation's distances to anions. Together, the steps are:

| strain (%) | stress (GPa) | energy (meV/atom) | volume (Å³/atom) | space group | gap on the mesh (eV) | cell's moment (μB) | largest atom's moment (μB) | longest Cs–F (Å) | longest Mg–F (Å) | longest Ni–F (Å) | longest Zn–F (Å) |
| --- | --- | --- | --- | --- | --- | --- | --- | --- | --- | --- | --- |
| 0.00 | 0.000 | 0.00 | 15.895 | C2/m | 5.534 | 0.00 | 1.75 | 3.226 | 2.031 | 2.009 | 2.087 |
| 4.00 | 1.022 | 2.04 | 15.908 | P-1 | 5.521 | 0.00 | 1.75 | 3.248 | 2.033 | 2.011 | 2.095 |
| 8.00 | 2.027 | 8.08 | 15.942 | P-1 | 5.481 | 0.00 | 1.75 | 3.274 | 2.035 | 2.014 | 2.102 |
| 12.00 | 3.009 | 18.11 | 15.999 | P-1 | 5.413 | 0.00 | 1.75 | 3.316 | 2.045 | 2.016 | 2.108 |
| 16.02 | 3.936 | 32.00 | 16.084 | P-1 | 5.322 | 0.00 | 1.75 | 3.392 | 2.061 | 2.018 | 2.125 |
| 20.02 | 4.753 | 49.47 | 16.188 | P-1 | 5.209 | 0.00 | 1.75 | 3.483 | 2.076 | 2.019 | 2.160 |
| 24.02 | 5.342 | 69.95 | 16.303 | P-1 | 5.077 | 0.00 | 1.75 | 3.601 | 2.093 | 2.020 | 2.208 |
| 28.75 | 3.569 | 87.82 | 17.011 | P-1 | 4.863 | 0.00 | 1.74 | 4.098 | 2.064 | 2.072 | 3.231 |

In the relaxed steps the other five stresses stay within 0.080 GPa of the unstrained cell's. The first step's rise in stress over its strain is 25.5 GPa, where the elastic tensor, calculated separately, gives 25.5 for a very small one. The work of a step is the mean of stress times volume at its two ends, times its logarithmic strain, summed over the components. Up to step 6 that comes to 69.8 meV per atom, against a rise in energy of 69.9.

The highest stress is 5.34 GPa, at step 6, so the peak lies at a strain between 20.0 and 28.8%. If the curve bends downwards, no step rises by more than the one before it, so the peak is at most 2 × 5.342 − 4.753 = 5.93 GPa. The strength is then 5.34 to 5.93 GPa. At step 7 the bond that has stretched most in proportion, which need not be the longest, is Zn–F, from 2.04 Å at rest to 3.23.

### All the loads

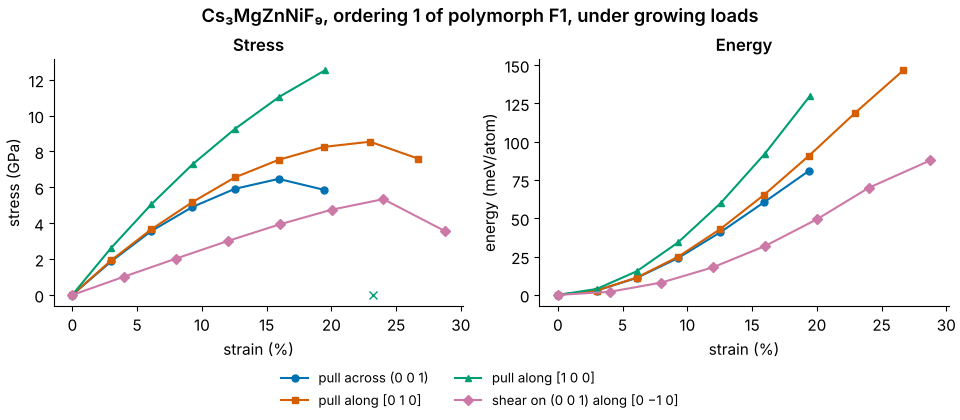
The stress (left) and the energy (right) of ordering 1 of polymorph F1 along each load, with the other strains and the atoms relaxed at every step. A curve's peak, which lies near its highest point, is its ideal strength. A curve that ends without a peak gives only a lower bound on its strength. A cross at zero stress marks the strain of a further step, which isn't drawn since its atoms didn't settle.

In the pull along [1 0 0], the atoms were still moving when the last step stopped, with a force of 82 meV/Å. By then the volume had changed by +5.8% in that step, so the structure may have been changing into another. These strengths are for a perfect crystal at 0 K, with its symmetry kept, and along these loads alone. The weakest direction may be another, and vibrations and flaws would lower them all. Their ranges come from the steps' size alone, and leave out the k-mesh and the functional's error.
